# Simulated properties of K6CaPbSe4O12F2, polymorph F1 (part 3 of 4)

The nominal charges in K6CaPbSe4O12F2 are K +1, Ca +2, Pb +2, Se +4, O -2 and F -1. A structure search gave the polymorphs and their orderings their names. “The learned potential” is the interatomic potential of that search. PET-MAD and PET-OMat are open learned potentials, and are named wherever they're used. Our DFT code, like VASP, is a plane-wave DFT code. These logs supplement a report on the compound, whose other calculations supply the inputs that aren't derived here.

F1-3, one ordering of polymorph F1, as relaxed in r²SCAN+rVV10 with no U, in fractional coordinates:
P1; a 7.338, b 8.736, c 14.706, α 77.0, β 80.5, γ 75.0
K 0.516 0.980 0.995
K 0.697 0.315 0.571
K 0.017 0.995 0.738
K 0.166 0.329 0.833
K 0.331 0.680 0.907
K 0.501 0.016 0.487
K 0.015 0.002 0.236
K 0.872 0.682 0.142
K 0.011 0.014 0.985
K 0.005 0.984 0.489
K 0.859 0.665 0.646
K 0.156 0.317 0.336
Ca 0.516 0.996 0.740
Ca 0.514 0.000 0.240
Pb 0.335 0.655 0.413
Pb 0.689 0.341 0.067
Se 0.837 0.652 0.901
Se 0.192 0.338 0.579
Se 0.358 0.662 0.662
Se 0.669 0.330 0.816
Se 0.193 0.338 0.079
Se 0.357 0.655 0.166
Se 0.668 0.349 0.312
Se 0.829 0.663 0.397
O 0.113 0.195 0.548
O 0.344 0.235 0.659
O 0.360 0.357 0.986
O 0.686 0.755 0.821
O 0.182 0.642 0.751
O 0.922 0.793 0.931
O 0.634 0.145 0.817
O 0.792 0.290 0.911
O 0.846 0.348 0.727
O 0.231 0.718 0.567
O 0.676 0.616 0.000
O 0.405 0.840 0.667
O 0.029 0.284 0.031
O 0.291 0.161 0.147
O 0.352 0.380 0.481
O 0.736 0.851 0.339
O 0.187 0.635 0.259
O 0.996 0.699 0.452
O 0.547 0.225 0.286
O 0.798 0.230 0.396
O 0.837 0.366 0.217
O 0.229 0.781 0.082
O 0.661 0.635 0.490
O 0.480 0.775 0.194
F 0.277 0.001 0.855
F 0.752 0.993 0.624
F 0.274 0.991 0.356
F 0.750 0.006 0.122
K has 6 to 9 O/F at 2.49–3.28 Å (uncounted ones from 3.36); Ca has 6 O/F at 2.22–2.32 Å; Pb has 5 O at 2.36–2.83 Å (uncounted ones from 2.80, among them F); Se has 3 O at 1.68–1.74 Å.
By those neighbours, the K polyhedra share corners, edges and faces with one another and form a three-dimensional network; no two Ca share an anion; no two Pb share an anion; no two Se share an anion. All the bonds between cations and anions together form a three-dimensional network.

F1-1, one ordering of polymorph F1, as relaxed in r²SCAN+rVV10 with no U, in fractional coordinates:
P1; a 7.346, b 8.725, c 14.717, α 77.1, β 80.5, γ 75.0
K 0.511 0.000 0.991
K 0.654 0.314 0.587
K 0.008 0.015 0.735
K 0.195 0.316 0.822
K 0.513 0.984 0.743
K 0.360 0.667 0.896
K 0.512 0.995 0.492
K 0.371 0.679 0.394
K 0.668 0.331 0.083
K 0.025 0.981 0.242
K 0.830 0.681 0.158
K 0.521 0.013 0.240
Ca 0.012 0.999 0.989
Ca 0.012 0.997 0.489
Pb 0.836 0.655 0.662
Pb 0.192 0.342 0.316
Se 0.858 0.665 0.913
Se 0.169 0.342 0.563
Se 0.333 0.658 0.649
Se 0.690 0.344 0.828
Se 0.169 0.335 0.067
Se 0.336 0.656 0.150
Se 0.698 0.335 0.331
Se 0.858 0.648 0.417
O 0.045 0.224 0.533
O 0.294 0.216 0.648
O 0.345 0.355 0.979
O 0.734 0.712 0.817
O 0.165 0.638 0.742
O 0.896 0.848 0.915
O 0.602 0.204 0.799
O 0.841 0.238 0.908
O 0.850 0.379 0.729
O 0.236 0.838 0.583
O 0.682 0.644 0.001
O 0.497 0.710 0.699
O 0.124 0.156 0.062
O 0.295 0.278 0.162
O 0.342 0.359 0.470
O 0.729 0.771 0.333
O 0.174 0.618 0.248
O 0.981 0.770 0.444
O 0.531 0.297 0.277
O 0.788 0.148 0.392
O 0.868 0.357 0.239
O 0.185 0.761 0.070
O 0.689 0.631 0.511
O 0.418 0.798 0.181
F 0.250 0.994 0.874
F 0.776 0.991 0.607
F 0.251 0.005 0.372
F 0.776 0.003 0.105
K has 6 to 10 O/F at 2.49–3.40 Å (uncounted ones from 3.33); Ca has 6 O/F at 2.22–2.32 Å; Pb has 5 O at 2.37–2.81 Å (uncounted ones from 2.80, among them F); Se has 3 O at 1.68–1.74 Å.
By those neighbours, the K polyhedra share corners, edges and faces with one another and form a three-dimensional network; no two Ca share an anion; no two Pb share an anion; no two Se share an anion. All the bonds between cations and anions together form a three-dimensional network.

A calculation below may use another cell or other axes, or relax the structure again.

## Thermal expansion and heat capacity of polymorph F1

The phonons here are calculated in the learned interatomic potential that was used for the structure search.

A harmonic crystal doesn't expand. A real one does because its frequencies change with strain, so that straining it can lower the phonons' free energy at the cost of some elastic energy. Two routes are taken. The first expands to first order about the static structure, which gives every direction. The second finds the least of the free energy over several volumes, which also gives the bulk modulus against temperature, but it keeps the static shape of the cell at each volume. Neither includes the change of frequency that the phonons' own amplitudes bring.

Polymorph F1 is an ensemble of orderings, and the values are those of ordering F1-3 (P1, 52 atoms) alone. It stands for 97% of the weight at 300 K, which is its own and that of any other orderings that weren't calculated and are assigned to it. It is periodic, so disorder among the sites isn't included. In DFT F1-1 relaxes to the same structure as F1-3, so their shares are added.

### Polymorph F1

The ordering (P1, 52 atoms) was taken from DFT and relaxed again in the learned potential, since phonons need a structure at rest in the forces that are used. Its volume went from 16.949 to 17.011 Å³ per atom, a change of 0.4%, and the furthest that an atom moved within the cell was 0.119 Å. The conventional cell is then a = 7.325, b = 8.778 and c = 14.687 Å, with α = 77.0°, β = 80.9° and γ = 75.3°.

The force constants come from moving each of the 52 atoms of the primitive cell by ±0.02 Å along three axes, in a supercell of 2392 atoms whose shortest repeat is 36.9 Å. On a mesh of 10×8×4 wave vectors, which avoids Γ, the frequencies reach 26.21 THz and average 8.43 THz. As interpolated, the lowest is imaginary, at 0.41i THz, and the 0.03% of the modes that are imaginary or under 0.1 THz are left out of every sum.

The softest interpolated modes were calculated again in supercells that hold their wave vectors, which are given in the conventional cell's reciprocal axes.

| q | Atoms in the supercell | Lowest mode as interpolated (THz) | Calculated directly (THz) |
| --- | --- | --- | --- |
| (0, 1/2, 0) | 104 | 0.46i | 0.16 |

The mesh's modes are spread as follows, per atom of the crystal. Each mode is divided among the elements by their shares of its kinetic energy.

| Frequency (THz) | All | O | F | K | Ca | Se | Pb |
| --- | --- | --- | --- | --- | --- | --- | --- |
| 0.00 to 0.87 | 0.0319 | 0.0090 | 0.0007 | 0.0091 | 0.0007 | 0.0082 | 0.0042 |
| 0.87 to 1.75 | 0.1492 | 0.0374 | 0.0031 | 0.0328 | 0.0028 | 0.0304 | 0.0428 |
| 1.75 to 2.62 | 0.3215 | 0.0914 | 0.0094 | 0.1049 | 0.0052 | 0.0762 | 0.0343 |
| 2.62 to 3.49 | 0.3947 | 0.1206 | 0.0134 | 0.1566 | 0.0066 | 0.0842 | 0.0133 |
| 3.49 to 4.37 | 0.3813 | 0.1061 | 0.0200 | 0.1876 | 0.0054 | 0.0523 | 0.0098 |
| 4.37 to 5.24 | 0.3067 | 0.0984 | 0.0480 | 0.1119 | 0.0048 | 0.0394 | 0.0043 |
| 5.24 to 6.12 | 0.1938 | 0.0689 | 0.0553 | 0.0452 | 0.0017 | 0.0197 | 0.0029 |
| 6.12 to 6.99 | 0.0917 | 0.0384 | 0.0115 | 0.0254 | 0.0092 | 0.0055 | 0.0017 |
| 6.99 to 7.86 | 0.0644 | 0.0251 | 0.0054 | 0.0119 | 0.0174 | 0.0037 | 0.0009 |
| 7.86 to 8.74 | 0.0602 | 0.0119 | 0.0029 | 0.0022 | 0.0398 | 0.0031 | 0.0002 |
| 8.74 to 9.61 | 0.0040 | 0.0005 | 0.0005 | 0.0003 | 0.0023 | 0.0004 | 0.0000 |
| 9.61 to 10.48 | 0.0385 | 0.0175 | 0.0175 | 0.0009 | 0.0001 | 0.0024 | 0.0000 |
| 10.48 to 11.36 | 0.2071 | 0.1503 | 0.0282 | 0.0017 | 0.0073 | 0.0194 | 0.0002 |
| 11.36 to 12.23 | 0.1391 | 0.1016 | 0.0137 | 0.0008 | 0.0107 | 0.0120 | 0.0002 |
| 12.23 to 13.10 | 0.0228 | 0.0169 | 0.0001 | 0.0001 | 0.0001 | 0.0056 | 0.0000 |
| 13.10 to 13.98 | 0.0689 | 0.0523 | 0.0002 | 0.0002 | 0.0004 | 0.0156 | 0.0001 |
| 13.98 to 14.85 | 0.0621 | 0.0485 | 0.0004 | 0.0002 | 0.0005 | 0.0121 | 0.0004 |
| 20.09 to 20.97 | 0.0224 | 0.0184 | 0.0000 | 0.0000 | 0.0000 | 0.0039 | 0.0000 |
| 20.97 to 21.84 | 0.0161 | 0.0133 | 0.0000 | 0.0000 | 0.0000 | 0.0028 | 0.0000 |
| 21.84 to 22.71 | 0.0756 | 0.0615 | 0.0000 | 0.0000 | 0.0000 | 0.0140 | 0.0000 |
| 22.71 to 23.59 | 0.0418 | 0.0345 | 0.0000 | 0.0000 | 0.0000 | 0.0073 | 0.0000 |
| 23.59 to 24.46 | 0.1088 | 0.0896 | 0.0001 | 0.0000 | 0.0000 | 0.0190 | 0.0000 |
| 24.46 to 25.34 | 0.0869 | 0.0754 | 0.0001 | 0.0001 | 0.0001 | 0.0113 | 0.0000 |
| 25.34 to 26.21 | 0.1100 | 0.0968 | 0.0001 | 0.0001 | 0.0001 | 0.0129 | 0.0000 |

#### Heat capacity and entropy

With x = hν/kT, a mode adds k·x²eˣ/(eˣ − 1)² to the heat capacity, k[x/(eˣ − 1) − ln(1 − e⁻ˣ)] to the entropy, and hν/2 + kT ln(1 − e⁻ˣ) to the free energy. These are averaged over the mesh, and given per atom. The mean square frequency is 126.58 THz², which corresponds to a Debye temperature of (h/k)·√(5⟨ν²⟩/3) = 697 K.

| T (K) | Free energy (meV) | Energy (meV) | Entropy (k) | Cv (k) | Cv (J/(g K)) |
| --- | --- | --- | --- | --- | --- |
| 0 | 52.27 | 52.27 | 0.0000 | 0.0000 | 0.0000 |
| 30 | 52.14 | 52.57 | 0.1644 | 0.3675 | 0.0773 |
| 40 | 51.95 | 52.99 | 0.3022 | 0.6015 | 0.1265 |
| 50 | 51.62 | 53.60 | 0.4604 | 0.8208 | 0.1727 |
| 75 | 50.17 | 55.86 | 0.8800 | 1.2497 | 0.2629 |
| 100 | 47.84 | 58.89 | 1.2824 | 1.5452 | 0.3250 |
| 125 | 44.67 | 62.46 | 1.6515 | 1.7613 | 0.3705 |
| 150 | 40.75 | 66.44 | 1.9880 | 1.9281 | 0.4056 |
| 200 | 30.87 | 75.31 | 2.5785 | 2.1738 | 0.4572 |
| 250 | 18.65 | 85.08 | 3.0834 | 2.3491 | 0.4941 |
| 300 | 4.40 | 95.49 | 3.5238 | 2.4795 | 0.5215 |
| 350 | −11.64 | 106.40 | 3.9137 | 2.5781 | 0.5423 |
| 400 | −29.27 | 117.68 | 4.2631 | 2.6533 | 0.5581 |
| 450 | −48.33 | 129.24 | 4.5791 | 2.7115 | 0.5703 |
| 500 | −68.69 | 141.02 | 4.8673 | 2.7570 | 0.5799 |
| 600 | −112.89 | 165.08 | 5.3761 | 2.8218 | 0.5935 |
| 700 | −161.15 | 189.59 | 5.8145 | 2.8644 | 0.6025 |
| 800 | −212.94 | 214.41 | 6.1990 | 2.8937 | 0.6087 |
| 900 | −267.86 | 239.44 | 6.5411 | 2.9145 | 0.6130 |
| 1000 | −325.58 | 264.62 | 6.8490 | 2.9298 | 0.6163 |

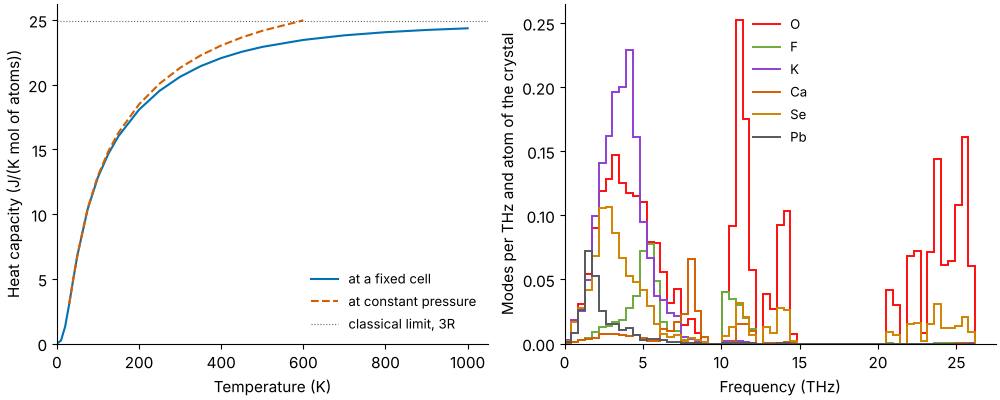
The lattice's heat capacity in F1 (left), and the density of the phonons from which it comes, divided among the elements by their shares of each mode's kinetic energy (right). The curve at constant pressure ends before the strain from warming passes 1.7% in the mean or 3% in one direction.

#### Stiffness

The cell was strained by ±0.6% in each of the six Voigt directions, with shears as engineering strains, and its atoms were relaxed each time. x, y and z are the Cartesian axes in which the conventional cell's unit vectors are a = (1.000, 0.000, 0.000), b = (0.255, 0.967, 0.000), c = (0.159, 0.191, 0.969). Stresses are in GPa, and positive in tension.

| Strain | xx | yy | zz | yz | xz | xy | Energy (meV/atom) | Largest shift (Å) |
| --- | --- | --- | --- | --- | --- | --- | --- | --- |
| +xx | 0.396 | 0.135 | 0.141 | 0.002 | −0.009 | −0.002 | 0.127 | 0.043 |
| −xx | −0.420 | −0.136 | −0.144 | −0.004 | 0.012 | 0.001 | 0.133 | 0.048 |
| +yy | 0.133 | 0.291 | 0.141 | −0.018 | 0.018 | 0.018 | 0.093 | 0.023 |
| −yy | −0.138 | −0.304 | −0.146 | 0.020 | −0.017 | −0.017 | 0.096 | 0.027 |
| +zz | 0.139 | 0.141 | 0.439 | −0.008 | −0.002 | −0.003 | 0.141 | 0.017 |
| −zz | −0.145 | −0.146 | −0.462 | 0.007 | 0.003 | 0.004 | 0.146 | 0.020 |
| +yz | 0.001 | −0.018 | −0.007 | 0.108 | 0.004 | −0.013 | 0.035 | 0.031 |
| −yz | −0.004 | 0.019 | 0.007 | −0.111 | −0.004 | 0.011 | 0.035 | 0.024 |
| +xz | −0.010 | 0.016 | −0.003 | 0.004 | 0.133 | −0.017 | 0.042 | 0.026 |
| −xz | 0.010 | −0.017 | 0.002 | −0.003 | −0.130 | 0.018 | 0.041 | 0.026 |
| +xy | −0.002 | 0.017 | −0.003 | −0.013 | −0.017 | 0.101 | 0.032 | 0.035 |
| −xy | 0.001 | −0.017 | 0.004 | 0.010 | 0.018 | −0.103 | 0.033 | 0.030 |

Each column of the stiffness is the difference between two such stresses over 0.012. So C₁₁ = (0.396 − (−0.420))/0.012 = 68.0 GPa. Making the matrix symmetric and giving it the relaxed structure's symmetry changes no entry by more than 0.1 GPa.

| C (GPa) | xx | yy | zz | yz | xz | xy |
| --- | --- | --- | --- | --- | --- | --- |
| xx | 68.0 | 22.6 | 23.7 | 0.5 | −1.7 | −0.3 |
| yy | 22.6 | 49.5 | 23.9 | −3.1 | 2.8 | 2.9 |
| zz | 23.7 | 23.9 | 75.1 | −1.2 | −0.4 | −0.6 |
| yz | 0.5 | −3.1 | −1.2 | 18.2 | 0.6 | −1.9 |
| xz | −1.7 | 2.8 | −0.4 | 0.6 | 21.9 | −2.9 |
| xy | −0.3 | 2.9 | −0.6 | −1.9 | −2.9 | 17.0 |

Its least eigenvalue is 14.5 GPa, so it resists every strain. Its inverse is the compliance S, and one over the sum of S's upper left nine entries is the static bulk modulus under even pressure, 35.6 GPa.

#### Grüneisen parameters

The force constants were calculated again in each of the twelve strained cells. A mode with eigenvector e and angular frequency ω then has γᵢ = −⟨e|∂D/∂εᵢ|e⟩/(2ω²) = −∂ln ω/∂εᵢ, where D is the dynamical matrix, and its volume parameter is the mean of γ along x, y and z. The optical modes at Γ are these. Modes within 0.005 THz share their mean. No separate long-range electric term is added to the phonons, so the splitting of longitudinal from transverse optical modes is missing at Γ and rough near it.

| Mode | THz | Mostly | γ xx | γ yy | γ zz | γ volume |
| --- | --- | --- | --- | --- | --- | --- |
| 4 | 0.73 | O 42% | −4.03 | −9.79 | −26.17 | −13.33 |
| 5 | 0.89 | O 30% | −0.47 | 3.14 | −6.49 | −1.27 |
| 6 | 1.37 | Pb 44% | 2.31 | 1.26 | 2.02 | 1.86 |
| 7 | 1.51 | O 29% | 0.89 | −0.78 | −1.60 | −0.50 |
| 8 | 1.53 | K 49% | −1.24 | 1.02 | −0.08 | −0.10 |
| 9 | 1.68 | Pb 67% | 2.03 | 1.35 | 1.45 | 1.61 |
| 10 | 1.68 | Pb 40% | 1.36 | 0.55 | 1.54 | 1.15 |
| 11 | 1.74 | Pb 35% | −0.01 | 0.06 | 1.47 | 0.51 |
| 12 | 1.79 | K 34% | 6.59 | 2.93 | 2.38 | 3.97 |
| 13 | 1.84 | K 45% | 1.36 | 1.39 | 1.53 | 1.42 |
| 14 | 1.97 | O 30% | 0.69 | 1.53 | 2.88 | 1.70 |
| 15 | 2.00 | O 37% | 3.18 | 1.87 | 1.75 | 2.27 |
| 16 | 2.10 | K 37% | 2.20 | −0.06 | 0.31 | 0.81 |
| 17 | 2.15 | K 42% | 0.15 | 0.41 | 0.92 | 0.49 |
| 18 | 2.21 | K 31% | 2.21 | 1.53 | 2.05 | 1.93 |
| 19 | 2.28 | O 34% | 1.06 | −0.23 | 2.31 | 1.05 |
| 20 | 2.31 | O 38% | 2.12 | 1.63 | 2.53 | 2.09 |
| 21 | 2.35 | K 36% | 0.96 | 1.79 | 0.39 | 1.05 |
| 22 | 2.44 | K 39% | 3.12 | 1.46 | 1.71 | 2.10 |
| 23 | 2.45 | K 40% | 0.93 | 1.78 | 0.17 | 0.96 |
| 24 | 2.48 | K 45% | 1.97 | −0.69 | 2.69 | 1.32 |
| 25 | 2.50 | K 39% | 0.23 | 1.08 | 1.37 | 0.89 |
| 26 | 2.57 | Se 32% | 2.09 | 1.83 | 2.01 | 1.98 |
| 27 | 2.63 | K 33% | 1.97 | 1.56 | 1.57 | 1.70 |
| 28 | 2.71 | K 39% | 1.71 | 1.02 | 1.32 | 1.35 |
| 29 | 2.73 | K 38% | 2.62 | 1.03 | 1.71 | 1.79 |
| 30 | 2.79 | K 33% | 2.55 | 0.83 | 0.96 | 1.45 |
| 31 | 2.83 | O 39% | 2.15 | 0.86 | 3.18 | 2.06 |
| 32 | 2.88 | Se 36% | 1.05 | 1.20 | 1.60 | 1.29 |
| 33 | 2.89 | K 46% | 1.55 | 1.00 | 1.48 | 1.34 |
| 34 | 2.94 | K 35% | 1.50 | 0.76 | 1.76 | 1.34 |
| 35 | 2.95 | O 34% | 0.44 | 1.24 | 1.14 | 0.94 |
| 36 | 2.98 | O 35% | 1.08 | 1.45 | 2.20 | 1.58 |
| 37 | 3.01 | O 42% | 3.33 | 1.21 | 2.73 | 2.42 |
| 38 | 3.07 | K 47% | 2.02 | 0.98 | 3.18 | 2.06 |
| 39 | 3.12 | K 48% | 1.88 | 1.12 | 0.67 | 1.22 |
| 40 | 3.20 | O 45% | 1.43 | 1.11 | 1.70 | 1.41 |
| 41 | 3.21 | O 40% | 1.97 | 1.55 | 1.97 | 1.83 |
| 42 | 3.26 | K 48% | 1.10 | 0.88 | 1.74 | 1.24 |
| 43 | 3.36 | K 44% | 2.44 | 0.96 | 1.77 | 1.72 |
| 44 | 3.41 | K 53% | 1.92 | 1.21 | 2.54 | 1.89 |
| 45 | 3.42 | K 62% | 2.65 | 0.79 | 1.52 | 1.65 |
| 46 | 3.45 | K 44% | 2.27 | 1.37 | 2.37 | 2.00 |
| 47 | 3.53 | K 50% | 1.86 | 0.92 | 1.80 | 1.53 |
| 48 | 3.58 | K 41% | 3.44 | 1.63 | 2.02 | 2.36 |
| 49 | 3.62 | O 39% | 2.29 | 0.67 | 0.88 | 1.28 |
| 50 | 3.63 | K 47% | 1.10 | 0.57 | 1.80 | 1.16 |
| 51 | 3.65 | K 52% | 2.38 | 0.43 | 2.34 | 1.71 |
| 52 | 3.69 | K 42% | 2.19 | 1.45 | 1.95 | 1.86 |
| 53 | 3.73 | K 39% | 1.29 | 0.53 | 1.73 | 1.18 |
| 54 | 3.74 | K 48% | 2.85 | 0.54 | 1.73 | 1.71 |
| 55 | 3.89 | K 44% | 2.50 | 1.62 | 2.27 | 2.13 |
| 56 | 3.89 | K 47% | 2.50 | 1.62 | 2.27 | 2.13 |
| 57 | 3.93 | K 41% | 2.91 | 0.53 | 0.82 | 1.42 |
| 58 | 4.00 | K 39% | 3.05 | 1.48 | 2.10 | 2.21 |
| 59 | 4.00 | K 40% | 3.05 | 1.48 | 2.10 | 2.21 |
| 60 | 4.01 | K 51% | 3.58 | 1.57 | 1.73 | 2.29 |
| 61 | 4.10 | K 40% | 2.45 | 1.49 | 1.80 | 1.91 |
| 62 | 4.16 | K 49% | 3.58 | 1.06 | 2.06 | 2.23 |
| 63 | 4.18 | K 59% | 1.68 | 1.73 | 2.01 | 1.81 |
| 64 | 4.24 | K 65% | 1.25 | 2.05 | 1.61 | 1.64 |
| 65 | 4.26 | K 62% | 1.70 | 2.04 | 1.90 | 1.88 |
| 66 | 4.34 | K 63% | 0.68 | 1.53 | 1.63 | 1.28 |
| 67 | 4.35 | K 51% | 2.17 | 1.56 | 1.70 | 1.81 |
| 68 | 4.40 | K 50% | 2.37 | 1.79 | 2.35 | 2.17 |
| 69 | 4.40 | K 51% | 2.37 | 1.79 | 2.35 | 2.17 |
| 70 | 4.44 | K 45% | 3.36 | 1.81 | 3.07 | 2.74 |
| 71 | 4.50 | K 50% | 2.46 | 1.53 | 3.29 | 2.43 |
| 72 | 4.57 | K 37% | 3.02 | 2.18 | 1.80 | 2.33 |
| 73 | 4.64 | O 58% | 1.62 | 1.68 | 1.61 | 1.63 |
| 74 | 4.66 | K 50% | 2.11 | 1.03 | 2.17 | 1.77 |
| 75 | 4.74 | O 34% | 2.37 | 1.73 | 1.37 | 1.82 |
| 76 | 4.78 | O 35% | 1.67 | 2.32 | 1.67 | 1.89 |
| 77 | 4.80 | O 37% | 1.25 | 1.36 | 1.53 | 1.38 |
| 78 | 4.90 | O 37% | 1.53 | 1.80 | 1.62 | 1.65 |
| 79 | 4.97 | O 34% | 1.48 | 2.06 | 1.63 | 1.72 |
| 80 | 5.01 | O 34% | 0.08 | 1.64 | 1.31 | 1.01 |
| 81 | 5.16 | F 37% | 1.19 | 1.61 | 1.08 | 1.29 |
| 82 | 5.17 | K 34% | 0.54 | 0.79 | 1.35 | 0.89 |
| 83 | 5.20 | O 51% | 1.81 | 1.20 | 1.35 | 1.45 |
| 84 | 5.28 | O 38% | 1.79 | 1.08 | 1.51 | 1.46 |
| 85 | 5.34 | O 36% | 0.77 | 1.61 | 1.27 | 1.22 |
| 86 | 5.39 | O 39% | 1.27 | 1.34 | 1.19 | 1.27 |
| 87 | 5.43 | O 37% | 0.58 | 1.41 | 1.18 | 1.06 |
| 88 | 5.51 | K 46% | 0.61 | 1.51 | 1.77 | 1.30 |
| 89 | 5.56 | O 41% | 1.87 | 0.95 | 0.75 | 1.19 |
| 90 | 5.59 | K 46% | 0.62 | 1.82 | 1.19 | 1.21 |
| 91 | 5.80 | F 61% | 0.63 | 3.86 | 0.73 | 1.74 |
| 92 | 5.83 | F 35% | 1.02 | 1.82 | 0.50 | 1.12 |
| 93 | 6.13 | O 39% | 0.66 | 1.73 | 1.06 | 1.15 |
| 94 | 6.21 | O 44% | 1.14 | 1.85 | 0.97 | 1.32 |
| 95 | 6.41 | O 43% | 0.20 | 0.65 | 0.50 | 0.45 |
| 96 | 6.50 | K 32% | 1.09 | 1.11 | 1.42 | 1.21 |
| 97 | 6.59 | K 47% | 0.44 | 1.95 | 0.97 | 1.12 |
| 98 | 7.00 | O 54% | 0.87 | 1.00 | 0.75 | 0.87 |
| 99 | 7.26 | O 40% | 1.60 | 1.11 | 1.48 | 1.40 |
| 100 | 7.41 | O 31% | 0.95 | 0.46 | 1.19 | 0.87 |
| 101 | 7.79 | Ca 70% | 0.83 | 1.06 | 0.99 | 0.96 |
| 102 | 8.10 | Ca 65% | 0.01 | 0.69 | 0.41 | 0.37 |
| 103 | 8.17 | Ca 68% | 0.49 | 0.98 | 0.14 | 0.54 |
| 104 | 8.34 | Ca 64% | 0.87 | 1.47 | 0.30 | 0.88 |
| 105 | 10.17 | F 92% | 1.97 | −0.17 | 2.86 | 1.55 |
| 106 | 10.46 | O 85% | 0.44 | 0.17 | 0.47 | 0.36 |
| 107 | 10.55 | O 84% | 0.38 | 0.07 | 0.51 | 0.32 |
| 108 | 10.64 | F 67% | 1.63 | 0.30 | 2.12 | 1.35 |
| 109 | 10.87 | O 87% | 0.60 | 0.33 | 0.53 | 0.49 |
| 110 | 10.92 | O 86% | 0.44 | 0.06 | 0.25 | 0.25 |
| 111 | 10.97 | O 76% | 0.57 | 0.17 | 0.72 | 0.48 |
| 112 | 11.03 | O 76% | 0.66 | 0.12 | 0.65 | 0.48 |
| 113 | 11.06 | O 67% | 0.59 | 0.11 | 0.97 | 0.56 |
| 114 | 11.16 | O 81% | 0.49 | 0.31 | 0.54 | 0.45 |
| 115 | 11.21 | O 60% | 0.88 | 0.25 | 1.24 | 0.79 |
| 116 | 11.29 | O 78% | 0.96 | 0.20 | 0.83 | 0.66 |
| 117 | 11.34 | O 74% | 0.94 | 0.61 | 0.90 | 0.82 |
| 118 | 11.40 | O 83% | 0.69 | 0.29 | 0.74 | 0.57 |
| 119 | 11.46 | O 79% | 0.93 | 0.53 | 0.75 | 0.74 |
| 120 | 11.57 | O 83% | 0.66 | 0.24 | 0.61 | 0.50 |
| 121 | 11.71 | O 65% | 1.08 | 0.34 | 1.06 | 0.83 |
| 122 | 11.84 | O 57% | 0.81 | 0.10 | 0.99 | 0.63 |
| 123 | 12.04 | O 66% | 1.17 | 0.16 | 0.88 | 0.74 |
| 124 | 12.32 | O 79% | −0.09 | 0.21 | 0.66 | 0.26 |
| 125 | 12.78 | O 73% | 0.26 | 0.10 | 0.29 | 0.22 |
| 126 | 13.06 | O 76% | 0.28 | 0.09 | 0.28 | 0.21 |
| 127 | 13.75 | O 74% | −0.13 | −0.15 | 0.13 | −0.05 |
| 128 | 13.84 | O 77% | 0.47 | 0.07 | 0.40 | 0.31 |
| 129 | 13.88 | O 76% | 0.54 | 0.08 | 0.29 | 0.31 |
| 130 | 14.00 | O 79% | 0.50 | 0.14 | 0.39 | 0.34 |
| 131 | 14.15 | O 79% | 0.56 | 0.13 | 0.25 | 0.31 |
| 132 | 14.21 | O 77% | 0.35 | 0.06 | 0.23 | 0.21 |
| 133 | 20.90 | O 82% | −0.03 | −0.05 | 0.18 | 0.03 |
| 134 | 21.02 | O 82% | 0.11 | 0.08 | 0.36 | 0.18 |
| 135 | 21.90 | O 81% | 0.51 | 0.21 | 0.54 | 0.42 |
| 136 | 22.12 | O 81% | 0.69 | 0.32 | 0.52 | 0.51 |
| 137 | 22.38 | O 81% | 0.54 | 0.22 | 0.22 | 0.33 |
| 138 | 22.50 | O 82% | 0.41 | 0.15 | 0.25 | 0.27 |
| 139 | 23.07 | O 82% | 0.13 | 0.20 | 0.36 | 0.23 |
| 140 | 23.40 | O 83% | 0.30 | 0.28 | 0.46 | 0.35 |
| 141 | 23.60 | O 82% | 0.17 | 0.22 | 0.16 | 0.18 |
| 142 | 23.65 | O 83% | 0.25 | 0.29 | 0.29 | 0.27 |
| 143 | 23.71 | O 82% | 0.04 | 0.26 | 0.22 | 0.17 |
| 144 | 23.83 | O 82% | 0.24 | 0.21 | 0.20 | 0.22 |
| 145 | 23.94 | O 82% | 0.10 | 0.27 | 0.25 | 0.21 |
| 146 | 24.54 | O 84% | 0.17 | 0.22 | 0.21 | 0.20 |
| 147 | 24.74 | O 84% | 0.07 | 0.20 | 0.17 | 0.15 |
| 148 | 24.89 | O 83% | −0.02 | 0.25 | 0.22 | 0.15 |
| 149 | 25.12 | O 88% | 0.03 | 0.28 | 0.32 | 0.21 |
| 150 | 25.19 | O 90% | −0.08 | 0.13 | 0.09 | 0.04 |
| 151 | 25.32 | O 89% | 0.24 | 0.32 | 0.26 | 0.27 |
| 152 | 25.37 | O 89% | −0.08 | 0.20 | 0.26 | 0.12 |
| 153 | 25.53 | O 90% | 0.18 | 0.40 | 0.17 | 0.25 |
| 154 | 25.63 | O 89% | 0.09 | 0.30 | 0.19 | 0.19 |
| 155 | 25.70 | O 88% | 0.11 | 0.30 | 0.15 | 0.19 |
| 156 | 26.02 | O 88% | 0.18 | 0.45 | 0.14 | 0.26 |

Over the whole mesh, with the branches numbered by frequency at each wave vector:

| Branch | Range (THz) | Mean γ | Its standard deviation | Heat capacity at 300 K (k) | Mostly |
| --- | --- | --- | --- | --- | --- |
| 1 | 0.41i to 0.93 | 2.05 | 17.05 | 0.956 | K 31% |
| 2 | 0.20 to 1.22 | −0.09 | 2.46 | 0.998 | O 31% |
| 3 | 0.39 to 1.34 | 0.74 | 3.18 | 0.997 | O 27% |
| 4 | 0.70 to 1.46 | 0.94 | 2.61 | 0.997 | Pb 25% |
| 5 | 0.90 to 1.53 | 1.68 | 1.02 | 0.996 | Pb 28% |
| 6 | 1.10 to 1.60 | 1.99 | 0.86 | 0.996 | Pb 32% |
| 7 | 1.29 to 1.70 | 1.65 | 0.92 | 0.995 | Pb 32% |
| 8 | 1.41 to 1.78 | 1.87 | 0.77 | 0.995 | Pb 32% |
| 9 | 1.49 to 1.84 | 1.74 | 0.78 | 0.994 | Pb 32% |
| 10 | 1.56 to 1.88 | 1.81 | 0.72 | 0.993 | Pb 30% |
| 11 | 1.67 to 1.94 | 2.13 | 0.75 | 0.993 | K 27% |
| 12 | 1.76 to 1.98 | 2.04 | 0.64 | 0.992 | K 29% |
| 13 | 1.81 to 2.07 | 1.82 | 0.50 | 0.992 | K 33% |
| 14 | 1.86 to 2.10 | 1.66 | 0.47 | 0.991 | K 32% |
| 15 | 1.90 to 2.14 | 1.61 | 0.43 | 0.991 | K 33% |
| 16 | 1.99 to 2.20 | 1.47 | 0.44 | 0.991 | K 33% |
| 17 | 2.05 to 2.25 | 1.48 | 0.47 | 0.990 | K 35% |
| 18 | 2.10 to 2.31 | 1.40 | 0.39 | 0.990 | K 34% |
| 19 | 2.18 to 2.36 | 1.47 | 0.37 | 0.989 | K 33% |
| 20 | 2.21 to 2.40 | 1.57 | 0.37 | 0.989 | K 34% |
| 21 | 2.24 to 2.43 | 1.63 | 0.37 | 0.988 | K 34% |
| 22 | 2.29 to 2.48 | 1.64 | 0.38 | 0.988 | K 35% |
| 23 | 2.35 to 2.53 | 1.60 | 0.40 | 0.987 | K 35% |
| 24 | 2.40 to 2.58 | 1.59 | 0.38 | 0.987 | K 36% |
| 25 | 2.43 to 2.62 | 1.60 | 0.30 | 0.986 | K 33% |
| 26 | 2.51 to 2.66 | 1.64 | 0.40 | 0.986 | K 34% |
| 27 | 2.55 to 2.71 | 1.68 | 0.37 | 0.985 | K 34% |
| 28 | 2.62 to 2.74 | 1.67 | 0.36 | 0.985 | K 36% |
| 29 | 2.65 to 2.79 | 1.67 | 0.32 | 0.984 | K 36% |
| 30 | 2.70 to 2.84 | 1.72 | 0.33 | 0.984 | K 39% |
| 31 | 2.76 to 2.88 | 1.78 | 0.39 | 0.983 | K 37% |
| 32 | 2.78 to 2.92 | 1.75 | 0.29 | 0.983 | K 37% |
| 33 | 2.81 to 2.97 | 1.70 | 0.27 | 0.982 | K 37% |
| 34 | 2.88 to 3.01 | 1.70 | 0.26 | 0.982 | K 37% |
| 35 | 2.94 to 3.04 | 1.66 | 0.29 | 0.981 | K 39% |
| 36 | 2.99 to 3.09 | 1.73 | 0.30 | 0.981 | K 41% |
| 37 | 3.02 to 3.13 | 1.69 | 0.28 | 0.980 | K 42% |
| 38 | 3.06 to 3.17 | 1.68 | 0.29 | 0.980 | K 42% |
| 39 | 3.08 to 3.21 | 1.71 | 0.28 | 0.979 | K 41% |
| 40 | 3.13 to 3.25 | 1.66 | 0.24 | 0.979 | K 40% |
| 41 | 3.19 to 3.28 | 1.68 | 0.22 | 0.978 | K 40% |
| 42 | 3.23 to 3.32 | 1.64 | 0.22 | 0.977 | K 41% |
| 43 | 3.27 to 3.38 | 1.68 | 0.22 | 0.977 | K 41% |
| 44 | 3.31 to 3.42 | 1.72 | 0.21 | 0.976 | K 43% |
| 45 | 3.35 to 3.46 | 1.69 | 0.22 | 0.976 | K 42% |
| 46 | 3.39 to 3.49 | 1.72 | 0.20 | 0.975 | K 43% |
| 47 | 3.42 to 3.53 | 1.74 | 0.23 | 0.974 | K 43% |
| 48 | 3.47 to 3.57 | 1.75 | 0.24 | 0.974 | K 45% |
| 49 | 3.51 to 3.62 | 1.77 | 0.22 | 0.973 | K 44% |
| 50 | 3.56 to 3.65 | 1.80 | 0.21 | 0.973 | K 46% |
| 51 | 3.57 to 3.70 | 1.78 | 0.21 | 0.972 | K 47% |
| 52 | 3.62 to 3.73 | 1.81 | 0.23 | 0.971 | K 48% |
| 53 | 3.69 to 3.78 | 1.79 | 0.21 | 0.971 | K 46% |
| 54 | 3.73 to 3.82 | 1.83 | 0.23 | 0.970 | K 47% |
| 55 | 3.78 to 3.90 | 1.87 | 0.20 | 0.969 | K 49% |
| 56 | 3.83 to 3.95 | 1.85 | 0.21 | 0.968 | K 50% |
| 57 | 3.87 to 3.99 | 1.90 | 0.22 | 0.968 | K 51% |
| 58 | 3.93 to 4.03 | 1.93 | 0.23 | 0.967 | K 52% |
| 59 | 3.98 to 4.09 | 1.99 | 0.27 | 0.966 | K 50% |
| 60 | 4.01 to 4.13 | 2.01 | 0.25 | 0.965 | K 50% |
| 61 | 4.03 to 4.17 | 2.01 | 0.22 | 0.965 | K 51% |
| 62 | 4.05 to 4.20 | 2.01 | 0.19 | 0.964 | K 50% |
| 63 | 4.14 to 4.24 | 2.00 | 0.19 | 0.963 | K 52% |
| 64 | 4.19 to 4.29 | 2.00 | 0.19 | 0.962 | K 53% |
| 65 | 4.24 to 4.32 | 1.97 | 0.19 | 0.962 | K 52% |
| 66 | 4.28 to 4.39 | 1.95 | 0.20 | 0.961 | K 52% |
| 67 | 4.31 to 4.43 | 1.91 | 0.26 | 0.960 | K 51% |
| 68 | 4.34 to 4.47 | 2.06 | 0.25 | 0.959 | K 48% |
| 69 | 4.36 to 4.51 | 1.94 | 0.24 | 0.959 | K 45% |
| 70 | 4.44 to 4.58 | 1.98 | 0.20 | 0.958 | K 45% |
| 71 | 4.50 to 4.64 | 1.93 | 0.19 | 0.957 | K 43% |
| 72 | 4.55 to 4.70 | 1.85 | 0.20 | 0.956 | K 42% |
| 73 | 4.58 to 4.76 | 1.87 | 0.19 | 0.955 | K 42% |
| 74 | 4.63 to 4.80 | 1.80 | 0.22 | 0.954 | K 40% |
| 75 | 4.72 to 4.84 | 1.79 | 0.18 | 0.953 | K 36% |
| 76 | 4.78 to 4.91 | 1.75 | 0.19 | 0.952 | K 37% |
| 77 | 4.81 to 4.97 | 1.66 | 0.21 | 0.951 | O 32% |
| 78 | 4.87 to 5.01 | 1.60 | 0.17 | 0.950 | O 35% |
| 79 | 4.94 to 5.04 | 1.48 | 0.17 | 0.948 | O 34% |
| 80 | 5.00 to 5.12 | 1.34 | 0.18 | 0.947 | O 35% |
| 81 | 5.04 to 5.20 | 1.37 | 0.17 | 0.946 | O 35% |
| 82 | 5.06 to 5.27 | 1.41 | 0.17 | 0.945 | O 34% |
| 83 | 5.11 to 5.33 | 1.36 | 0.17 | 0.943 | O 33% |
| 84 | 5.23 to 5.45 | 1.28 | 0.20 | 0.941 | O 31% |
| 85 | 5.31 to 5.53 | 1.22 | 0.27 | 0.939 | F 32% |
| 86 | 5.38 to 5.58 | 1.25 | 0.22 | 0.938 | F 30% |
| 87 | 5.42 to 5.66 | 1.21 | 0.25 | 0.937 | F 35% |
| 88 | 5.51 to 5.71 | 1.14 | 0.31 | 0.935 | O 33% |
| 89 | 5.57 to 5.80 | 1.28 | 0.26 | 0.934 | O 35% |
| 90 | 5.62 to 5.89 | 1.31 | 0.21 | 0.932 | O 37% |
| 91 | 5.74 to 5.98 | 1.15 | 0.26 | 0.930 | O 42% |
| 92 | 5.81 to 6.09 | 1.12 | 0.26 | 0.927 | O 50% |
| 93 | 5.94 to 6.29 | 0.99 | 0.17 | 0.924 | O 52% |
| 94 | 6.12 to 6.40 | 0.97 | 0.14 | 0.921 | O 47% |
| 95 | 6.28 to 6.57 | 1.07 | 0.16 | 0.916 | O 34% |
| 96 | 6.48 to 6.71 | 1.11 | 0.09 | 0.913 | O 42% |
| 97 | 6.55 to 6.81 | 1.08 | 0.17 | 0.910 | O 36% |
| 98 | 6.78 to 7.20 | 1.18 | 0.13 | 0.901 | O 40% |
| 99 | 7.07 to 7.48 | 1.04 | 0.09 | 0.895 | O 54% |
| 100 | 7.22 to 7.56 | 1.14 | 0.15 | 0.891 | O 38% |
| 101 | 7.74 to 8.04 | 0.94 | 0.05 | 0.879 | Ca 69% |
| 102 | 7.89 to 8.15 | 0.94 | 0.12 | 0.874 | Ca 69% |
| 103 | 8.02 to 8.48 | 0.85 | 0.08 | 0.868 | Ca 67% |
| 104 | 8.26 to 9.13 | 0.76 | 0.08 | 0.857 | Ca 61% |
| 105 | 10.16 to 10.27 | 1.51 | 0.03 | 0.804 | F 88% |
| 106 | 10.42 to 10.48 | 0.30 | 0.03 | 0.797 | O 85% |
| 107 | 10.53 to 10.61 | 0.51 | 0.28 | 0.793 | O 73% |
| 108 | 10.57 to 10.66 | 1.10 | 0.23 | 0.791 | F 58% |
| 109 | 10.85 to 10.91 | 0.54 | 0.05 | 0.782 | O 83% |
| 110 | 10.89 to 10.99 | 0.41 | 0.08 | 0.780 | O 81% |
| 111 | 10.96 to 11.05 | 0.44 | 0.10 | 0.777 | O 79% |
| 112 | 11.01 to 11.09 | 0.52 | 0.14 | 0.776 | O 72% |
| 113 | 11.05 to 11.17 | 0.66 | 0.19 | 0.774 | O 64% |
| 114 | 11.12 to 11.21 | 0.48 | 0.12 | 0.772 | O 79% |
| 115 | 11.15 to 11.25 | 0.62 | 0.12 | 0.770 | O 73% |
| 116 | 11.20 to 11.30 | 0.54 | 0.09 | 0.768 | O 81% |
| 117 | 11.29 to 11.38 | 0.56 | 0.09 | 0.766 | O 82% |
| 118 | 11.36 to 11.46 | 0.58 | 0.08 | 0.764 | O 83% |
| 119 | 11.39 to 11.53 | 0.53 | 0.08 | 0.762 | O 83% |
| 120 | 11.45 to 11.58 | 0.51 | 0.09 | 0.759 | O 81% |
| 121 | 11.50 to 11.70 | 0.53 | 0.10 | 0.757 | O 79% |
| 122 | 11.67 to 11.90 | 0.85 | 0.24 | 0.751 | O 53% |
| 123 | 11.72 to 12.03 | 0.79 | 0.29 | 0.748 | O 58% |
| 124 | 11.81 to 12.21 | 0.61 | 0.19 | 0.744 | O 73% |
| 125 | 12.78 to 13.05 | 0.22 | 0.02 | 0.709 | O 74% |
| 126 | 13.04 to 13.21 | 0.22 | 0.02 | 0.701 | O 75% |
| 127 | 13.65 to 13.77 | 0.28 | 0.05 | 0.680 | O 76% |
| 128 | 13.76 to 13.89 | 0.28 | 0.02 | 0.676 | O 76% |
| 129 | 13.89 to 14.02 | 0.30 | 0.03 | 0.671 | O 77% |
| 130 | 13.99 to 14.17 | 0.33 | 0.03 | 0.667 | O 78% |
| 131 | 14.07 to 14.36 | 0.31 | 0.02 | 0.662 | O 78% |
| 132 | 14.13 to 14.66 | 0.26 | 0.04 | 0.658 | O 78% |
| 133 | 20.83 to 21.00 | 0.09 | 0.02 | 0.424 | O 82% |
| 134 | 20.92 to 21.40 | 0.11 | 0.02 | 0.419 | O 83% |
| 135 | 21.88 to 22.15 | 0.49 | 0.03 | 0.389 | O 81% |
| 136 | 22.04 to 22.39 | 0.45 | 0.04 | 0.384 | O 81% |
| 137 | 22.29 to 22.48 | 0.31 | 0.03 | 0.378 | O 81% |
| 138 | 22.45 to 22.84 | 0.23 | 0.03 | 0.372 | O 81% |
| 139 | 23.08 to 23.46 | 0.33 | 0.04 | 0.352 | O 83% |
| 140 | 23.18 to 23.57 | 0.28 | 0.03 | 0.347 | O 82% |
| 141 | 23.56 to 23.77 | 0.24 | 0.03 | 0.341 | O 82% |
| 142 | 23.65 to 23.81 | 0.24 | 0.03 | 0.339 | O 82% |
| 143 | 23.70 to 23.96 | 0.21 | 0.05 | 0.336 | O 82% |
| 144 | 23.79 to 24.04 | 0.21 | 0.05 | 0.333 | O 82% |
| 145 | 23.95 to 24.48 | 0.19 | 0.05 | 0.326 | O 83% |
| 146 | 24.26 to 24.64 | 0.17 | 0.03 | 0.320 | O 83% |
| 147 | 24.42 to 24.94 | 0.19 | 0.04 | 0.313 | O 84% |
| 148 | 24.71 to 25.05 | 0.18 | 0.05 | 0.307 | O 85% |
| 149 | 25.07 to 25.26 | 0.28 | 0.03 | 0.300 | O 89% |
| 150 | 25.16 to 25.32 | 0.25 | 0.05 | 0.297 | O 89% |
| 151 | 25.30 to 25.43 | 0.23 | 0.05 | 0.295 | O 89% |
| 152 | 25.36 to 25.49 | 0.20 | 0.04 | 0.293 | O 89% |
| 153 | 25.45 to 25.60 | 0.18 | 0.05 | 0.291 | O 88% |
| 154 | 25.57 to 25.74 | 0.18 | 0.02 | 0.287 | O 88% |
| 155 | 25.67 to 25.95 | 0.20 | 0.04 | 0.284 | O 87% |
| 156 | 25.82 to 26.21 | 0.08 | 0.04 | 0.280 | O 87% |

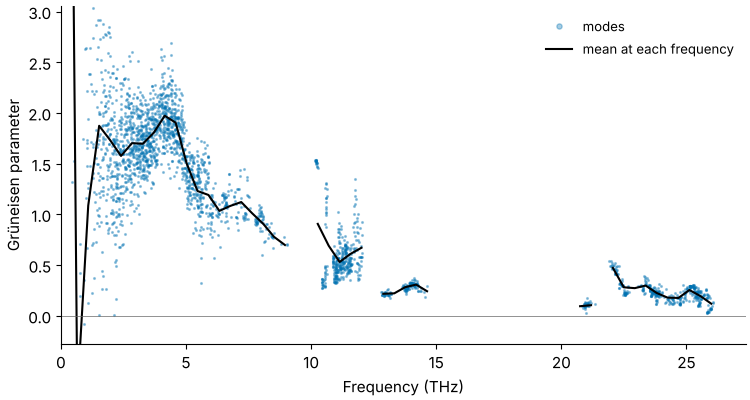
The volume Grüneisen parameters of 2,500 modes of F1 picked at random from the mesh, of which 34 lie outside the plot. A positive one softens as the crystal swells. Modes with a negative one hold 1.1% of the heat capacity at 300 K.

#### Expansion to first order

Warming at a fixed cell builds up a thermal pressure, positive in compression, whose slope with temperature is Σ c·γᵢ/V over the modes, where c is a mode's heat capacity. Letting the cell yield turns that into α = S·Σ c·γ/V. At 300 K, Cv = 2.4795 k per atom and V = 17.011 Å³ per atom, so Cv/V = 2.0124 MPa/K.

| Direction | γ, weighted by heat capacity | Thermal pressure's slope (MPa/K) | α (10⁻⁶/K) |
| --- | --- | --- | --- |
| xx | 1.600 | 3.219 | 35.34 |
| yy | 1.107 | 2.227 | 18.38 |
| zz | 1.296 | 2.608 | 18.34 |
| yz | 0.118 | 0.237 | 18.42 |
| xz | 0.205 | 0.413 | 22.38 |
| xy | 0.182 | 0.366 | 25.50 |

The first three add up to a volume coefficient of 72.1×10⁻⁶/K, and the shears are engineering strains. The tensor's principal values are 9.0, 14.2, 48.8×10⁻⁶/K. Zero-point motion alone swells the static cell by 0.91% in volume. The heat capacity at constant pressure adds T·V·α·C·α, which is 0.0834 k per atom at 300 K.

| T (K) | γ = αBV/Cv | α along a (10⁻⁶/K) | along b | along c | α volume | Volume over the static one (%) | Cp (J/(K mol of atoms)) |
| --- | --- | --- | --- | --- | --- | --- | --- |
| 30 | 1.613 | 7.40 | 8.95 | 3.84 | 13.52 | 0.927 | 3.059 |
| 40 | 1.597 | 12.04 | 11.01 | 7.44 | 21.92 | 0.945 | 5.012 |
| 50 | 1.588 | 16.12 | 13.11 | 10.62 | 29.73 | 0.970 | 6.848 |
| 75 | 1.555 | 23.18 | 17.59 | 16.16 | 44.35 | 1.065 | 10.462 |
| 100 | 1.513 | 27.22 | 20.51 | 19.41 | 53.33 | 1.187 | 12.981 |
| 125 | 1.469 | 29.73 | 22.29 | 21.48 | 59.05 | 1.328 | 14.845 |
| 150 | 1.430 | 31.42 | 23.40 | 22.91 | 62.89 | 1.481 | 16.302 |
| 200 | 1.363 | 33.47 | 24.66 | 24.70 | 67.61 | 1.809 | 18.485 |
| 250 | 1.312 | 34.62 | 25.33 | 25.74 | 70.33 | 2.154 | 20.084 |
| 300 | 1.274 | 35.33 | 25.75 | 26.39 | 72.06 | 2.510 | 21.309 |
| 350 | 1.245 | 35.79 | 26.04 | 26.83 | 73.23 | 2.874 | 22.267 |
| 400 | 1.223 | 36.11 | 26.25 | 27.14 | 74.06 | 3.242 | 23.031 |
| 450 | 1.207 | 36.34 | 26.41 | 27.37 | 74.67 | 3.614 | 23.652 |
| 500 | 1.194 | 36.51 | 26.52 | 27.53 | 75.13 | 3.988 | 24.166 |
| 600 | 1.177 | 36.73 | 26.69 | 27.76 | 75.76 | 4.743 | 24.976 |

Under 30 K the mesh is too coarse for the few modes that count. By 700 K the strain from warming has passed 1.7% in the mean or 3% in one direction, and a theory of first order gives no value.

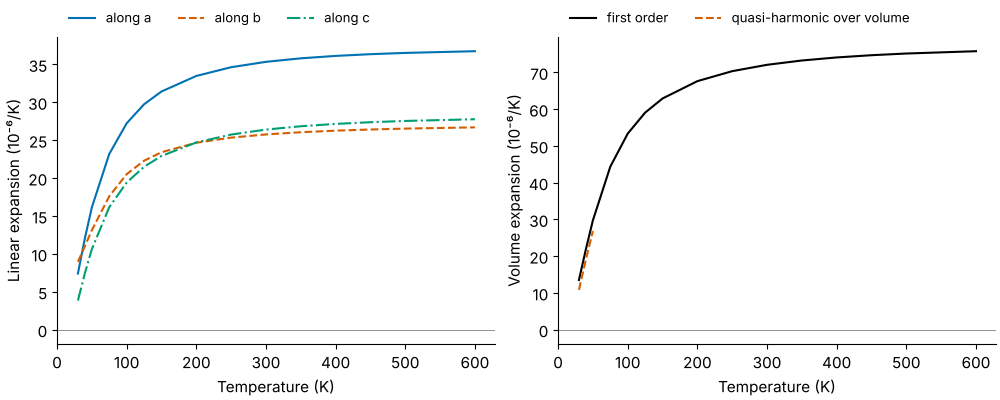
The coefficients of thermal expansion of F1, along the conventional cell's axes to first order (left) and of its volume (right). The first-order curves end before the strain from warming passes 1.7% in the mean or 3% in one direction. The quasi-harmonic curve ends where its least free energy leaves the volumes in the fit, or at 1,000 K.

#### The quasi-harmonic approximation over volume

At each of these volumes the cell's shape and the atoms were relaxed in the static potential, and the phonons were calculated again. Energies are in meV per atom, the static one being measured from the static minimum.

| Change (%) | Volume (Å³/atom) | Static energy | Static pressure (GPa) | Lowest mode (THz) | Mean (THz) | Phonons' free energy at 0 K | 300 K | 600 K | 900 K | In the fit |
| --- | --- | --- | --- | --- | --- | --- | --- | --- | --- | --- |
| −3.5 | 16.416 | 2.57 | 1.458 | 0.32i | 8.642 | 53.61 | 7.70 | −106.71 | −258.74 | yes |
| −2.0 | 16.671 | 0.80 | 0.782 | 0.38i | 8.545 | 53.01 | 6.31 | −109.29 | −262.55 | yes |
| −1.0 | 16.841 | 0.19 | 0.368 | 0.44i | 8.481 | 52.61 | 5.31 | −111.14 | −265.26 | yes |
| 0.0 | 17.011 | 0.00 | 0.000 | 0.40i | 8.426 | 52.27 | 4.41 | −112.85 | −267.81 | yes |
| 1.0 | 17.182 | 0.18 | −0.347 | 0.50i | 8.371 | 51.93 | 3.57 | −114.38 | −270.04 | yes |
| 2.0 | 17.352 | 0.73 | −0.676 | 1.07i | 8.314 | 51.58 | 2.90 | −115.41 | −271.36 | no |
| 3.5 | 17.607 | 2.17 | −1.118 | 1.93i | 8.227 | 51.08 | 2.05 | −116.62 | −272.84 | no |
| 5.0 | 17.862 | 4.26 | −1.503 | 2.82i | 8.141 | 50.59 | 0.65 | −119.22 | −276.64 | no |
| 7.0 | 18.202 | 7.62 | −1.848 | 0.08 | 8.097 | 50.23 | −1.73 | −124.58 | −285.26 | no |
| 9.5 | 18.628 | 13.16 | −2.295 | 0.08 | 7.992 | 49.58 | −4.02 | −129.00 | −291.84 | no |

Modes that are imaginary or under 0.1 THz are left out of the sums, and take their entropy with them. So the fit uses the longest run of volumes round the static one in which a real lowest mode keeps a third of its frequency, the share that is left out changes by under 0.05%, the cell relaxed, and the results lie on smooth curves.

The static energy is fitted by a third-order Birch–Murnaghan curve, which gives the calculated pressures within 0.02 GPa, and the phonons' free energy by a parabola, which misses it at 300 K by at most 0.047 meV per atom. Their sum F is least at the equilibrium volume. There B = V·∂²F/∂V², α = (∂s/∂V)/B with s the entropy, and Cp = Cv + T·V·B·α².

| T (K) | Volume (Å³/atom) | B (GPa) | α volume (10⁻⁶/K) | The same to first order | Cp (J/(K mol of atoms)) |
| --- | --- | --- | --- | --- | --- |
| 0 | 17.1641 | 34.8 | 0.0 | 0.0 | 0.000 |
| 50 | 17.1722 | 34.6 | 26.8 | 29.7 | 6.952 |

By 75 K the least free energy has left the volumes in the fit, and no value is given.

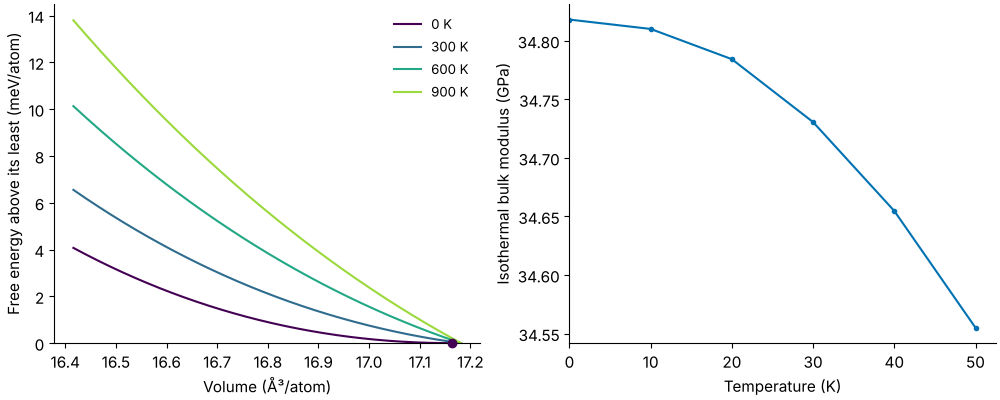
The fitted quasi-harmonic free energy of F1 against volume, each curve measured from its own lowest value, with a dot on each minimum that lies inside the range (left). The bulk modulus is the curvature at the minimum (right).

#### Error bars

The first-order calculation was repeated with a supercell of 1040 atoms, a mesh of 6×6×4 and strains of ±1.0%. Its lowest mode is 0.53i THz. At 300 K the two runs give the following.

| Run | α along a (10⁻⁶/K) | along b | along c | α volume | γ = αBV/Cv | Static B (GPa) | Cp (J/(K mol of atoms)) | Entropy (J/(K mol of atoms)) |
| --- | --- | --- | --- | --- | --- | --- | --- | --- |
| Main | 35.33 | 25.75 | 26.39 | 72.06 | 1.27 | 35.58 | 21.31 | 29.30 |
| Repeated | 46.53 | 16.44 | 23.45 | 77.16 | 1.37 | 35.73 | 21.43 | 29.27 |

The potential was tested against r²SCAN+rVV10 in a cell of 52 atoms of F1, at rest and with every atom moved at random by about 0.06 Å along each axis, one way and then the opposite way. The part of the forces that changes sign is harmonic, and the part that keeps its sign is anharmonic.

| Part | DFT's rms force (eV/Å) | The potential's over DFT's, by least squares | Rms miss |
| --- | --- | --- | --- |
| Harmonic | 1.7152 | 0.98 | 3% |
| Anharmonic | 0.6915 | 1.01 | 4% |

Scaling each set of constants to match DFT gives a further row. The expansion goes as the cubic constants over the square of the harmonic ones, γ as their plain ratio, B as the harmonic ones, and the entropy as −1.5R times their logarithm.

| Value | Source | Arithmetic | Change |
| --- | --- | --- | --- |
| Volume expansion, first order (10⁻⁶/K) | supercell, mesh and strain | 77.16 − 72.06 | 5.10 |
| Volume expansion, first order (10⁻⁶/K) | the potential against DFT | 72.06 × (0.98²/1.01 − 1) | −3.54 |
| Grüneisen parameter, αBV/Cv | supercell, mesh and strain | 1.37 − 1.27 | 0.10 |
| Grüneisen parameter, αBV/Cv | the potential against DFT | 1.27 × (0.98/1.01 − 1) | −0.04 |
| Cp (J/(K mol of atoms)) | supercell, mesh and strain | 21.43 − 21.31 | 0.12 |
| Cp (J/(K mol of atoms)) | the expansion's bar | 2 × 6.21/72.06 × 0.69, which is Cp − Cv | 0.12 |
| Vibrational entropy (J/(K mol of atoms)) | supercell, mesh and strain | 29.27 − 29.30 | −0.03 |
| Vibrational entropy (J/(K mol of atoms)) | the potential against DFT | 1.5R × ln 0.98 | −0.25 |
| Static bulk modulus (GPa) | supercell, mesh and strain | 35.73 − 35.58 | 0.15 |
| Static bulk modulus (GPa) | the potential against DFT | 35.58 × (1/0.98 − 1) | 0.73 |

A value's bar is the root of the sum of the squares of its changes, and at least one in the last place that is printed.

### The polymorph's values

| At 300 K | Value | Error bar | The bar covers |
| --- | --- | --- | --- |
| Volume expansion, first order (10⁻⁶/K) | 72.1 | ±6.2 | supercell, mesh and strain; the potential against DFT |
| Grüneisen parameter, αBV/Cv | 1.27 | ±0.11 | supercell, mesh and strain; the potential against DFT |
| Cp (J/(K mol of atoms)) | 21.31 | ±0.17 | supercell, mesh and strain; the expansion's bar |
| Vibrational entropy (J/(K mol of atoms)) | 29.30 | ±0.25 | supercell, mesh and strain; the potential against DFT |
| Static bulk modulus (GPa) | 35.6 | ±0.7 | supercell, mesh and strain; the potential against DFT |
| Cp (J/(g K)) | 0.539 | ±0.004 | supercell, mesh and strain; the expansion's bar |
| Debye temperature of the hot limit, from the mean square frequency (K) | 697 | not calculated | nothing |

The linear expansion of F1 at 300 K, to first order and in 10⁻⁶/K, is:

| Run | Along a | Along b | Along c | Least principal value | Middle | Greatest |
| --- | --- | --- | --- | --- | --- | --- |
| Main | 35.3 | 25.8 | 26.4 | 9.0 | 14.2 | 48.8 |
| Repeated with other settings | 46.5 | 16.4 | 23.4 | 11.3 | 14.9 | 50.9 |

As a test, six supercells were drawn from the harmonic phonons' own distribution of displacements, with zero-point motion. This is the rms force that the harmonic constants miss in them, as a share of the whole, at the first of 100, 300 and 600 K where it passes 40%. The test's supercell is smaller than the phonons', and has harmonic constants of its own. A large share need not shift an element's mean frequency much.

| T (K) | All atoms of F1 | O | F | K | Ca | Se | Pb |
| --- | --- | --- | --- | --- | --- | --- | --- |
| 300 | 48% | 52% | 37% | 63% | 31% | 43% | 36% |

No bar covers anharmonicity beyond the quasi-harmonic level or the functional's error. The test against DFT enters only as overall ratios of the forces in a fixed cell, and strains nothing, so the potential's error can be far over these bars, most of all in the bulk modulus. For F1 the route over volume gave too little to compare with, so the expansion's bar lacks the two theories' difference, which may be its largest part. With the force constants interpolated between the supercell's own wave vectors, F1 has imaginary modes down to 0.46i THz, which are left out of any sum that meets them. At q = (0, 1/2, 0) in the conventional cell's reciprocal axes, interpolation gives 0.46i THz, and a supercell that holds that wave vector gives 0.16 THz. So that mode is an artefact of the interpolation. False softness tends to overstate the atoms' thermal motion, and makes other values that hang on the lowest modes less sure. In F1 48% of the rms force at 300 K isn't harmonic, so its values at that temperature and above are rough. No separate long-range electric term is added to the phonons, so the splitting of longitudinal from transverse optical modes is missing at Γ and rough near it. Values above room temperature assume that the phase survives.

## Optical properties of K6CaPbSe4O12F2 in polymorph F1

Values are for ordering F1-1 (P1) alone. It stands for 97% of this polymorph's weight at 300 K, which includes any orderings that have no DFT of their own or relax to nearly the same structure.

#### Set-up

The cell has 52 atoms, and these vectors in Å, which fix the axes x, y and z and all fractional coordinates: a₁ = (7.3455, 0.0099, 0.0256); a₂ = (2.2514, 8.4293, -0.0007); a₃ = (2.3842, 2.7764, 14.2551). The ground state is that of r²SCAN+rVV10 in VASP, at 600 eV on a 3×2×2 mesh, with 380 valence electrons.

```
       N       E                     dE             d eps       ncg     rms          rms(c)
DAV:   1    -0.592105040787E+03   -0.59211E+03   -0.75994E+00  5320   0.152E+01    0.244E+00
DAV:   2    -0.592110946318E+03   -0.59055E-02   -0.77895E-01  6440   0.398E+00    0.217E+00
DAV:   3    -0.592107510777E+03    0.34355E-02   -0.62398E-02  6960   0.124E+00    0.184E+00
DAV:   4    -0.592102886624E+03    0.46242E-02   -0.13410E-02  6680   0.628E-01    0.531E-01
DAV:   5    -0.592102156696E+03    0.72993E-03   -0.10711E-02  6848   0.391E-01    0.370E-01
DAV:   6    -0.592102260907E+03   -0.10421E-03   -0.21552E-03  6704   0.209E-01    0.184E-01
DAV:   7    -0.592102217850E+03    0.43056E-04   -0.28699E-04  5736   0.126E-01    0.108E-01
DAV:   8    -0.592102211764E+03    0.60865E-05   -0.16634E-04  5584   0.760E-02    0.349E-02
DAV:   9    -0.592102208719E+03    0.30449E-05   -0.31502E-05  3544   0.334E-02
   1 F= -.59210221E+03 E0= -.59210221E+03  d E =-.105644-117
```

Its density was then held while many empty bands were found on other meshes. ε₂ is the sum of the squared dipoles of all the vertical transitions at each energy, integrated by tetrahedra, and ε₁ follows from it by the Kramers–Kronig relation. This treats electrons and holes as independent, so it has no excitons, no local fields and no transitions that need a phonon. These are the optical run's main settings.

```
ENCUT = 600
NBANDS = 439
ISMEAR = -5
SIGMA = 0.03
METAGGA = R2SCAN
LUSE_VDW = True
BPARAM = 11.95
CPARAM = 0.0093
ICHARG = 11
LOPTICS = True
OMEGAMAX = 120
NEDOS = 12001
CSHIFT = 1e-06
```

#### Convergence

On the 2×2×2 mesh VASP's real part begins with the static tensor:

```
  frequency dependent      REAL DIELECTRIC FUNCTION (independent particle, no local field effects) density-density
     E(ev)        X           Y           Z          XY          YZ          ZX
    0.000000    3.226301    2.941421    3.243513    0.107761   -0.065471    0.002645
```

On the 3×3×2 mesh VASP's real part begins with the static tensor:

```
  frequency dependent      REAL DIELECTRIC FUNCTION (independent particle, no local field effects) density-density
     E(ev)        X           Y           Z          XY          YZ          ZX
    0.000000    3.209625    2.944724    3.248755    0.108031   -0.065142    0.000647
```

| Mesh | Distinct points | Bands | Complete to (eV) | Least direct gap (eV) | ε₁(0) along x | Along y | Along z | Mean |
| --- | --- | --- | --- | --- | --- | --- | --- | --- |
| 2×2×2 | 8 | 448 | 23.37 | 4.489 | 3.226 | 2.941 | 3.244 | 3.137 |
| 3×3×2 | 10 | 448 | 23.37 | 4.518 | 3.210 | 2.945 | 3.249 | 3.134 |

A run is complete up to its top band's lowest level, measured from the valence top. VASP rounds the number of bands up to suit its processors, so two meshes can have unlike numbers. The finer mesh is the one used from here on. As a check, the static limit was also summed directly from the dipoles at the mesh's points, as ε = 1 + (8π e²/V) Σ w r²/ΔE, where r² is the squared dipole as a mean over x, y and z, with e² = 14.400 eV Å, V = 881.98 Å³ and w each point's weight with its spins. That gives 3.130, against 3.134 from VASP. Up to 21 eV, where both runs are complete, this sum is 2.908 on the coarser mesh and 2.900 on the finer. The table shows how this sum and the oscillator strengths build up with the transitions' energy.

| Up to (eV) | ε₁(0) so far | Electrons' worth of strength |
| --- | --- | --- |
| 5 | 1.070 | 1.03 |
| 6 | 1.350 | 6.56 |
| 7 | 1.655 | 14.75 |
| 8 | 1.847 | 21.58 |
| 9 | 1.994 | 28.39 |
| 10 | 2.165 | 38.33 |
| 11 | 2.323 | 49.42 |
| 12 | 2.454 | 60.48 |
| 14 | 2.609 | 76.92 |
| 16 | 2.705 | 90.84 |
| 18 | 2.780 | 104.71 |
| 20 | 2.853 | 121.53 |
| 22 | 2.952 | 149.61 |
| 24 | 3.047 | 181.50 |
| 26 | 3.083 | 195.58 |
| 28 | 3.103 | 204.84 |
| 30 | 3.114 | 210.72 |
| all | 3.130 | 222.36 |

A complete set of bands would give about the cell's 380 electrons, so 158 are missing, all in transitions above 23.37 eV. One electron's strength at the energy ΔE adds (4π e² ħ²/mV)/ΔE² = 1.56 eV²/ΔE² to the static permittivity. So the permittivity here is too low, by at most 158 × 1.56/23.37² = 0.45, and by less as far as those transitions lie higher.

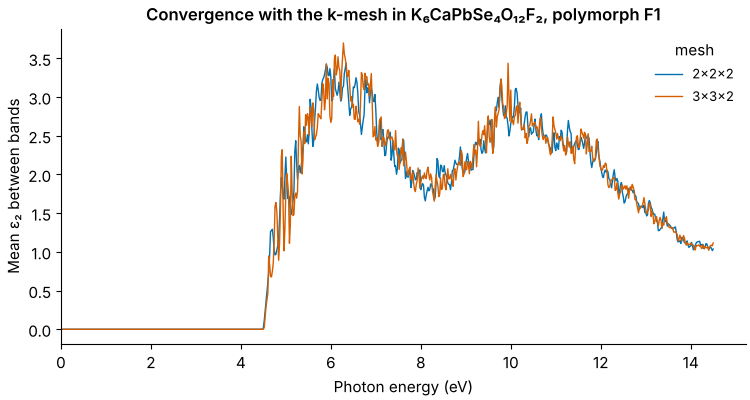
The mean ε₂ of transitions between bands on each k-mesh, as calculated, with no shift and no further smoothing.

#### The gap

The band edges were sought on the finer mesh and in a further run at the held density, at Γ and at the band edges' own points. These are VASP's levels in eV round the gap, where the edges and the least direct gap lie.

```
 k-point     2 :       0.5000    0.3333    0.0000
  band No.  band energies     occupation
    189       1.7691      2.00000
    190       1.8915      2.00000
    191       6.5343      0.00000
    192       6.7471      0.00000
 k-point     1 :       0.0000    0.3333    0.5000
  band No.  band energies     occupation
    189       1.7205      2.00000
    190       1.8162      2.00000
    191       6.3345      0.00000
    192       6.4968      0.00000
```

So r²SCAN+rVV10 has the valence top at (0.5, 0.333, 0) and the conduction bottom at (0, 0.333, 0.5), and its gap is 6.3345 − 1.8915 = 4.443 eV. The least direct gap is 4.518 eV, at (0, 0.333, 0.5).

A semilocal functional tends to make gaps too narrow, so the levels were calculated again in the hybrid HSE06. A gap needs fewer k-points than a spectrum does. It was run at 500 eV on a 2×2×1 mesh, with the band edges' own points added at no weight where the mesh lacks them. r²SCAN was run first with the same settings and no rVV10, to give the starting orbitals and a gap to compare with.

```
 k-point     4 :       0.5000    0.5000    0.0000
  band No.  band energies     occupation
    189       1.7865      2.00000
    190       1.9185      2.00000
    191       6.5844      0.00000
    192       6.7769      0.00000
 k-point     3 :       0.0000    0.5000    0.0000
  band No.  band energies     occupation
    189       1.7243      2.00000
    190       1.8243      2.00000
    191       6.3713      0.00000
    192       6.5421      0.00000
```

Its gap is 6.3713 − 1.9185 = 4.453 eV, and its least direct gap among these few points 4.547 eV. The hybrid then took these settings and cycles.

```
ENCUT = 500
NBANDS = 216
GGA = PE
LHFCALC = True
HFSCREEN = 0.20787
PRECFOCK = Fast
```

```
       N       E                     dE             d eps       ncg     rms          rms(c)
DAV:   1    -0.373166497433E+03   -0.37317E+03   -0.90940E+00  3720   0.184E+01    0.377E+00
DAV:   2    -0.373198147857E+03   -0.31650E-01   -0.72095E-01  4536   0.479E+00    0.334E+00
DAV:   3    -0.373153550904E+03    0.44597E-01   -0.10559E-01  4440   0.221E+00    0.252E+00
DAV:   4    -0.373133714142E+03    0.19837E-01   -0.31454E-02  3120   0.125E+00    0.187E+00
DAV:   5    -0.373126256986E+03    0.74572E-02   -0.13544E-02  2992   0.733E-01    0.138E+00
DAV:   6    -0.373123450414E+03    0.28066E-02   -0.46991E-03  2440   0.434E-01    0.101E+00
DAV:   7    -0.373122277861E+03    0.11726E-02   -0.19197E-03  1920   0.300E-01    0.748E-01
DAV:   8    -0.373121788452E+03    0.48941E-03   -0.12705E-03  1768   0.230E-01
   1 F= -.37312179E+03 E0= -.37312179E+03  d E =-.198944-118
```

These are its levels at every point that was run.

```
 k-point     1 :       0.0000    0.0000    0.0000
  band No.  band energies     occupation
    189       1.1236      2.00000
    190       1.1665      2.00000
    191       6.7406      0.00000
    192       6.7704      0.00000
 k-point     2 :       0.5000    0.0000    0.0000
  band No.  band energies     occupation
    189       1.2475      2.00000
    190       1.3126      2.00000
    191       6.8499      0.00000
    192       7.1254      0.00000
 k-point     3 :       0.0000    0.5000    0.0000
  band No.  band energies     occupation
    189       1.1223      2.00000
    190       1.2310      2.00000
    191       6.6552      0.00000
    192       6.8263      0.00000
 k-point     4 :       0.5000    0.5000    0.0000
  band No.  band energies     occupation
    189       1.2252      2.00000
    190       1.3739      2.00000
    191       6.8630      0.00000
    192       7.0627      0.00000
 k-point     5 :       0.5000    0.3333    0.0000
  band No.  band energies     occupation
    189       1.2255      2.00000
    190       1.3625      2.00000
    191       6.8586      0.00000
    192       7.0763      0.00000
 k-point     6 :       0.0000    0.3333    0.5000
  band No.  band energies     occupation
    189       1.1322      2.00000
    190       1.2469      2.00000
    191       6.6653      0.00000
    192       6.8276      0.00000
```

The valence top lies at (0.5, 0.5, 0) and the conduction bottom at (0, 0.5, 0), so the gap is 6.6552 − 1.3739 = 5.281 eV. Among these points the least direct gap is 5.418 eV, at (0, 0.333, 0.5). At the same settings the hybrid thus changes the gap by +0.829 eV. Those settings, with no rVV10, a lower cutoff and fewer points, take the gap from r²SCAN+rVV10's 4.443 to 4.453 eV, which no error bar here covers. Against the gap of the spectrum's own bands, HSE06's lies 5.2813 − 4.4430 = 0.8383 eV higher. Moving all their empty levels up by that puts their least direct gap at 4.518 + 0.838 = 5.36 eV.

For an error bar both were run again on a 2×1×1 mesh. First r²SCAN, then HSE06:

```
 k-point     3 :       0.5000    0.3333    0.0000
  band No.  band energies     occupation
    189       1.7847      2.00000
    190       1.9060      2.00000
    191       6.5789      0.00000
    192       6.7944      0.00000
 k-point     4 :       0.0000    0.3333    0.5000
  band No.  band energies     occupation
    189       1.7363      2.00000
    190       1.8310      2.00000
    191       6.3828      0.00000
    192       6.5404      0.00000
```

```
 k-point     3 :       0.5000    0.3333    0.0000
  band No.  band energies     occupation
    189       1.2298      2.00000
    190       1.3674      2.00000
    191       6.8547      0.00000
    192       7.0726      0.00000
 k-point     4 :       0.0000    0.3333    0.5000
  band No.  band energies     occupation
    189       1.1370      2.00000
    190       1.2517      2.00000
    191       6.6616      0.00000
    192       6.8244      0.00000
```

Here the gaps are 6.3828 − 1.9060 = 4.477 eV and 6.6616 − 1.3674 = 5.294 eV, so the hybrid's change is +0.817 eV. HSE06's gaps on the two meshes differ by |5.2813 − 5.2942| = 0.0129 eV.

Heavy atoms' orbitals make up part of the band edges, so r²SCAN was also run with spinors and spin–orbit coupling, self-consistently on a 2×2×1 mesh with the band edges' own points added. Without the coupling it gave edges that are already printed above. These are the edges with it, where each level holds one electron.

```
 k-point     4 :       0.5000    0.5000    0.0000
  band No.  band energies     occupation
    377       1.7915      1.00000
    378       1.7915      1.00000
    379       1.9259      1.00000
    380       1.9259      1.00000
    381       6.2250      0.00000
    382       6.2250      0.00000
    383       6.3457      0.00000
    384       6.3457      0.00000
 k-point     6 :       0.0000    0.3333    0.5000
  band No.  band energies     occupation
    377       1.7243      1.00000
    378       1.7246      1.00000
    379       1.8405      1.00000
    380       1.8405      1.00000
    381       6.1670      0.00000
    382       6.1706      0.00000
    383       6.2987      0.00000
    384       6.3014      0.00000
```

The gap goes from 6.3713 − 1.9185 = 4.453 eV to 6.1670 − 1.9259 = 4.241 eV, a change of -0.212 eV. Added to HSE06's gap, that gives 5.07 eV. The spectrum below leaves the coupling out.

#### Which transitions are allowed

A transition's oscillator strength along an axis is f = ΔE |r|² / (ħ²/2m), with r the dipole between its two states, read from VASP's file WAVEDER. It is added up over degenerate levels, for one spin. ħ²/2m is 3.810 eV Å². Here and below, physical constants are CODATA's. V1 is the highest filled band and C1 the lowest empty one. Here a transition counts as allowed if f reaches 0.05 along some axis, as forbidden if it stays under 0.001, and as weak in between. These are the lowest at the points of the further run, among those from at most the 11 highest filled bands to at most the 7 lowest empty ones, with r²SCAN+rVV10's own energies.

At (0, 0.333, 0.5):

| ΔE (eV) | From | To | r² along x, y, z (Å²) | f along x | f along y | f along z | Kind |
| --- | --- | --- | --- | --- | --- | --- | --- |
| 4.518 | V1 (O p 70% and Se p 10%) | C1 (O p 36%, Se p 20% and Pb p 14%) | 0.0002, 0.2006, 0.0163 | 0.0002 | 0.2379 | 0.0194 | allowed |
| 4.614 | V2 (O p 72% and Se p 16%) | C1 (O p 36%, Se p 20% and Pb p 14%) | 0.0580, 0.0063, 0.0813 | 0.0703 | 0.0077 | 0.0985 | allowed |
| 4.681 | V1 (O p 70% and Se p 10%) | C2 (O p 32%, Se p 22% and Pb p 19%) | 0.0031, 0.0011, 0.0114 | 0.0037 | 0.0013 | 0.0140 | weak |
| 4.690 | V3 (O p 78% and Se p 11%) | C1 (O p 36%, Se p 20% and Pb p 14%) | 0.0008, 0.0009, 0.0176 | 0.0009 | 0.0011 | 0.0217 | weak |
| 4.716 | V4 (O p 71% and Se p 14%) | C1 (O p 36%, Se p 20% and Pb p 14%) | 0.0001, 0.0020, 0.0014 | 0.0001 | 0.0025 | 0.0018 | weak |
| 4.776 | V2 (O p 72% and Se p 16%) | C2 (O p 32%, Se p 22% and Pb p 19%) | 0.0012, 0.0012, 0.0003 | 0.0014 | 0.0015 | 0.0004 | weak |
| 4.788 | V5 (O p 78% and Se p 10%) | C1 (O p 36%, Se p 20% and Pb p 14%) | 0.0046, 0.0002, 0.0036 | 0.0058 | 0.0002 | 0.0046 | weak |
| 4.816 | V6 (O p 78% and Se p 10%) | C1 (O p 36%, Se p 20% and Pb p 14%) | 0.0658, 0.0001, 0.0006 | 0.0832 | 0.0001 | 0.0008 | allowed |
| 4.852 | V3 (O p 78% and Se p 11%) | C2 (O p 32%, Se p 22% and Pb p 19%) | 0.0424, 0.0008, 0.0006 | 0.0540 | 0.0011 | 0.0008 | allowed |
| 4.878 | V4 (O p 71% and Se p 14%) | C2 (O p 32%, Se p 22% and Pb p 19%) | 0.0122, 0.1099, 0.1243 | 0.0157 | 0.1407 | 0.1591 | allowed |
| 4.882 | V1 (O p 70% and Se p 10%) | C3 (O p 26%, Pb p 26% and Se p 20%) | 0.0917, 0.1497, 0.1863 | 0.1175 | 0.1918 | 0.2387 | allowed |
| 4.905 | V7 (O p 79% and Pb s 10%) | C1 (O p 36%, Se p 20% and Pb p 14%) | 0.0013, 0.0024, 0.0001 | 0.0017 | 0.0031 | 0.0002 | weak |

At (0.5, 0.333, 0):

| ΔE (eV) | From | To | r² along x, y, z (Å²) | f along x | f along y | f along z | Kind |
| --- | --- | --- | --- | --- | --- | --- | --- |
| 4.643 | V1 (O p 66% and Pb s 17%) | C1 (O p 26%, Pb p 24% and Se p 16%) | 0.2394, 0.2733, 0.1282 | 0.2917 | 0.3331 | 0.1562 | allowed |
| 4.765 | V2 (O p 68% and Pb s 18%) | C1 (O p 26%, Pb p 24% and Se p 16%) | 0.0025, 0.0078, 0.0106 | 0.0032 | 0.0098 | 0.0132 | weak |
| 4.832 | V3 (O p 75% and Se p 14%) | C1 (O p 26%, Pb p 24% and Se p 16%) | 0.0008, 0.0064, 0.0022 | 0.0009 | 0.0082 | 0.0027 | weak |
| 4.856 | V1 (O p 66% and Pb s 17%) | C2 (O p 27%, Se p 21% and Pb p 21%) | 0.0308, 0.0009, 0.0020 | 0.0393 | 0.0012 | 0.0026 | weak |
| 4.867 | V1 (O p 66% and Pb s 17%) | C3 (O p 29%, Se p 23% and Pb p 17%) | 0.0345, 0.0026, 0.0049 | 0.0440 | 0.0033 | 0.0063 | weak |
| 4.917 | V4 (O p 76% and Se p 12%) | C1 (O p 26%, Pb p 24% and Se p 16%) | 0.0150, 0.0052, 0.0145 | 0.0194 | 0.0067 | 0.0187 | weak |
| 4.977 | V1 (O p 66% and Pb s 17%) | C4 (O p 37%, Se p 22% and Se d 11%) | 0.0328, 0.0010, 0.0015 | 0.0429 | 0.0013 | 0.0019 | weak |
| 4.978 | V2 (O p 68% and Pb s 18%) | C2 (O p 27%, Se p 21% and Pb p 21%) | 0.2659, 0.0696, 0.0003 | 0.3474 | 0.0910 | 0.0003 | allowed |
| 4.982 | V5 (O p 78%) | C1 (O p 26%, Pb p 24% and Se p 16%) | 0.0023, 0.0002, 0.0139 | 0.0029 | 0.0003 | 0.0181 | weak |
| 4.989 | V2 (O p 68% and Pb s 18%) | C3 (O p 29%, Se p 23% and Pb p 17%) | 0.3104, 0.0315, 0.0003 | 0.4064 | 0.0412 | 0.0004 | allowed |
| 4.993 | V6 (O p 74% and Se p 12%) | C1 (O p 26%, Pb p 24% and Se p 16%) | 0.0115, 0.0011, 0.0040 | 0.0151 | 0.0015 | 0.0053 | weak |
| 5.017 | V1 (O p 66% and Pb s 17%) | C5 (O p 35%, Se p 21% and Pb p 14%) | 0.0500, 0.0026, 0.0302 | 0.0659 | 0.0035 | 0.0398 | allowed |

At Γ:

| ΔE (eV) | From | To | r² along x, y, z (Å²) | f along x | f along y | f along z | Kind |
| --- | --- | --- | --- | --- | --- | --- | --- |
| 4.676 | V1 (O p 69% and Se p 12%) | C1 (O p 32%, Se p 20% and Pb p 20%) | 0.0008, 0.0009, 0.0049 | 0.0010 | 0.0011 | 0.0060 | weak |
| 4.706 | V1 (O p 69% and Se p 12%) | C2 (O p 37%, Se p 19% and Pb p 16%) | 0.0146, 0.1008, 0.0464 | 0.0180 | 0.1245 | 0.0573 | allowed |
| 4.708 | V2 (O p 74% and Se p 15%) | C1 (O p 32%, Se p 20% and Pb p 20%) | 0.1284, 0.0013, 0.0524 | 0.1587 | 0.0016 | 0.0647 | allowed |
| 4.711 | V3 (O p 71% and Se p 14%) | C1 (O p 32%, Se p 20% and Pb p 20%) | 0.0118, 0.1823, 0.1663 | 0.0146 | 0.2255 | 0.2057 | allowed |
| 4.738 | V2 (O p 74% and Se p 15%) | C2 (O p 37%, Se p 19% and Pb p 16%) | 0.0047, 0.0000, 0.0013 | 0.0059 | 0.0001 | 0.0016 | weak |
| 4.741 | V3 (O p 71% and Se p 14%) | C2 (O p 37%, Se p 19% and Pb p 16%) | 0.0036, 0.0003, 0.0028 | 0.0044 | 0.0004 | 0.0034 | weak |
| 4.846 | V4 (O p 79% and Se p 11%) | C1 (O p 32%, Se p 20% and Pb p 20%) | 0.0034, 0.0183, 0.0464 | 0.0043 | 0.0233 | 0.0590 | allowed |
| 4.872 | V5 (O p 74% and Se p 11%) | C1 (O p 32%, Se p 20% and Pb p 20%) | 0.0056, 0.0028, 0.0008 | 0.0072 | 0.0036 | 0.0010 | weak |
| 4.875 | V4 (O p 79% and Se p 11%) | C2 (O p 37%, Se p 19% and Pb p 16%) | 0.0018, 0.0001, 0.0000 | 0.0023 | 0.0001 | 0.0000 | weak |
| 4.898 | V6 (O p 76% and Pb s 13%) | C1 (O p 32%, Se p 20% and Pb p 20%) | 0.0030, 0.0301, 0.0160 | 0.0038 | 0.0387 | 0.0206 | weak |
| 4.901 | V5 (O p 74% and Se p 11%) | C2 (O p 37%, Se p 19% and Pb p 16%) | 0.0606, 0.0036, 0.0069 | 0.0779 | 0.0047 | 0.0089 | allowed |
| 4.915 | V7 (O p 78% and Se p 11%) | C1 (O p 32%, Se p 20% and Pb p 20%) | 0.0006, 0.0005, 0.0006 | 0.0007 | 0.0007 | 0.0007 | forbidden |

The lowest transition, at (0, 0.333, 0.5), goes from O p 70% and Se p 10% to O p 36%, Se p 20% and Pb p 14%. It is allowed, with f = 0.238 along y.

#### The spectrum

These are rows of VASP's imaginary part, every 0.1 eV and then every 0.5, on the 3×3×2 mesh, from just under the gap, before any shift.

```
  frequency dependent IMAGINARY DIELECTRIC FUNCTION (independent particle, no local field effects) density-density
     E(ev)      X         Y         Z        XY        YZ        ZX
    4.300000    0.000000    0.000000    0.000000    0.000000    0.000000    0.000000
    4.400000    0.000000    0.000000    0.000000    0.000000    0.000000    0.000000
    4.500000    0.000000    0.000000    0.000000    0.000000    0.000000    0.000000
    4.600000    0.110936    1.100182    0.185794   -0.070884    0.436440   -0.045334
    4.700000    0.945452    0.662185    0.588886   -0.426013    0.451021   -0.059974
    4.800000    2.946249    1.592499    0.984285   -1.792659    0.966394   -0.745723
    4.900000    2.091382    2.107414    2.617876   -1.265022    2.010515   -0.970232
    5.000000    1.330242    1.235961    2.780979    0.214912    1.023193   -0.012845
    5.100000    1.753020    0.644093    1.766889   -0.077204   -0.073091   -0.295949
    5.200000    1.993082    1.343061    1.749760    0.567627   -0.274040    0.165000
    5.300000    3.194533    1.880413    4.460223   -0.829902   -0.470894   -0.258773
    5.400000    3.011950    1.559908    3.480147    0.531704   -0.484658    0.420761
    5.500000    2.907616    1.925923    3.315618    0.676737   -0.944579    0.169714
    5.600000    3.047511    2.185236    3.355149    0.941945   -0.858949   -0.078026
    5.700000    3.426292    1.721617    2.702226    0.669674   -0.633851   -0.290620
    5.800000    3.458125    2.412088    3.222502    0.540767   -0.422706   -0.478679
    5.900000    4.156582    3.203195    3.620639    1.642628   -0.507551   -0.511310
    6.000000    2.820626    2.322587    2.772703    0.571925   -0.144825   -0.443707
    6.100000    3.894414    3.142980    3.685231    0.120923    0.065277    0.027927
    6.200000    3.200707    3.003117    4.279166    0.384823   -0.567656   -0.585345
    6.300000    3.668835    3.150504    4.000538    0.613036   -0.304722    0.204953
    6.400000    3.700472    2.793072    3.504415    0.709698   -0.188658    0.890782
    6.500000    3.012836    2.428743    3.174282    0.770295   -0.371662    0.224064
    6.600000    2.381548    2.410600    3.309234    0.340916   -0.607570    0.171796
    6.700000    3.529953    2.448647    3.927299    0.561547   -0.277978   -0.343230
    6.800000    3.523998    2.659154    3.845324    0.240973   -0.271187   -0.111005
    6.900000    4.355820    2.275820    3.853638    0.340613   -0.403074   -0.025534
    7.000000    2.640169    1.838013    2.760383    0.164660   -0.166524    0.295787
    7.100000    2.898512    1.675316    3.443749    0.435320   -0.483602    0.320547
    7.200000    3.077327    1.618655    2.602489    0.476471   -0.340899    0.327661
    7.300000    2.865254    1.556481    3.038879    0.487064   -0.283181   -0.258995
    7.400000    2.754449    1.494991    2.721265    0.376275   -0.129251   -0.089319
    7.500000    2.469310    1.513578    2.781829    0.651522   -0.213512    0.003635
    7.600000    3.222330    1.892429    2.930509    0.776160   -0.142481   -0.077358
    7.700000    2.201775    1.361439    2.408923    0.340281   -0.376843    0.007268
    7.800000    1.863916    1.480979    2.296538    0.306546   -0.314615    0.081362
    7.900000    1.922944    1.736474    2.023200    0.469995   -0.274562    0.225082
    8.000000    1.982624    1.638923    2.076796    0.315605   -0.295822    0.270363
    8.100000    1.804871    1.661255    2.411314    0.153191   -0.333418    0.285623
    8.200000    2.041136    1.642908    1.996490    0.219046   -0.429148    0.466812
    8.300000    1.699881    1.534748    1.605741    0.408287   -0.146985    0.243329
    8.400000    1.855581    1.540578    1.630880    0.516060   -0.037848    0.402845
    8.500000    2.478568    1.602908    1.980460    0.461923   -0.156802    0.334549
    8.600000    2.954853    1.695618    1.766329    0.593827   -0.014748    0.294583
    8.700000    2.348718    1.597278    1.837288    0.451129   -0.303411   -0.062095
    8.800000    2.433967    1.655687    2.025507    0.364138   -0.144366    0.130167
    8.900000    3.034936    1.776471    2.446723    0.592961   -0.209787   -0.260926
    9.000000    2.614635    1.416282    2.026145    0.365325   -0.117547   -0.087151
    9.100000    2.169490    1.655051    2.656425    0.259820   -0.029332    0.116407
    9.200000    2.422010    1.739108    2.607993    0.214841    0.118106   -0.027144
    9.300000    2.391286    1.707360    2.761881    0.281592   -0.076117    0.426827
    9.400000    2.828092    2.096808    2.623824    0.387457   -0.079590    0.612902
    9.500000    3.165412    2.546327    2.787460    0.103458   -0.207554    0.847376
    9.600000    2.224270    2.088876    2.120831    0.154313    0.067767    0.143364
    9.700000    2.795453    2.978305    2.500559   -0.275136   -0.139863   -0.102070
    9.800000    3.026326    3.490768    3.013511   -0.375140   -0.211709   -0.037144
    9.900000    2.330563    3.876109    2.230439   -0.734215   -0.524749    0.226481
   10.000000    2.533433    4.303123    3.027685   -0.113040   -0.406891    0.057818
   10.100000    2.360499    3.422082    2.469479   -0.187509   -0.279942    0.100924
   10.200000    2.730686    3.469551    2.458153   -0.476778   -0.066555   -0.118166
   10.300000    2.508859    3.146649    2.357553   -0.184332   -0.041482   -0.078017
   10.400000    2.447145    2.962973    2.513235   -0.212330    0.325450   -0.167380
   10.500000    2.360879    2.933059    2.575264   -0.291954    0.473256   -0.064153
   10.600000    2.305900    2.820116    2.530348   -0.133966    0.261513   -0.270311
   10.700000    2.162243    2.923176    2.420609   -0.368157    0.286323   -0.185726
   10.800000    2.259459    2.857567    2.389560   -0.199368    0.190895    0.026981
   10.900000    1.935844    2.752862    2.030371   -0.006717    0.101005    0.038775
   11.000000    2.321826    3.046475    2.277191   -0.277264   -0.071404    0.322709
   11.100000    2.409363    2.705149    2.286024   -0.393824   -0.143372    0.112638
   11.200000    2.252947    2.939485    2.057119   -0.373671    0.022834   -0.171948
   11.300000    2.270713    2.737254    2.163310   -0.206768    0.133068   -0.065904
   11.400000    1.938870    2.710392    2.050728   -0.180170    0.233399   -0.029873
   11.500000    2.224866    2.911193    2.090770   -0.223338    0.316126    0.104339
   11.600000    2.550164    3.034673    2.089968   -0.291208    0.178248   -0.192606
   11.700000    2.294644    2.787515    2.115679   -0.199834    0.062841   -0.018311
   11.800000    2.213327    2.947568    2.129142   -0.518309    0.122137    0.010749
   11.900000    2.423789    2.451071    2.410185   -0.248757    0.110581    0.054317
   12.000000    2.114885    2.068533    1.977106    0.128586    0.161280    0.119954
   12.100000    2.273911    2.166478    2.070504   -0.057845    0.025135   -0.000797
   12.200000    1.924880    1.761815    1.871090   -0.030481    0.097733    0.015330
   12.300000    1.963057    1.916732    2.123465    0.087831    0.110324    0.145256
   12.400000    1.827241    1.499393    1.683829    0.166465    0.030422   -0.055902
   12.500000    1.830546    1.648605    1.973227    0.139168   -0.014789   -0.025201
   12.600000    2.056026    1.550981    1.850771    0.178871    0.087384   -0.004453
   12.700000    2.028271    1.811013    1.877035    0.350036   -0.014657    0.098366
   12.800000    1.692955    1.425763    1.753703    0.195525   -0.084309   -0.051805
   12.900000    1.781856    1.384253    1.597453    0.073179   -0.131328   -0.122570
   13.000000    1.598645    1.350560    1.679545    0.107964   -0.071632    0.009260
   13.100000    1.749985    1.374400    1.902199   -0.004564   -0.138928   -0.245794
   13.200000    1.491238    1.233938    1.449972    0.063970   -0.048243    0.036326
   13.300000    1.498305    1.190336    1.544789    0.058019   -0.067995    0.042643
   13.400000    1.403298    1.222631    1.469842    0.006638    0.007273   -0.046046
   13.500000    1.460372    1.111425    1.513199   -0.062741    0.068875   -0.262386
   13.600000    1.351270    1.242621    1.379337   -0.076599    0.042572   -0.211937
   13.700000    1.375222    1.156353    1.253703    0.043257    0.001359   -0.156970
   13.800000    1.196520    1.035279    1.140864    0.017839   -0.040629   -0.098069
   13.900000    1.143051    0.974618    1.111073   -0.032135    0.014716   -0.027654
   14.000000    1.122880    1.131130    1.089088   -0.084290   -0.034766   -0.000611
   14.100000    1.112259    0.927049    0.992652   -0.029897   -0.046645    0.039591
   14.200000    1.098538    1.088128    1.015656   -0.060987   -0.026436   -0.011914
   14.300000    0.992915    1.093068    0.954218   -0.072207    0.001022    0.021430
   14.400000    0.983986    1.055682    1.027323   -0.043337    0.007921    0.096616
   14.500000    1.045064    1.309192    1.021203   -0.032764   -0.077803   -0.006754
   15.000000    1.182374    1.192710    1.144167    0.052419   -0.053527    0.059551
   15.500000    1.276736    1.170631    1.403217    0.069187   -0.041750   -0.054025
   16.000000    1.169682    0.911612    1.177421    0.055443   -0.016459   -0.118003
   16.500000    1.110031    0.922087    1.105374    0.041833   -0.072389   -0.042809
   17.000000    1.016729    0.864393    1.022072   -0.024649   -0.022553   -0.082176
   17.500000    1.130398    0.972875    1.085272    0.002226   -0.004766   -0.050938
   18.000000    1.021209    0.973937    0.973023   -0.011547    0.003820   -0.012785
   18.500000    0.900732    0.952293    0.968799   -0.049284    0.014464    0.006167
   19.000000    1.056669    0.983657    1.054197   -0.003914    0.051489   -0.011989
   19.500000    1.149293    1.194186    1.165063   -0.043752    0.116889    0.124561
   20.000000    1.387820    1.580619    1.353960    0.037801    0.101425    0.192583
   20.500000    1.455825    1.583782    1.440523    0.070184   -0.156918    0.185561
   21.000000    1.760328    1.812561    1.750712   -0.003854   -0.085296   -0.068793
   21.500000    1.621284    1.676887    1.730720   -0.123865    0.046695    0.002033
   22.000000    2.026289    1.964501    1.957273   -0.123893    0.059874   -0.261469
   22.500000    2.157757    1.750701    2.147680   -0.021516    0.183128   -0.222421
   23.000000    2.346321    1.703450    1.914393   -0.101466    0.131470    0.046668
```

Every transition under 30 eV was moved up by the 0.838 eV that brings the gap to HSE06's, with its dipole kept, and ε₁ was found again. That takes the mean static permittivity from 3.13 to 2.95, with principal values from 2.74 to 3.08.

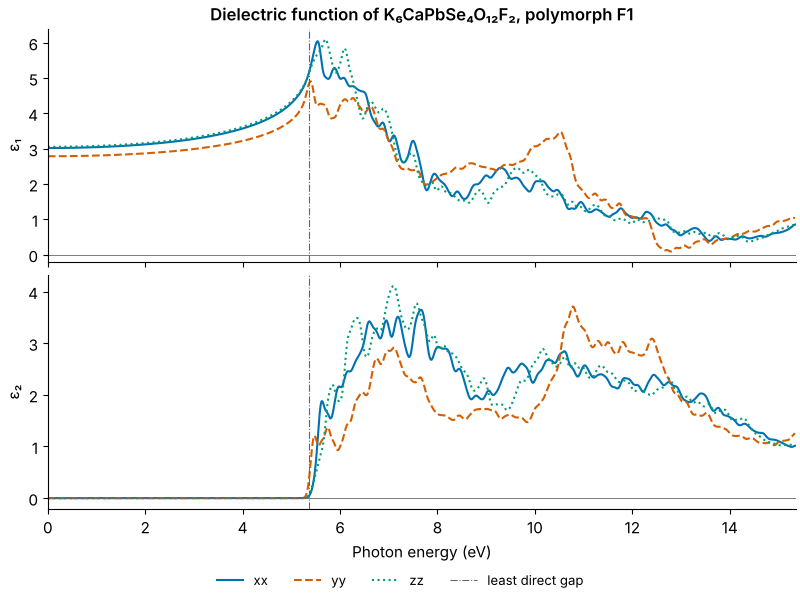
The real (top) and imaginary (bottom) diagonal parts of the dielectric tensor from independent transitions in r²SCAN+rVV10, moved up by 0.84 eV to HSE06's gap, smoothed by 0.05 eV.

The table gives the tensor that results, in the axes above, each value as a mean over 0.02 eV. The complex index is n + ik = √ε, the absorption coefficient is α = 4πk/λ, and the reflectance face on is |(√ε − 1)/(√ε + 1)|². In the table n, k and α are those of the mean of the tensor's diagonal, and R is the mean over its three principal polarisations.

| Energy (eV) | ε₁ xx | ε₁ yy | ε₁ zz | ε₁ xy | ε₁ xz | ε₁ yz | ε₂ xx | ε₂ yy | ε₂ zz | ε₂ xy | ε₂ xz | ε₂ yz | n | k | α (1/µm) | R (%) |
| --- | --- | --- | --- | --- | --- | --- | --- | --- | --- | --- | --- | --- | --- | --- | --- | --- |
| 0.0 | 3.02 | 2.79 | 3.05 | 0.10 | 0.00 | -0.06 | 0.00 | 0.00 | 0.00 | 0.00 | 0.00 | 0.00 | 1.719 | 0.000 | 0.00 | 7.0 |
| 0.5 | 3.03 | 2.79 | 3.06 | 0.10 | 0.00 | -0.06 | 0.00 | 0.00 | 0.00 | 0.00 | 0.00 | 0.00 | 1.720 | 0.000 | 0.00 | 7.0 |
| 1.0 | 3.04 | 2.81 | 3.08 | 0.10 | 0.00 | -0.06 | 0.00 | 0.00 | 0.00 | 0.00 | 0.00 | 0.00 | 1.725 | 0.000 | 0.00 | 7.1 |
| 1.5 | 3.08 | 2.83 | 3.11 | 0.10 | 0.00 | -0.06 | 0.00 | 0.00 | 0.00 | 0.00 | 0.00 | 0.00 | 1.734 | 0.000 | 0.00 | 7.2 |
| 2.0 | 3.12 | 2.87 | 3.16 | 0.10 | 0.00 | -0.06 | 0.00 | 0.00 | 0.00 | 0.00 | 0.00 | 0.00 | 1.747 | 0.000 | 0.00 | 7.4 |
| 2.5 | 3.19 | 2.92 | 3.23 | 0.11 | 0.00 | -0.06 | 0.00 | 0.00 | 0.00 | 0.00 | 0.00 | 0.00 | 1.764 | 0.000 | 0.00 | 7.6 |
| 3.0 | 3.28 | 2.99 | 3.32 | 0.11 | 0.00 | -0.06 | 0.00 | 0.00 | 0.00 | 0.00 | 0.00 | 0.00 | 1.788 | 0.000 | 0.00 | 8.0 |
| 3.5 | 3.40 | 3.09 | 3.44 | 0.12 | -0.01 | -0.06 | 0.00 | 0.00 | 0.00 | 0.00 | 0.00 | 0.00 | 1.819 | 0.000 | 0.00 | 8.4 |
| 4.0 | 3.57 | 3.22 | 3.62 | 0.12 | -0.01 | -0.06 | 0.00 | 0.00 | 0.00 | 0.00 | 0.00 | 0.00 | 1.863 | 0.000 | 0.00 | 9.1 |
| 4.4 | 3.77 | 3.38 | 3.82 | 0.13 | -0.02 | -0.06 | 0.00 | 0.00 | 0.00 | 0.00 | 0.00 | 0.00 | 1.912 | 0.000 | 0.00 | 9.8 |
| 4.5 | 3.83 | 3.43 | 3.88 | 0.13 | -0.02 | -0.05 | 0.00 | 0.00 | 0.00 | 0.00 | 0.00 | 0.00 | 1.927 | 0.000 | 0.00 | 10.0 |
| 4.6 | 3.90 | 3.48 | 3.95 | 0.13 | -0.03 | -0.05 | 0.00 | 0.00 | 0.00 | 0.00 | 0.00 | 0.00 | 1.944 | 0.000 | 0.00 | 10.3 |
| 4.7 | 3.98 | 3.54 | 4.03 | 0.13 | -0.03 | -0.04 | 0.00 | 0.00 | 0.00 | 0.00 | 0.00 | 0.00 | 1.962 | 0.000 | 0.00 | 10.5 |
| 4.8 | 4.06 | 3.62 | 4.12 | 0.12 | -0.04 | -0.03 | 0.00 | 0.00 | 0.00 | 0.00 | 0.00 | 0.00 | 1.983 | 0.000 | 0.00 | 10.8 |
| 4.9 | 4.17 | 3.70 | 4.22 | 0.12 | -0.04 | -0.02 | 0.00 | 0.00 | 0.00 | 0.00 | 0.00 | 0.00 | 2.007 | 0.000 | 0.00 | 11.2 |
| 5.0 | 4.29 | 3.80 | 4.34 | 0.11 | -0.05 | 0.00 | 0.00 | 0.00 | 0.00 | 0.00 | 0.00 | 0.00 | 2.035 | 0.000 | 0.00 | 11.6 |
| 5.1 | 4.43 | 3.93 | 4.48 | 0.09 | -0.07 | 0.03 | 0.00 | 0.00 | 0.00 | 0.00 | 0.00 | 0.00 | 2.069 | 0.000 | 0.00 | 12.1 |
| 5.2 | 4.62 | 4.12 | 4.66 | 0.07 | -0.09 | 0.08 | 0.00 | 0.00 | 0.00 | 0.00 | 0.00 | 0.00 | 2.113 | 0.000 | 0.00 | 12.8 |
| 5.3 | 4.88 | 4.43 | 4.90 | 0.01 | -0.12 | 0.19 | 0.00 | 0.00 | 0.00 | 0.00 | 0.00 | 0.00 | 2.176 | 0.000 | 0.00 | 13.7 |
| 5.4 | 5.32 | 5.15 | 5.31 | -0.15 | -0.20 | 0.50 | 0.07 | 0.73 | 0.11 | -0.01 | -0.02 | 0.27 | 2.294 | 0.066 | 3.60 | 15.5 |
| 5.5 | 5.97 | 3.84 | 5.54 | -0.23 | -0.24 | 0.01 | 0.51 | 1.14 | 0.41 | -0.32 | -0.05 | 0.56 | 2.267 | 0.151 | 8.44 | 15.3 |
| 5.6 | 5.88 | 4.52 | 5.86 | -0.22 | -0.45 | 0.23 | 2.62 | 1.23 | 0.94 | -1.37 | -0.76 | 0.90 | 2.353 | 0.339 | 19.23 | 17.6 |
| 5.7 | 5.29 | 4.57 | 6.51 | 0.53 | -0.12 | 0.22 | 1.41 | 0.95 | 1.05 | -0.66 | -0.41 | 0.83 | 2.349 | 0.242 | 13.99 | 16.8 |
| 5.8 | 4.86 | 3.66 | 5.61 | 1.36 | 0.58 | -1.24 | 1.14 | 0.70 | 1.27 | 0.07 | -0.14 | 0.66 | 2.184 | 0.238 | 13.97 | 14.3 |
| 5.9 | 5.11 | 3.56 | 4.57 | 0.75 | 0.17 | -1.71 | 2.10 | 1.24 | 1.77 | -0.04 | -0.33 | 0.60 | 2.138 | 0.398 | 23.80 | 15.3 |
| 6.0 | 4.61 | 4.34 | 5.13 | 1.08 | 0.35 | -1.27 | 1.67 | 1.00 | 1.74 | -0.35 | -0.09 | 0.04 | 2.192 | 0.335 | 20.39 | 15.0 |
| 6.1 | 5.24 | 4.74 | 6.24 | 0.47 | 0.08 | -1.19 | 2.27 | 1.13 | 2.12 | 0.22 | 0.53 | -0.40 | 2.358 | 0.390 | 24.09 | 17.2 |
| 6.2 | 4.66 | 4.21 | 5.07 | 1.27 | -0.01 | -0.77 | 2.07 | 1.23 | 2.76 | 0.01 | 0.35 | -0.29 | 2.203 | 0.459 | 28.82 | 15.7 |
| 6.3 | 4.88 | 4.47 | 4.49 | 1.06 | -0.43 | -0.89 | 2.46 | 1.86 | 3.62 | 0.39 | 0.19 | -0.84 | 2.228 | 0.594 | 37.94 | 17.0 |
| 6.4 | 4.65 | 4.25 | 3.86 | 0.97 | -0.25 | -0.36 | 2.62 | 1.92 | 3.79 | 0.99 | -0.41 | -1.12 | 2.160 | 0.642 | 41.67 | 16.7 |
| 6.5 | 4.75 | 3.87 | 3.90 | 0.41 | -0.24 | -0.01 | 2.86 | 2.03 | 2.57 | 0.80 | -0.24 | -0.55 | 2.125 | 0.585 | 38.57 | 15.8 |
| 6.6 | 3.96 | 4.15 | 4.48 | 0.11 | -0.12 | -0.18 | 3.64 | 1.91 | 2.66 | 0.87 | -0.49 | -0.56 | 2.145 | 0.638 | 42.67 | 16.9 |
| 6.7 | 3.89 | 4.02 | 4.01 | 0.62 | 0.12 | -0.10 | 3.02 | 2.46 | 3.06 | 0.75 | -0.35 | -0.58 | 2.105 | 0.676 | 45.92 | 16.5 |
| 6.8 | 3.45 | 3.33 | 3.69 | -0.20 | 0.43 | 0.38 | 3.32 | 2.65 | 3.45 | 0.90 | -0.44 | -0.41 | 2.022 | 0.776 | 53.50 | 17.3 |
| 6.9 | 3.92 | 3.65 | 4.31 | -0.12 | 0.48 | 0.12 | 3.14 | 2.55 | 3.47 | 0.38 | 0.18 | -0.20 | 2.116 | 0.721 | 50.40 | 17.3 |
| 7.0 | 3.02 | 3.17 | 4.00 | 0.28 | 0.24 | -0.30 | 3.59 | 2.89 | 4.05 | 0.63 | -0.17 | -0.43 | 2.035 | 0.862 | 61.18 | 18.0 |
| 7.1 | 3.74 | 3.10 | 3.32 | 0.29 | 0.72 | 0.09 | 3.13 | 3.04 | 4.39 | 0.50 | -0.19 | -0.47 | 2.033 | 0.865 | 62.27 | 18.4 |
| 7.2 | 3.03 | 2.61 | 2.43 | 0.08 | 0.71 | 0.01 | 3.47 | 2.64 | 3.70 | 0.64 | 0.56 | -0.26 | 1.861 | 0.878 | 64.10 | 16.8 |
| 7.3 | 2.64 | 2.39 | 2.59 | 0.05 | -0.20 | -0.13 | 3.01 | 2.36 | 3.61 | 0.57 | 0.47 | -0.45 | 1.798 | 0.833 | 61.62 | 15.5 |
| 7.4 | 2.69 | 2.52 | 2.89 | -0.15 | -0.13 | -0.33 | 2.78 | 2.42 | 3.43 | 0.34 | 0.41 | -0.47 | 1.823 | 0.789 | 59.16 | 15.1 |
| 7.5 | 3.63 | 2.54 | 3.15 | 0.00 | -0.20 | 0.05 | 3.09 | 2.19 | 3.59 | 0.40 | -0.39 | -0.47 | 1.923 | 0.768 | 58.40 | 15.6 |
| 7.6 | 2.88 | 2.67 | 2.14 | -0.04 | 0.20 | 0.07 | 3.70 | 2.25 | 3.96 | 0.11 | 0.09 | -0.26 | 1.836 | 0.899 | 69.27 | 17.1 |
| 7.7 | 2.17 | 2.05 | 2.26 | -0.15 | 0.27 | 0.02 | 3.52 | 2.15 | 3.41 | 0.19 | -0.02 | -0.49 | 1.715 | 0.883 | 68.89 | 15.7 |
| 7.8 | 1.88 | 2.06 | 1.96 | 0.10 | 0.27 | 0.24 | 2.72 | 1.74 | 3.08 | 0.18 | 0.34 | -0.16 | 1.606 | 0.782 | 61.85 | 13.2 |
| 7.9 | 2.45 | 2.03 | 2.41 | 0.28 | 0.13 | -0.17 | 2.50 | 1.62 | 3.18 | 0.24 | 0.09 | -0.22 | 1.680 | 0.723 | 57.92 | 12.6 |
| 8.0 | 2.31 | 2.18 | 1.74 | 0.13 | 0.07 | 0.18 | 3.09 | 1.59 | 2.77 | 0.36 | 0.27 | -0.31 | 1.630 | 0.761 | 61.73 | 13.1 |
| 8.1 | 2.10 | 2.30 | 2.00 | 0.12 | -0.24 | 0.13 | 2.91 | 1.65 | 3.16 | 0.51 | -0.21 | -0.26 | 1.654 | 0.778 | 63.86 | 13.6 |
| 8.2 | 1.85 | 2.30 | 1.71 | -0.04 | 0.21 | 0.13 | 3.04 | 1.65 | 2.75 | 0.54 | -0.23 | -0.19 | 1.599 | 0.775 | 64.45 | 13.3 |
| 8.3 | 1.41 | 2.30 | 1.69 | -0.06 | 0.14 | 0.07 | 2.58 | 1.50 | 2.83 | 0.66 | 0.03 | -0.38 | 1.537 | 0.750 | 63.12 | 12.6 |
| 8.4 | 1.96 | 2.53 | 1.59 | -0.05 | 0.11 | 0.09 | 2.48 | 1.68 | 2.86 | 0.52 | -0.05 | -0.21 | 1.600 | 0.731 | 62.22 | 12.8 |
| 8.5 | 1.58 | 2.46 | 1.54 | -0.31 | 0.36 | 0.08 | 2.61 | 1.68 | 2.54 | 0.55 | -0.22 | -0.37 | 1.549 | 0.736 | 63.39 | 12.9 |
| 8.6 | 1.56 | 2.53 | 1.48 | -0.20 | 0.48 | 0.22 | 2.19 | 1.57 | 2.48 | 0.31 | 0.10 | -0.20 | 1.524 | 0.683 | 59.52 | 11.9 |
| 8.7 | 1.94 | 2.51 | 1.41 | -0.09 | 0.36 | 0.15 | 1.86 | 1.53 | 2.03 | 0.38 | 0.32 | -0.13 | 1.518 | 0.594 | 52.38 | 9.8 |
| 8.8 | 1.90 | 2.39 | 1.69 | -0.38 | 0.26 | 0.04 | 2.07 | 1.71 | 2.14 | 0.34 | 0.24 | -0.25 | 1.549 | 0.638 | 56.87 | 10.7 |
| 8.9 | 2.08 | 2.43 | 1.92 | -0.32 | 0.20 | 0.11 | 1.90 | 1.72 | 2.23 | 0.20 | 0.43 | -0.46 | 1.587 | 0.614 | 55.43 | 10.5 |
| 9.0 | 2.29 | 2.49 | 1.41 | 0.00 | 0.24 | 0.16 | 2.05 | 1.82 | 2.39 | 0.07 | 0.40 | -0.33 | 1.581 | 0.660 | 60.19 | 11.2 |
| 9.1 | 1.93 | 2.41 | 1.54 | 0.04 | -0.07 | 0.33 | 1.99 | 1.65 | 1.70 | 0.39 | 0.30 | -0.17 | 1.518 | 0.586 | 54.04 | 9.5 |
| 9.2 | 2.27 | 2.33 | 1.75 | -0.05 | 0.00 | 0.31 | 2.11 | 1.70 | 1.92 | 0.63 | 0.54 | -0.10 | 1.576 | 0.606 | 56.53 | 10.4 |
| 9.3 | 2.44 | 2.43 | 1.91 | -0.21 | -0.17 | 0.11 | 2.21 | 1.39 | 1.82 | 0.48 | 0.41 | -0.07 | 1.605 | 0.563 | 53.04 | 10.0 |
| 9.4 | 2.50 | 2.55 | 1.99 | -0.25 | -0.20 | 0.18 | 2.36 | 1.53 | 1.55 | 0.52 | 0.28 | 0.01 | 1.630 | 0.556 | 53.01 | 10.1 |
| 9.5 | 2.01 | 2.60 | 2.31 | -0.33 | -0.27 | 0.04 | 2.54 | 1.71 | 1.73 | 0.43 | -0.04 | -0.34 | 1.637 | 0.610 | 58.70 | 11.1 |
| 9.6 | 2.12 | 2.57 | 2.38 | -0.33 | -0.14 | 0.32 | 2.54 | 1.55 | 2.10 | 0.38 | 0.28 | -0.30 | 1.656 | 0.623 | 60.57 | 11.6 |
| 9.7 | 2.11 | 2.67 | 2.35 | -0.25 | -0.16 | 0.26 | 2.58 | 1.51 | 2.36 | 0.52 | 0.02 | -0.22 | 1.670 | 0.644 | 63.28 | 12.0 |
| 9.8 | 2.02 | 2.71 | 2.36 | -0.45 | -0.02 | 0.20 | 2.36 | 1.41 | 2.29 | 0.33 | -0.07 | -0.14 | 1.654 | 0.611 | 60.65 | 11.5 |
| 9.9 | 1.62 | 2.96 | 2.39 | -0.49 | 0.18 | 0.32 | 2.33 | 1.47 | 2.52 | 0.17 | -0.11 | -0.01 | 1.652 | 0.638 | 64.01 | 12.2 |
| 10.0 | 2.27 | 3.11 | 2.30 | -0.38 | 0.04 | 0.31 | 2.24 | 1.91 | 2.62 | 0.06 | -0.07 | 0.21 | 1.728 | 0.653 | 66.16 | 12.4 |
| 10.1 | 2.16 | 3.31 | 2.47 | -0.43 | 0.34 | 0.02 | 2.47 | 1.83 | 2.75 | 0.42 | 0.44 | 0.24 | 1.759 | 0.668 | 68.36 | 13.3 |
| 10.2 | 2.22 | 3.31 | 1.77 | -0.35 | 0.08 | 0.04 | 2.67 | 1.90 | 2.98 | 0.27 | 0.47 | -0.24 | 1.722 | 0.731 | 75.54 | 14.1 |
| 10.3 | 1.97 | 3.37 | 1.77 | -0.71 | -0.06 | 0.18 | 2.38 | 2.05 | 2.50 | 0.35 | 0.51 | -0.08 | 1.686 | 0.686 | 71.64 | 13.3 |
| 10.4 | 1.81 | 3.41 | 1.70 | -0.70 | -0.55 | 0.26 | 2.56 | 2.35 | 2.58 | 0.39 | 0.23 | 0.11 | 1.689 | 0.739 | 77.92 | 14.6 |
| 10.5 | 1.76 | 3.43 | 1.63 | -1.03 | -0.57 | -0.03 | 3.21 | 2.56 | 2.78 | -0.16 | 0.19 | -0.08 | 1.720 | 0.829 | 88.21 | 16.4 |
| 10.6 | 1.81 | 3.31 | 1.77 | -0.84 | -0.24 | -0.11 | 3.00 | 3.36 | 2.85 | -0.20 | -0.10 | -0.12 | 1.751 | 0.877 | 94.19 | 16.6 |
| 10.7 | 1.18 | 2.98 | 1.25 | -0.47 | -0.05 | 0.09 | 2.48 | 3.30 | 2.39 | -0.53 | 0.10 | -0.51 | 1.592 | 0.855 | 92.76 | 14.9 |
| 10.8 | 1.08 | 1.97 | 1.26 | -0.04 | -0.34 | 0.15 | 2.58 | 3.62 | 2.75 | -0.08 | 0.11 | -0.04 | 1.540 | 0.967 | 105.90 | 16.8 |
| 10.9 | 1.51 | 1.98 | 1.37 | -0.44 | -0.27 | 0.31 | 2.31 | 3.18 | 2.47 | 0.11 | 0.03 | -0.20 | 1.538 | 0.862 | 95.27 | 14.6 |
| 11.0 | 1.38 | 1.90 | 1.20 | -0.38 | -0.39 | 0.41 | 2.46 | 3.07 | 2.50 | -0.37 | -0.12 | -0.09 | 1.510 | 0.886 | 98.83 | 15.1 |
| 11.1 | 1.19 | 1.62 | 1.30 | -0.15 | -0.17 | 0.49 | 2.42 | 3.04 | 2.33 | -0.13 | -0.22 | -0.24 | 1.468 | 0.885 | 99.52 | 14.8 |
| 11.2 | 1.20 | 1.79 | 1.34 | -0.16 | -0.13 | 0.52 | 2.17 | 2.84 | 2.21 | -0.20 | -0.13 | 0.16 | 1.456 | 0.826 | 93.73 | 13.5 |
| 11.3 | 1.26 | 1.56 | 1.35 | -0.09 | -0.08 | 0.46 | 2.39 | 3.34 | 2.58 | -0.37 | -0.23 | 0.40 | 1.498 | 0.925 | 105.89 | 15.5 |
| 11.4 | 1.14 | 1.47 | 1.19 | -0.31 | -0.10 | 0.19 | 2.36 | 2.86 | 2.59 | -0.09 | -0.24 | 0.33 | 1.442 | 0.902 | 104.26 | 15.0 |
| 11.5 | 1.03 | 1.43 | 1.13 | -0.40 | 0.10 | 0.07 | 2.36 | 3.34 | 2.48 | -0.26 | -0.22 | 0.37 | 1.444 | 0.944 | 109.97 | 15.9 |
| 11.6 | 1.22 | 1.29 | 0.93 | -0.13 | 0.08 | 0.00 | 2.13 | 2.87 | 2.47 | -0.33 | 0.02 | 0.18 | 1.394 | 0.894 | 105.10 | 14.6 |
| 11.7 | 1.16 | 1.35 | 0.90 | -0.04 | 0.13 | -0.12 | 2.03 | 2.65 | 2.28 | -0.21 | -0.17 | 0.23 | 1.364 | 0.850 | 100.78 | 13.5 |
| 11.8 | 1.26 | 1.20 | 0.98 | -0.18 | 0.09 | -0.11 | 2.39 | 3.19 | 2.29 | -0.26 | 0.36 | 0.00 | 1.415 | 0.927 | 110.84 | 15.3 |
| 11.9 | 1.16 | 1.02 | 0.94 | -0.13 | -0.15 | 0.03 | 2.21 | 2.87 | 2.30 | -0.43 | -0.05 | -0.14 | 1.363 | 0.903 | 108.87 | 14.7 |
| 12.0 | 0.96 | 1.07 | 0.80 | 0.02 | -0.14 | 0.14 | 2.14 | 2.87 | 2.07 | -0.32 | -0.05 | 0.03 | 1.320 | 0.895 | 108.83 | 14.6 |
| 12.1 | 1.09 | 1.06 | 1.09 | 0.12 | -0.05 | 0.20 | 2.31 | 2.93 | 2.18 | -0.28 | -0.06 | -0.11 | 1.375 | 0.900 | 110.37 | 14.7 |
| 12.2 | 0.97 | 1.16 | 0.88 | 0.08 | -0.01 | 0.22 | 1.98 | 2.81 | 2.08 | -0.17 | -0.08 | 0.19 | 1.324 | 0.865 | 106.98 | 13.9 |
| 12.3 | 1.25 | 1.14 | 1.00 | -0.08 | 0.04 | 0.17 | 2.38 | 3.02 | 2.04 | -0.16 | -0.01 | 0.28 | 1.389 | 0.893 | 111.35 | 14.5 |
| 12.4 | 1.22 | 0.69 | 1.09 | -0.04 | -0.17 | -0.07 | 2.47 | 3.34 | 1.95 | -0.19 | -0.17 | 0.10 | 1.373 | 0.941 | 118.25 | 15.6 |
| 12.5 | 0.80 | 0.17 | 1.01 | 0.22 | 0.11 | -0.09 | 2.32 | 2.96 | 2.21 | -0.40 | 0.02 | 0.11 | 1.273 | 0.981 | 124.24 | 16.9 |
| 12.6 | 0.75 | 0.25 | 1.01 | -0.01 | 0.10 | 0.00 | 2.20 | 2.52 | 2.19 | -0.20 | 0.00 | 0.01 | 1.239 | 0.930 | 118.79 | 15.9 |
| 12.7 | 0.91 | 0.22 | 1.02 | 0.29 | 0.06 | 0.01 | 2.23 | 2.26 | 2.10 | -0.22 | -0.02 | 0.13 | 1.230 | 0.892 | 114.88 | 15.1 |
| 12.8 | 0.68 | 0.00 | 0.56 | 0.41 | -0.01 | -0.07 | 2.20 | 2.09 | 2.37 | 0.05 | 0.13 | 0.14 | 1.156 | 0.961 | 124.61 | 17.8 |
| 12.9 | 0.65 | 0.32 | 0.69 | 0.17 | -0.07 | -0.09 | 2.21 | 1.98 | 2.15 | -0.05 | -0.07 | 0.00 | 1.170 | 0.904 | 118.20 | 15.5 |
| 13.0 | 0.47 | 0.12 | 0.55 | 0.12 | 0.00 | -0.06 | 1.87 | 1.78 | 1.94 | 0.03 | 0.06 | 0.11 | 1.068 | 0.872 | 114.94 | 15.4 |
| 13.1 | 0.65 | 0.26 | 0.72 | 0.22 | 0.02 | -0.02 | 1.89 | 1.96 | 1.98 | 0.05 | 0.06 | 0.03 | 1.132 | 0.859 | 114.03 | 14.6 |
| 13.2 | 0.74 | 0.19 | 0.53 | 0.17 | -0.19 | -0.10 | 1.95 | 1.75 | 1.95 | 0.08 | 0.04 | 0.05 | 1.102 | 0.853 | 114.18 | 14.9 |
| 13.3 | 0.73 | 0.45 | 0.70 | 0.13 | -0.01 | -0.06 | 1.99 | 1.66 | 1.92 | 0.15 | -0.07 | 0.03 | 1.137 | 0.816 | 110.06 | 13.3 |
| 13.4 | 0.62 | 0.41 | 0.59 | 0.12 | -0.03 | -0.03 | 2.00 | 1.60 | 1.84 | 0.13 | 0.02 | -0.09 | 1.103 | 0.822 | 111.63 | 13.6 |
| 13.5 | 0.47 | 0.48 | 0.66 | 0.07 | -0.05 | -0.11 | 2.08 | 1.67 | 1.75 | 0.18 | 0.01 | 0.00 | 1.106 | 0.830 | 113.63 | 13.7 |
| 13.6 | 0.38 | 0.21 | 0.49 | -0.11 | -0.10 | -0.10 | 1.74 | 1.51 | 1.78 | 0.27 | 0.02 | 0.04 | 1.018 | 0.823 | 113.50 | 14.3 |
| 13.7 | 0.62 | 0.40 | 0.53 | -0.11 | -0.15 | -0.07 | 1.67 | 1.43 | 1.62 | 0.04 | -0.08 | -0.11 | 1.042 | 0.755 | 104.86 | 12.3 |
| 13.8 | 0.38 | 0.46 | 0.60 | -0.08 | -0.01 | -0.04 | 1.81 | 1.45 | 1.82 | 0.02 | -0.16 | -0.14 | 1.059 | 0.800 | 111.91 | 13.2 |
| 13.9 | 0.53 | 0.48 | 0.60 | -0.16 | -0.11 | -0.02 | 1.57 | 1.36 | 1.71 | 0.03 | -0.08 | -0.16 | 1.043 | 0.742 | 104.58 | 11.8 |
| 14.0 | 0.41 | 0.41 | 0.36 | -0.07 | 0.00 | 0.11 | 1.59 | 1.23 | 1.61 | 0.08 | 0.05 | -0.05 | 0.980 | 0.754 | 106.98 | 12.6 |
| 14.1 | 0.34 | 0.52 | 0.54 | -0.11 | -0.06 | 0.03 | 1.51 | 1.19 | 1.45 | 0.08 | 0.00 | 0.00 | 0.981 | 0.705 | 100.68 | 11.3 |
| 14.2 | 0.48 | 0.61 | 0.47 | -0.08 | -0.18 | 0.11 | 1.30 | 1.18 | 1.45 | -0.02 | 0.09 | -0.01 | 0.982 | 0.667 | 95.96 | 10.4 |
| 14.3 | 0.50 | 0.57 | 0.43 | -0.09 | -0.16 | 0.07 | 1.51 | 1.19 | 1.65 | -0.10 | -0.14 | 0.08 | 1.008 | 0.718 | 104.09 | 11.5 |
| 14.4 | 0.45 | 0.72 | 0.37 | -0.03 | -0.07 | -0.02 | 1.41 | 1.20 | 1.34 | -0.07 | -0.14 | 0.07 | 0.981 | 0.671 | 97.98 | 10.5 |
| 14.5 | 0.50 | 0.64 | 0.40 | 0.01 | 0.02 | 0.00 | 1.31 | 1.16 | 1.31 | -0.02 | -0.22 | 0.04 | 0.968 | 0.651 | 95.64 | 9.9 |
| 14.6 | 0.53 | 0.70 | 0.49 | -0.03 | 0.08 | -0.05 | 1.30 | 1.11 | 1.23 | -0.01 | -0.13 | 0.00 | 0.979 | 0.620 | 91.73 | 9.0 |
| 14.7 | 0.48 | 0.74 | 0.46 | -0.11 | 0.11 | 0.02 | 1.31 | 1.11 | 1.09 | 0.01 | -0.05 | 0.04 | 0.964 | 0.609 | 90.66 | 9.0 |
| 14.8 | 0.55 | 0.85 | 0.56 | -0.08 | 0.06 | -0.03 | 1.15 | 1.12 | 1.02 | -0.07 | -0.01 | 0.01 | 0.982 | 0.558 | 83.64 | 7.5 |
| 14.9 | 0.60 | 0.82 | 0.59 | -0.04 | 0.06 | 0.01 | 1.15 | 1.01 | 1.08 | -0.07 | -0.02 | 0.01 | 0.986 | 0.549 | 82.92 | 7.2 |
| 15.0 | 0.62 | 0.96 | 0.70 | 0.00 | 0.01 | 0.00 | 1.08 | 1.15 | 1.02 | -0.02 | 0.03 | 0.00 | 1.020 | 0.532 | 80.85 | 6.6 |
| 15.1 | 0.67 | 0.94 | 0.80 | -0.04 | 0.05 | 0.00 | 1.06 | 1.07 | 1.03 | -0.01 | 0.01 | 0.02 | 1.033 | 0.512 | 78.33 | 6.1 |
| 15.2 | 0.73 | 0.97 | 0.81 | 0.00 | 0.05 | -0.03 | 1.05 | 1.10 | 1.02 | -0.08 | 0.08 | 0.04 | 1.045 | 0.506 | 77.89 | 5.8 |
| 15.3 | 0.84 | 1.02 | 0.83 | 0.06 | -0.02 | -0.05 | 0.99 | 1.22 | 1.05 | -0.02 | 0.03 | -0.09 | 1.074 | 0.505 | 78.37 | 5.8 |
| 15.5 | 0.83 | 1.03 | 0.87 | 0.02 | -0.05 | -0.03 | 1.13 | 1.27 | 1.02 | -0.05 | 0.07 | -0.02 | 1.088 | 0.525 | 82.49 | 6.2 |
| 16.0 | 0.96 | 0.75 | 1.09 | 0.03 | -0.10 | 0.01 | 1.15 | 1.23 | 1.17 | 0.04 | 0.03 | -0.12 | 1.104 | 0.536 | 86.98 | 6.4 |
| 16.5 | 0.78 | 0.69 | 0.73 | -0.01 | -0.04 | 0.09 | 1.19 | 0.99 | 1.22 | 0.02 | -0.02 | -0.04 | 1.021 | 0.556 | 92.95 | 7.1 |
| 17.0 | 0.79 | 0.89 | 0.77 | 0.01 | -0.03 | 0.06 | 1.01 | 0.95 | 1.02 | 0.05 | -0.16 | -0.08 | 1.026 | 0.484 | 83.39 | 5.5 |
| 17.5 | 0.80 | 0.96 | 0.86 | -0.05 | 0.03 | 0.10 | 0.97 | 0.94 | 1.04 | 0.06 | -0.06 | -0.03 | 1.046 | 0.470 | 83.45 | 5.2 |
| 18.0 | 0.94 | 1.08 | 0.87 | -0.11 | 0.09 | 0.09 | 1.06 | 0.88 | 1.05 | 0.01 | -0.10 | -0.02 | 1.084 | 0.460 | 83.92 | 5.0 |
| 18.5 | 1.02 | 1.17 | 0.98 | -0.09 | 0.11 | 0.04 | 1.00 | 0.97 | 1.01 | 0.02 | -0.01 | 0.02 | 1.121 | 0.444 | 83.21 | 4.6 |
| 19.0 | 1.04 | 1.12 | 1.02 | -0.06 | 0.06 | 0.08 | 0.96 | 1.06 | 1.03 | -0.01 | -0.05 | 0.07 | 1.125 | 0.452 | 87.10 | 4.7 |
| 19.5 | 1.11 | 1.20 | 1.14 | -0.02 | 0.07 | 0.07 | 1.04 | 1.04 | 1.06 | -0.01 | 0.00 | 0.01 | 1.164 | 0.450 | 88.93 | 4.7 |
| 20.0 | 1.21 | 1.30 | 1.09 | -0.03 | 0.08 | 0.05 | 1.02 | 1.06 | 1.04 | 0.01 | 0.05 | 0.07 | 1.180 | 0.441 | 89.41 | 4.6 |
| 20.5 | 1.28 | 1.36 | 1.09 | -0.04 | 0.03 | 0.04 | 1.38 | 1.18 | 1.22 | -0.06 | 0.05 | 0.00 | 1.227 | 0.514 | 106.73 | 6.1 |
| 21.0 | 1.23 | 1.37 | 1.25 | 0.05 | -0.01 | -0.06 | 1.47 | 1.65 | 1.35 | 0.20 | 0.27 | 0.04 | 1.274 | 0.583 | 124.17 | 7.5 |
| 21.5 | 0.99 | 0.96 | 1.16 | -0.10 | -0.28 | -0.02 | 1.71 | 1.72 | 1.69 | 0.03 | 0.12 | 0.03 | 1.232 | 0.693 | 150.93 | 10.0 |
| 22.0 | 0.94 | 0.95 | 0.82 | -0.24 | -0.11 | 0.09 | 1.61 | 1.75 | 1.65 | 0.08 | -0.08 | 0.09 | 1.184 | 0.706 | 157.42 | 10.3 |
| 22.5 | 0.92 | 0.91 | 0.95 | -0.05 | -0.08 | 0.05 | 1.70 | 1.93 | 1.75 | -0.15 | -0.12 | -0.01 | 1.214 | 0.739 | 168.59 | 10.9 |
| 23.0 | 0.75 | 0.59 | 0.70 | -0.05 | -0.01 | 0.08 | 1.77 | 1.87 | 1.87 | -0.11 | -0.18 | 0.00 | 1.148 | 0.799 | 186.30 | 12.6 |
| 23.5 | 0.19 | 0.56 | 0.16 | 0.05 | 0.08 | 0.07 | 2.24 | 1.92 | 2.19 | -0.05 | -0.26 | 0.15 | 1.105 | 0.957 | 228.06 | 17.3 |
| 24.0 | -0.51 | -0.04 | -0.42 | 0.18 | -0.04 | -0.15 | 2.07 | 1.94 | 1.87 | -0.14 | 0.24 | -0.09 | 0.913 | 1.075 | 261.47 | 24.3 |

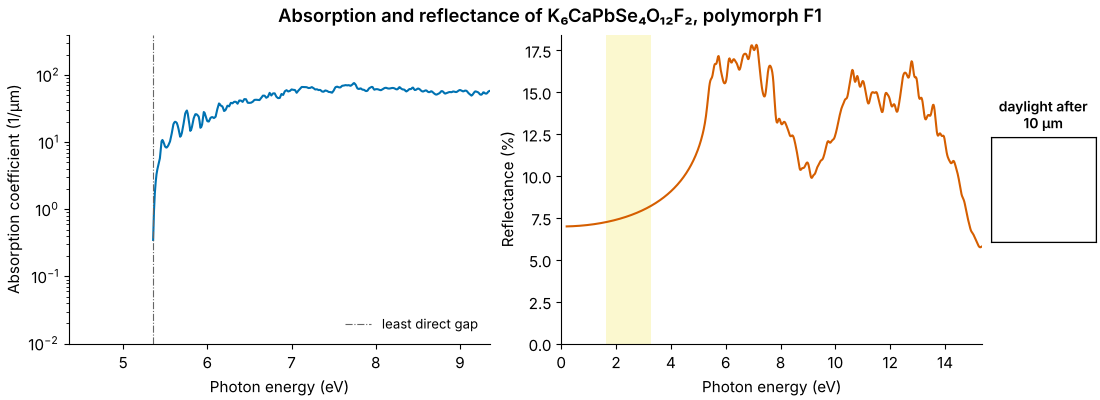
The absorption coefficient of the mean permittivity (left), and the reflectance face on as a mean over polarisations, smoothed by 0.05 eV (middle), moved up by 0.84 eV to HSE06's gap. Yellow marks the visible range. The square is the colour of daylight after 10 µm of the crystal, with no loss to reflection.

Daylight that has passed 10 µm of the crystal has the CIELAB coordinates L* 100, a* 0, b* 0, which is colourless. With no shift it has L* 100, a* 0, b* 0, which is colourless. Daylight and the eye are the CIE's standards, D65 and the observer of 1931.

These are the most prominent peaks of the mean ε₂ between bands below 15 eV, after smoothing by 0.1 eV. The shares are those of the transitions within 0.25 eV of each, by the shells on which they start and end.

| Energy (eV) | ε₂ | Largest shares |
| --- | --- | --- |
| 7.08 | 3.36 | O p → O p 25%, O p → Se p 19% and O p → Pb p 12% |
| 10.70 | 2.91 | O p → O p 16%, O p → K d 15% and O p → Se p 10% |

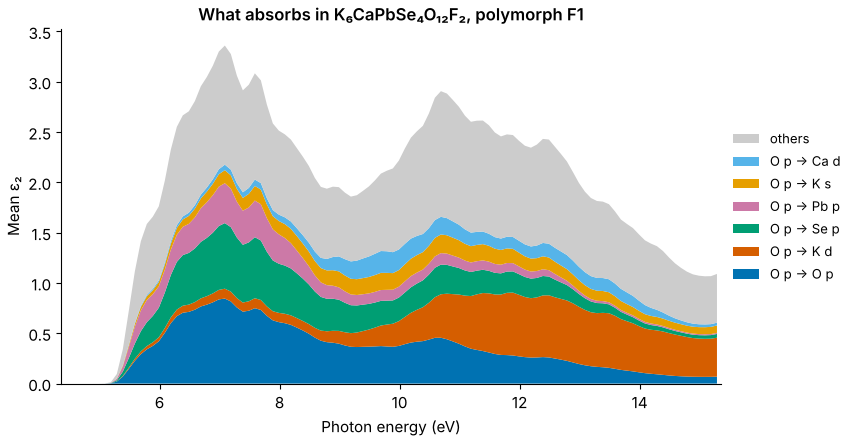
The mean ε₂, moved up by 0.84 eV to HSE06's gap, smoothed by 0.1 eV and split by the shells on which its transitions start and end. The shares are those at the coarser mesh's points, by the states' weights in the atoms' spheres.

#### Energy loss and films

A fast electron loses energy in proportion to −Im(1/ε), which peaks at a plasmon, where ε₁ passes through zero. A peak at which ε₁ stays far from zero comes from transitions between bands, and the main plasmon can lie above the range shown. Local fields, which are left out, move such peaks, and transitions above 30 eV count here only by their static part.

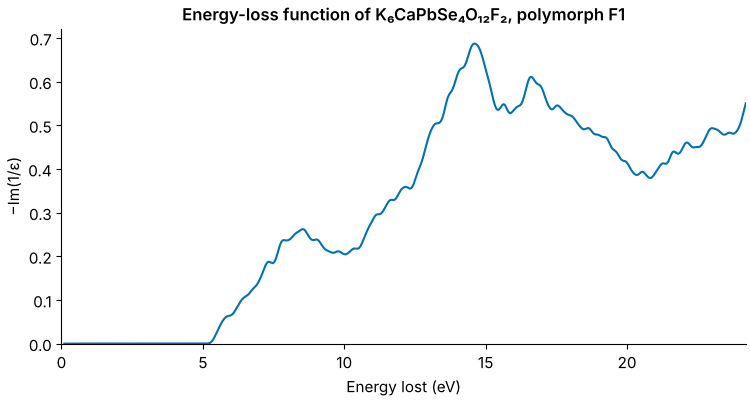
The loss function of the mean permittivity, as fast electrons would see it at small angles, moved up by 0.84 eV to HSE06's gap, smoothed by 0.1 eV.

| Peak (eV) | −Im(1/ε) | ε₁ there | ε₂ there |
| --- | --- | --- | --- |
| 14.60 | 0.69 | 0.57 | 1.21 |
| 16.60 | 0.61 | 0.75 | 1.06 |

A free-standing film of thickness d passes the share |(1 − r²) e^(iδ) / (1 − r² e^(2iδ))|² of the light, with r = (√ε − 1)/(√ε + 1) and δ = 2π √ε d/λ. The table gives it in %, for the mean permittivity.

| Wavelength (nm) | 50 nm | 200 nm | 1000 nm |
| --- | --- | --- | --- |
| 193 | 9.9 | 0.0 | 0.0 |
| 248 | 85.5 | 73.6 | 64.5 |
| 355 | 71.3 | 99.0 | 83.5 |
| 405 | 73.1 | 85.7 | 92.3 |
| 486 | 77.1 | 73.9 | 83.3 |
| 589 | 81.7 | 90.2 | 98.9 |
| 656 | 84.2 | 98.7 | 80.7 |
| 1064 | 92.7 | 79.2 | 86.0 |
| 1550 | 96.3 | 76.0 | 88.0 |
| 2500 | 98.5 | 84.2 | 78.3 |

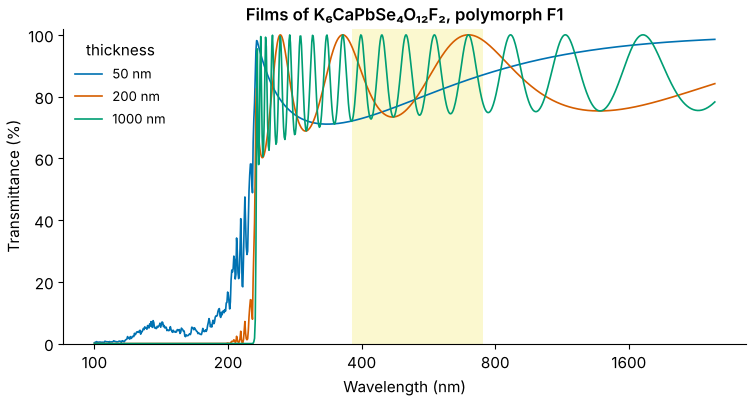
The transmittance of free-standing films of fine grains, with their interference fringes, moved up by 0.84 eV to HSE06's gap. Yellow marks the visible range.

#### Refractive index

Under the gap the principal indices are the roots of the tensor's eigenvalues, and the birefringence is the greatest less the least. The lattice's part, which lowers the index in the infrared, is left out.

| Wavelength (nm) | Least | Middle | Greatest | Mean | Birefringence |
| --- | --- | --- | --- | --- | --- |
| 248 | 1.944 | 2.066 | 2.092 | 2.034 | 0.149 |
| 355 | 1.743 | 1.848 | 1.863 | 1.818 | 0.120 |
| 405 | 1.719 | 1.820 | 1.833 | 1.790 | 0.114 |
| 486 | 1.697 | 1.794 | 1.806 | 1.766 | 0.109 |
| 589 | 1.683 | 1.777 | 1.788 | 1.749 | 0.106 |
| 656 | 1.677 | 1.770 | 1.781 | 1.743 | 0.104 |
| 1064 | 1.664 | 1.753 | 1.764 | 1.727 | 0.101 |
| 1550 | 1.660 | 1.748 | 1.759 | 1.722 | 0.100 |
| 2500 | 1.657 | 1.746 | 1.756 | 1.720 | 0.099 |
| 5000 | 1.656 | 1.744 | 1.755 | 1.719 | 0.099 |

The Abbe number is (n₅₈₉ − 1)/(n₄₈₆ − n₆₅₆) = 0.7493/0.02273 = 33. Infrared phonons and excitons, which are missing, would both lower it.

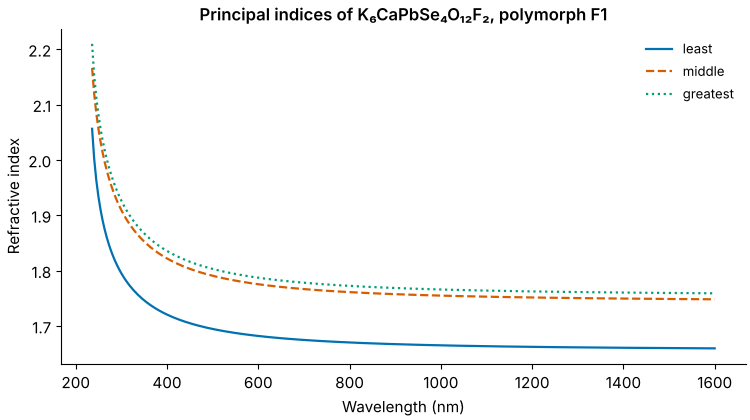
The three principal refractive indices where the crystal doesn't absorb by direct transitions, moved up by 0.84 eV to HSE06's gap. The lattice's part is left out.

Up to 4.02 eV the mean permittivity fits Sellmeier's form n² = 1.8323 + 1.1222 λ²/(λ² − 0.03026), with λ in µm, and misses by 3.7e-04 as a root mean square. From it come the group index, n − λ dn/dλ, and the dispersion of the group velocity, λ³/(2πc²) d²n/dλ². The lattice's part, which turns the dispersion negative in the infrared, is left out.

| Wavelength (nm) | Index | Group index | Dispersion (fs²/mm) |
| --- | --- | --- | --- |
| 355 | 1.819 | 2.076 | 665 |
| 405 | 1.791 | 1.965 | 475 |
| 486 | 1.766 | 1.873 | 325 |
| 589 | 1.750 | 1.817 | 234 |
| 656 | 1.743 | 1.796 | 199 |
| 1064 | 1.728 | 1.746 | 107 |
| 1550 | 1.723 | 1.731 | 70 |
| 2500 | 1.720 | 1.724 | 43 |

#### Excitons

The gap is indirect, so this is the exciton between the two band edges, and not the one that light makes directly. The band structure's run gave the edges' curvatures along x, y and z, as inverse masses in units of the free electron's: 0.425, 0.152, 0.068 for holes and 0.640, 0.236, 0.168 for electrons. Their means are 0.215 and 0.348, so the reduced mass is μ = 1/(0.215 + 0.348) = 1.776. With the electronic permittivity ε = 2.95, the hydrogen model binds an exciton by 13.606 eV × μ/ε² = 2769 meV, at a radius of 0.529 Å × ε/μ = 0.9 Å. That radius is under 8 Å, the least at which the model is trusted here, so the number only says that the exciton is tightly bound.

#### Error bars

Each value was found again from the coarser mesh's spectrum, and with the gap raised by its own error bar. Its error bar is the root of the sum of the two changes' squares. That covers the sampling of the Brillouin zone alone, and not along a₃, where both meshes have the same count. The last column has each value with r²SCAN+rVV10's own gap, and so shows how much it hangs on the functional. Neither covers excitons, local fields or the lattice's motion.

|  | Finer mesh | Coarser mesh | Gap raised by its error bar | ± | With no shift |
| --- | --- | --- | --- | --- | --- |
| Mean electronic permittivity after the shift | 2.954 | 2.956 | 2.952 | 0.003 | 3.134 |
| Least principal permittivity | 2.742 | 2.741 | 2.740 | 0.002 | 2.895 |
| Greatest principal permittivity | 3.079 | 3.080 | 3.076 | 0.003 | 3.276 |
| Mean index at 589 nm | 1.7493 | 1.7502 | 1.7484 | 0.0012 | 1.8137 |
| Birefringence at 589 nm without local fields | 0.1055 | 0.1065 | 0.1054 | 0.0010 | 0.1179 |
| Abbe number | 33.0 | 32.7 | 33.1 | 0.3 | 24.3 |
| Energy at which absorption first reaches 1 per µm (eV) | 5.367 | 5.357 | 5.380 | 0.017 | 4.532 |
| Absorption 0.5 eV above the least direct gap (1/µm) | 25.89 | 26.51 | 25.34 | 0.83 | 22.31 |
| Absorption 1 eV above the least direct gap (1/µm) | 37.81 | 36.69 | 39.06 | 1.68 | 32.10 |
| Reflectance at 589 nm (%) | 7.43 | 7.44 | 7.42 | 0.02 | 8.37 |

The error bar of HSE06's gaps is the 0.0129 eV between its two meshes, and covers the mesh alone.

#### Limits

The least gap is 0.08 eV under the least direct one, and absorption between the two, which needs a phonon, is left out.

The shift rests on HSE06. Another hybrid can give another gap, which the error bars don't cover.

The exciton's radius is too small for the hydrogen model, so its binding is only a rough size.

Local fields differ between the axes, so they can change the birefringence by far more than its error bar here. A self-consistent response to a field includes them, and this spectrum doesn't.



Further known sources of error: the limited number of empty bands.

## The gap against temperature of K6CaPbSe4O12F2 in polymorph F1

Structure: F1-1 (P1), 52 atoms, which stands for 97% of the polymorph's weight at 300 K; these results are for that ordering alone

Atoms move even at 0 K, and that moves the band edges. The shift is found here by freezing the motion. In a supercell every phonon is given its root mean square amplitude at a temperature, with a random sign, and DFT gives the levels of that one arrangement. Each pattern of signs is calculated forward and reversed, which cancels every term that is odd in the displacements, and several patterns show how much is left of the cross terms between modes. The same signs serve at every temperature. Freezing the atoms is sound between levels that lie far more than a phonon's energy apart, and is rough for closer ones.

The levels are from VASP with r²SCAN+rVV10 at a cutoff of 500 eV. The density is summed at the one wave vector (¼, ¼, ¼) of the supercell, which can split degenerate levels a little, and the wave vectors of the band edges are added with no weight. The weighted point alone sets the Fermi level, so the occupations that VASP prints at the others mean nothing, and the edges are found by counting bands. Only differences from the same supercell at rest are used. A single edge's shift is measured from the cell's mean electrostatic potential, and only the gap's is free of that reference.

### The supercells and their phonons

A displaced supercell samples only the phonons whose waves fit it, so it should be wide in every direction. Among the multiples of the cell of its size, the roundest was taken, and a smaller one to show how much the size matters.

| Supercell | Atoms | Rows, in the cell's vectors | Lengths (Å) | Volume (Å³) |
| --- | --- | --- | --- | --- |
| Main | 104 | 1 −1 0; 1 1 0; 0 0 1 | 9.84, 12.78, 14.72 | 1764 |
| Small | 52 | 1 0 0; 0 1 0; 0 0 1 | 7.35, 8.72, 14.72 | 882 |

The phonons come from PET-MAD, a potential learned from r²SCAN, which is the one meant here unless another is named, by displacements of 0.02 Å at DFT's lattice. Its atoms were first relaxed, and moved by at most 0.180 Å. The modes are then laid on DFT's own positions. All of that took 148 s of wall time on 16 virtual x86-64 CPUs (AMD EPYC), loading included. The main supercell has 309 modes besides the translations, of which 1 lie under 0.25 THz or are imaginary and are given no amplitude. Their frequencies in THz are:

```
0.12 0.65 0.81 0.97 1.34 1.36 1.41 1.46 1.53 1.53 1.54 1.59 1.62 1.68 1.69 1.70
1.73 1.75 1.85 1.88 1.90 1.95 1.95 1.97 2.02 2.04 2.04 2.09 2.10 2.15 2.15 2.18
2.23 2.24 2.25 2.29 2.30 2.32 2.35 2.38 2.39 2.40 2.44 2.46 2.49 2.51 2.56 2.59
2.60 2.62 2.66 2.66 2.69 2.69 2.73 2.75 2.77 2.79 2.80 2.80 2.83 2.85 2.86 2.86
2.89 2.92 2.93 3.01 3.02 3.03 3.05 3.05 3.08 3.11 3.13 3.14 3.16 3.16 3.19 3.23
3.24 3.30 3.31 3.36 3.37 3.40 3.41 3.42 3.43 3.43 3.46 3.47 3.50 3.52 3.52 3.53
3.55 3.58 3.59 3.61 3.62 3.63 3.65 3.67 3.72 3.75 3.79 3.79 3.80 3.81 3.84 3.88
3.88 3.90 3.94 3.95 4.00 4.03 4.04 4.04 4.06 4.08 4.12 4.14 4.19 4.20 4.22 4.23
4.24 4.28 4.32 4.33 4.37 4.39 4.40 4.43 4.43 4.43 4.49 4.50 4.51 4.54 4.56 4.58
4.64 4.65 4.67 4.71 4.72 4.75 4.77 4.79 4.82 4.82 4.89 4.93 4.93 4.98 5.01 5.02
5.07 5.16 5.21 5.22 5.25 5.26 5.30 5.33 5.35 5.40 5.47 5.54 5.55 5.66 5.67 5.68
5.75 5.88 5.90 5.91 6.04 6.06 6.09 6.14 6.17 6.19 6.23 6.43 6.49 6.53 6.61 6.82
6.86 7.05 7.12 7.24 7.36 7.60 7.70 7.75 7.96 8.08 8.09 8.30 8.49 9.92 9.93 9.99
10.03 10.04 10.17 10.29 10.29 10.37 10.40 10.41 10.43 10.45 10.55 10.60 10.60 10.62 10.67 10.71
10.76 10.80 10.84 10.86 10.86 10.89 10.90 10.96 10.97 10.97 10.99 11.04 11.09 11.13 11.14 11.15
11.33 11.35 11.52 11.82 11.88 12.09 12.13 12.34 12.47 13.07 13.09 13.20 13.21 13.22 13.28 13.29
13.38 13.40 13.42 13.53 13.59 19.56 19.60 19.74 19.75 20.77 20.88 20.92 21.07 21.08 21.09 21.18
21.23 21.62 21.95 22.01 22.06 22.06 22.17 22.19 22.21 22.26 22.36 22.49 22.53 22.58 22.79 23.12
23.17 23.39 23.44 23.58 23.69 23.99 24.12 24.16 24.16 24.23 24.24 24.31 24.34 24.42 24.47 24.55
24.56 24.71 24.80 24.87 24.92
```

A mode of angular frequency ω has the mean square amplitude σ² = (ħ/2ω) coth(ħω/2kT), in coordinates weighted by the square root of the mass. Summed over the modes, that gives each element's root mean square displacement along one axis, in pm:

| T (K) | O | F | K | Ca | Se | Pb |
| --- | --- | --- | --- | --- | --- | --- |
| 0 | 7.4 | 7.2 | 6.3 | 4.7 | 4.1 | 3.4 |
| 75 | 9.0 | 8.0 | 7.8 | 5.5 | 5.2 | 4.8 |
| 150 | 11.6 | 9.7 | 10.1 | 6.8 | 6.9 | 6.6 |
| 300 | 15.7 | 13.1 | 14.0 | 9.1 | 9.5 | 9.2 |
| 600 | 22.0 | 18.2 | 19.6 | 12.7 | 13.4 | 13.0 |

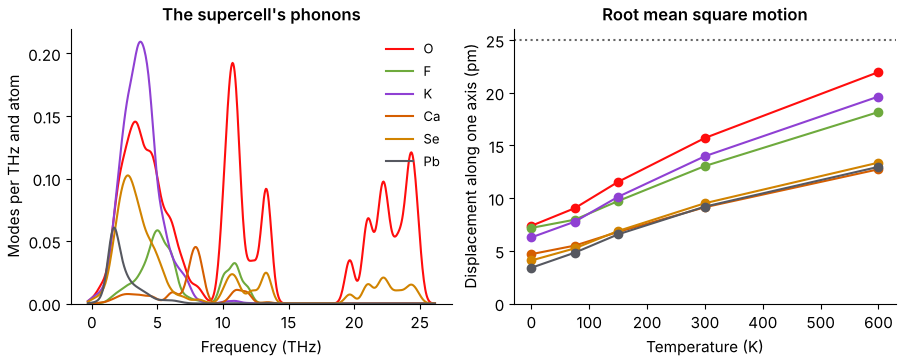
The phonons from which the supercell of 104 atoms is displaced, divided among the elements by their shares of each mode's kinetic energy (left), and each element's harmonic motion (right). Temperatures at which any element passes the dotted line aren't used.

Harmonic motion is taken as a guide only up to 25 pm, and the supercells are displaced as at 0, 300 and 600 K.

### The main supercell, of 104 atoms

At rest its 760 electrons fill 380 bands. VASP's settings, its cycles and its levels round the gap were:

```
ENCUT = 500
EDIFF = 3.12e-05
NBANDS = 474
ISMEAR = 0
SIGMA = 0.02
METAGGA = R2SCAN
LUSE_VDW = True
BPARAM = 11.95
CPARAM = 0.0093
ISYM = -1
```

```
       N       E                     dE             d eps       ncg     rms          rms(c)
DAV:   1    -0.118421407579E+04   -0.11842E+04   -0.15070E+01  3610   0.140E+01    0.371E+00
DAV:   2    -0.118423536446E+04   -0.21289E-01   -0.18230E+00  4820   0.469E+00    0.259E+00
DAV:   3    -0.118421925760E+04    0.16107E-01   -0.17377E-01  5020   0.126E+00    0.205E+00
DAV:   4    -0.118421796389E+04    0.12937E-02   -0.23651E-02  5040   0.634E-01    0.781E-01
DAV:   5    -0.118421428840E+04    0.36755E-02   -0.19269E-02  4910   0.422E-01    0.435E-01
DAV:   6    -0.118421512114E+04   -0.83274E-03   -0.69922E-03  5020   0.231E-01    0.270E-01
DAV:   7    -0.118421508800E+04    0.33137E-04   -0.76198E-04  4160   0.111E-01    0.188E-01
DAV:   8    -0.118421501291E+04    0.75087E-04   -0.54233E-04  4440   0.751E-02    0.693E-02
DAV:   9    -0.118421488765E+04    0.12526E-03   -0.16824E-04  3270   0.552E-02    0.389E-02
DAV:  10    -0.118421489921E+04   -0.11562E-04   -0.55430E-05  2440   0.298E-02    0.214E-02
DAV:  11    -0.118421489320E+04    0.60100E-05   -0.24517E-05  2170   0.243E-02    0.467E-03
DAV:  12    -0.118421489699E+04   -0.37881E-05   -0.21069E-05  2040   0.190E-02
   1 F= -.11842149E+04 E0= -.11842149E+04  d E =-.211390-102
```

```
 k-point     2 :       0.1667   -0.1667    0.0000
  band No.  band energies     occupation
    375       1.6717      2.00000
    376       1.7026      2.00000
    377       1.7097      2.00000
    378       1.7684      2.00000
    379       1.7701      2.00000
    380       1.8929      2.00000
    381       6.4046      0.00000
    382       6.4410      0.00000
    383       6.5353      0.00000
    384       6.7117      0.00000
    385       6.7480      0.00000
    386       6.7588      0.00000
 k-point     3 :      -0.3333    0.3333   -0.5000
  band No.  band energies     occupation
    375       1.6450      2.00000
    376       1.7157      2.00000
    377       1.7206      2.00000
    378       1.7900      2.00000
    379       1.8181      2.00000
    380       1.8634      2.00000
    381       6.3342      0.00000
    382       6.4967      0.00000
    383       6.6532      0.00000
    384       6.6993      0.00000
    385       6.7140      0.00000
    386       6.7960      0.00000
```

In the supercell's zone the valence edge lies at (0.167, −0.167, 0), and the conduction edge at (−0.333, 0.333, −0.5). The gap at rest is 6.3342 − 1.8929 = 4.4413 eV, the energy is −1184.2149 eV, and the root mean square force 0.011 eV/Å.

Vibrations mix levels that are closer than a phonon's energy, which here reaches 103 meV. So each edge is followed as the mean of a group of levels, cut off at the widest spacing that starts within 100 meV of the edge and ends beyond 35 meV. That is one level for the valence edge, at 1.8929 eV, and one level for the conduction edge, at 6.3342 eV. Their separation at rest is 4.4413 eV, and its change is taken as the gap's shift.

#### Main supercell at 0 K

Pattern 1, forward: 12 cycles, energy −1181.5520 eV, root mean square force 0.722 eV/Å.

```
 k-point     2 :       0.1667   -0.1667    0.0000
  band No.  band energies     occupation
    375       1.7008      2.00000
    376       1.7639      2.00000
    377       1.8168      2.00000
    378       1.8726      2.00000
    379       1.9188      2.00000
    380       1.9695      2.00000
    381       6.1649      0.00000
    382       6.4028      0.00000
    383       6.4380      0.00000
    384       6.5491      0.00000
    385       6.6242      0.00000
    386       6.7046      0.00000
 k-point     3 :      -0.3333    0.3333   -0.5000
  band No.  band energies     occupation
    375       1.6946      2.00000
    376       1.8025      2.00000
    377       1.8296      2.00000
    378       1.8882      2.00000
    379       1.9326      2.00000
    380       1.9514      2.00000
    381       6.1355      0.00000
    382       6.4206      0.00000
    383       6.4903      0.00000
    384       6.5723      0.00000
    385       6.6646      0.00000
    386       6.7336      0.00000
```

Pattern 1, reversed: 12 cycles, energy −1181.4792 eV, root mean square force 0.714 eV/Å.

```
 k-point     2 :       0.1667   -0.1667    0.0000
  band No.  band energies     occupation
    375       1.6895      2.00000
    376       1.7241      2.00000
    377       1.7671      2.00000
    378       1.8027      2.00000
    379       1.8580      2.00000
    380       1.9480      2.00000
    381       6.1516      0.00000
    382       6.3317      0.00000
    383       6.3753      0.00000
    384       6.4877      0.00000
    385       6.5077      0.00000
    386       6.5195      0.00000
 k-point     3 :      -0.3333    0.3333   -0.5000
  band No.  band energies     occupation
    375       1.7034      2.00000
    376       1.7202      2.00000
    377       1.7823      2.00000
    378       1.8064      2.00000
    379       1.8675      2.00000
    380       1.9450      2.00000
    381       6.1338      0.00000
    382       6.3698      0.00000
    383       6.4359      0.00000
    384       6.4649      0.00000
    385       6.5040      0.00000
    386       6.5499      0.00000
```

Pattern 2, forward: 12 cycles, energy −1181.3993 eV, root mean square force 0.877 eV/Å.

```
 k-point     2 :       0.1667   -0.1667    0.0000
  band No.  band energies     occupation
    375       1.6768      2.00000
    376       1.6938      2.00000
    377       1.7748      2.00000
    378       1.8965      2.00000
    379       1.9513      2.00000
    380       2.0905      2.00000
    381       6.3118      0.00000
    382       6.4256      0.00000
    383       6.4722      0.00000
    384       6.5678      0.00000
    385       6.6223      0.00000
    386       6.6535      0.00000
 k-point     3 :      -0.3333    0.3333   -0.5000
  band No.  band energies     occupation
    375       1.6813      2.00000
    376       1.7161      2.00000
    377       1.7654      2.00000
    378       1.9065      2.00000
    379       1.9984      2.00000
    380       2.0588      2.00000
    381       6.2743      0.00000
    382       6.4197      0.00000
    383       6.5621      0.00000
    384       6.5792      0.00000
    385       6.6055      0.00000
    386       6.6587      0.00000
```

Pattern 2, reversed: 12 cycles, energy −1181.6222 eV, root mean square force 0.656 eV/Å.

```
 k-point     2 :       0.1667   -0.1667    0.0000
  band No.  band energies     occupation
    375       1.7468      2.00000
    376       1.7583      2.00000
    377       1.7873      2.00000
    378       1.8222      2.00000
    379       1.8814      2.00000
    380       1.9603      2.00000
    381       6.2321      0.00000
    382       6.2932      0.00000
    383       6.4144      0.00000
    384       6.4682      0.00000
    385       6.6029      0.00000
    386       6.6544      0.00000
 k-point     3 :      -0.3333    0.3333   -0.5000
  band No.  band energies     occupation
    375       1.7483      2.00000
    376       1.7601      2.00000
    377       1.7869      2.00000
    378       1.8248      2.00000
    379       1.8958      2.00000
    380       1.9636      2.00000
    381       6.1825      0.00000
    382       6.3268      0.00000
    383       6.4648      0.00000
    384       6.5496      0.00000
    385       6.6152      0.00000
    386       6.6480      0.00000
```

Pattern 3, forward: 12 cycles, energy −1181.5843 eV, root mean square force 0.696 eV/Å.

```
 k-point     2 :       0.1667   -0.1667    0.0000
  band No.  band energies     occupation
    375       1.7118      2.00000
    376       1.7527      2.00000
    377       1.7853      2.00000
    378       1.8179      2.00000
    379       1.8881      2.00000
    380       2.0694      2.00000
    381       6.0898      0.00000
    382       6.2133      0.00000
    383       6.2932      0.00000
    384       6.4411      0.00000
    385       6.5319      0.00000
    386       6.5911      0.00000
 k-point     3 :      -0.3333    0.3333   -0.5000
  band No.  band energies     occupation
    375       1.7131      2.00000
    376       1.7544      2.00000
    377       1.7719      2.00000
    378       1.8225      2.00000
    379       1.8993      2.00000
    380       2.0680      2.00000
    381       6.0594      0.00000
    382       6.2460      0.00000
    383       6.3433      0.00000
    384       6.4727      0.00000
    385       6.5319      0.00000
    386       6.5982      0.00000
```

Pattern 3, reversed: 12 cycles, energy −1181.3572 eV, root mean square force 0.811 eV/Å.

```
 k-point     2 :       0.1667   -0.1667    0.0000
  band No.  band energies     occupation
    375       1.7456      2.00000
    376       1.7615      2.00000
    377       1.8115      2.00000
    378       1.8912      2.00000
    379       1.9633      2.00000
    380       2.0878      2.00000
    381       6.0723      0.00000
    382       6.3230      0.00000
    383       6.4010      0.00000
    384       6.5809      0.00000
    385       6.6729      0.00000
    386       6.7023      0.00000
 k-point     3 :      -0.3333    0.3333   -0.5000
  band No.  band energies     occupation
    375       1.7513      2.00000
    376       1.7786      2.00000
    377       1.8074      2.00000
    378       1.9034      2.00000
    379       1.9722      2.00000
    380       2.0870      2.00000
    381       6.0512      0.00000
    382       6.3449      0.00000
    383       6.4254      0.00000
    384       6.6111      0.00000
    385       6.6623      0.00000
    386       6.7159      0.00000
```

| Pattern | Separation, forward (eV) | Reversed (eV) | Their mean (eV) | Less that at rest (meV) | Valence edge's shift (meV) | Conduction edge's shift (meV) |
| --- | --- | --- | --- | --- | --- | --- |
| 1 | 4.1660 | 4.1858 | 4.1759 | −265.4 | +65.8 | −199.5 |
| 2 | 4.1838 | 4.2222 | 4.2030 | −238.3 | +132.5 | −105.8 |
| 3 | 3.9900 | 3.9634 | 3.9767 | −464.6 | +185.7 | −278.9 |

The mean shift of the gap is −322.8 meV, with a standard error of 71.3 meV over the 3 patterns.

#### Main supercell at 300 K

Pattern 1, forward: 12 cycles, energy −1178.8205 eV, root mean square force 0.809 eV/Å.

```
 k-point     2 :       0.1667   -0.1667    0.0000
  band No.  band energies     occupation
    375       1.7401      2.00000
    376       1.7732      2.00000
    377       1.8192      2.00000
    378       1.8545      2.00000
    379       1.9388      2.00000
    380       2.0495      2.00000
    381       6.0092      0.00000
    382       6.3097      0.00000
    383       6.3767      0.00000
    384       6.4635      0.00000
    385       6.4959      0.00000
    386       6.5392      0.00000
 k-point     3 :      -0.3333    0.3333   -0.5000
  band No.  band energies     occupation
    375       1.7170      2.00000
    376       1.7695      2.00000
    377       1.8469      2.00000
    378       1.8742      2.00000
    379       1.9528      2.00000
    380       2.0440      2.00000
    381       5.9818      0.00000
    382       6.3553      0.00000
    383       6.3900      0.00000
    384       6.4763      0.00000
    385       6.4981      0.00000
    386       6.5711      0.00000
```

Pattern 1, reversed: 12 cycles, energy −1178.4242 eV, root mean square force 0.803 eV/Å.

```
 k-point     2 :       0.1667   -0.1667    0.0000
  band No.  band energies     occupation
    375       1.7457      2.00000
    376       1.7973      2.00000
    377       1.8065      2.00000
    378       1.8586      2.00000
    379       1.9524      2.00000
    380       1.9731      2.00000
    381       6.0423      0.00000
    382       6.0558      0.00000
    383       6.1310      0.00000
    384       6.1960      0.00000
    385       6.3115      0.00000
    386       6.3334      0.00000
 k-point     3 :      -0.3333    0.3333   -0.5000
  band No.  band energies     occupation
    375       1.7541      2.00000
    376       1.7835      2.00000
    377       1.8239      2.00000
    378       1.8551      2.00000
    379       1.9618      2.00000
    380       1.9739      2.00000
    381       6.0053      0.00000
    382       6.1134      0.00000
    383       6.1253      0.00000
    384       6.2224      0.00000
    385       6.3266      0.00000
    386       6.3540      0.00000
```

Pattern 2, forward: 12 cycles, energy −1178.7952 eV, root mean square force 0.932 eV/Å.

```
 k-point     2 :       0.1667   -0.1667    0.0000
  band No.  band energies     occupation
    375       1.7147      2.00000
    376       1.7602      2.00000
    377       1.7992      2.00000
    378       1.9661      2.00000
    379       1.9997      2.00000
    380       2.1585      2.00000
    381       6.2243      0.00000
    382       6.3052      0.00000
    383       6.3162      0.00000
    384       6.3577      0.00000
    385       6.4480      0.00000
    386       6.4884      0.00000
 k-point     3 :      -0.3333    0.3333   -0.5000
  band No.  band energies     occupation
    375       1.7410      2.00000
    376       1.7541      2.00000
    377       1.8031      2.00000
    378       1.9708      2.00000
    379       2.0384      2.00000
    380       2.1289      2.00000
    381       6.1903      0.00000
    382       6.2867      0.00000
    383       6.3248      0.00000
    384       6.4086      0.00000
    385       6.4681      0.00000
    386       6.4959      0.00000
```

Pattern 2, reversed: 12 cycles, energy −1178.7631 eV, root mean square force 0.729 eV/Å.

```
 k-point     2 :       0.1667   -0.1667    0.0000
  band No.  band energies     occupation
    375       1.7601      2.00000
    376       1.8071      2.00000
    377       1.8500      2.00000
    378       1.9020      2.00000
    379       1.9703      2.00000
    380       2.0383      2.00000
    381       6.0281      0.00000
    382       6.1694      0.00000
    383       6.1996      0.00000
    384       6.4012      0.00000
    385       6.4580      0.00000
    386       6.5621      0.00000
 k-point     3 :      -0.3333    0.3333   -0.5000
  band No.  band energies     occupation
    375       1.7649      2.00000
    376       1.7961      2.00000
    377       1.8653      2.00000
    378       1.8892      2.00000
    379       1.9858      2.00000
    380       2.0461      2.00000
    381       5.9960      0.00000
    382       6.1786      0.00000
    383       6.2258      0.00000
    384       6.4595      0.00000
    385       6.5291      0.00000
    386       6.5653      0.00000
```

Pattern 3, forward: 12 cycles, energy −1178.9395 eV, root mean square force 0.777 eV/Å.

```
 k-point     2 :       0.1667   -0.1667    0.0000
  band No.  band energies     occupation
    375       1.7426      2.00000
    376       1.7832      2.00000
    377       1.8121      2.00000
    378       1.8701      2.00000
    379       1.9337      2.00000
    380       2.1977      2.00000
    381       5.9926      0.00000
    382       6.0567      0.00000
    383       6.0814      0.00000
    384       6.1702      0.00000
    385       6.2986      0.00000
    386       6.3737      0.00000
 k-point     3 :      -0.3333    0.3333   -0.5000
  band No.  band energies     occupation
    375       1.7449      2.00000
    376       1.7636      2.00000
    377       1.7995      2.00000
    378       1.8794      2.00000
    379       1.9423      2.00000
    380       2.1971      2.00000
    381       5.9517      0.00000
    382       6.0886      0.00000
    383       6.1087      0.00000
    384       6.2010      0.00000
    385       6.3084      0.00000
    386       6.3920      0.00000
```

Pattern 3, reversed: 12 cycles, energy −1178.2532 eV, root mean square force 0.870 eV/Å.

```
 k-point     2 :       0.1667   -0.1667    0.0000
  band No.  band energies     occupation
    375       1.7978      2.00000
    376       1.8309      2.00000
    377       1.8637      2.00000
    378       1.9042      2.00000
    379       1.9798      2.00000
    380       2.1073      2.00000
    381       5.8605      0.00000
    382       6.1688      0.00000
    383       6.2434      0.00000
    384       6.4106      0.00000
    385       6.5105      0.00000
    386       6.5636      0.00000
 k-point     3 :      -0.3333    0.3333   -0.5000
  band No.  band energies     occupation
    375       1.7978      2.00000
    376       1.8186      2.00000
    377       1.8731      2.00000
    378       1.9151      2.00000
    379       1.9891      2.00000
    380       2.1025      2.00000
    381       5.8391      0.00000
    382       6.1758      0.00000
    383       6.2968      0.00000
    384       6.3992      0.00000
    385       6.5047      0.00000
    386       6.5571      0.00000
```

| Pattern | Separation, forward (eV) | Reversed (eV) | Their mean (eV) | Less that at rest (meV) | Valence edge's shift (meV) | Conduction edge's shift (meV) |
| --- | --- | --- | --- | --- | --- | --- |
| 1 | 3.9323 | 4.0322 | 3.9822 | −459.1 | +118.4 | −340.7 |
| 2 | 4.0318 | 3.9577 | 3.9947 | −446.6 | +205.5 | −241.1 |
| 3 | 3.7540 | 3.7318 | 3.7429 | −698.4 | +259.6 | −438.8 |

The mean shift of the gap is −534.7 meV, with a standard error of 81.9 meV over the 3 patterns.

#### Main supercell at 600 K

Pattern 1, forward: 12 cycles, energy −1173.6013 eV, root mean square force 1.070 eV/Å.

```
 k-point     2 :       0.1667   -0.1667    0.0000
  band No.  band energies     occupation
    375       1.7815      2.00000
    376       1.8390      2.00000
    377       1.9021      2.00000
    378       1.9223      2.00000
    379       2.0029      2.00000
    380       2.1284      2.00000
    381       5.7913      0.00000
    382       6.0074      0.00000
    383       6.1626      0.00000
    384       6.3041      0.00000
    385       6.3290      0.00000
    386       6.3927      0.00000
 k-point     3 :      -0.3333    0.3333   -0.5000
  band No.  band energies     occupation
    375       1.7638      2.00000
    376       1.8300      2.00000
    377       1.9110      2.00000
    378       1.9414      2.00000
    379       2.0130      2.00000
    380       2.1249      2.00000
    381       5.7662      0.00000
    382       6.0336      0.00000
    383       6.1775      0.00000
    384       6.3048      0.00000
    385       6.3614      0.00000
    386       6.3884      0.00000
```

Pattern 1, reversed: 12 cycles, energy −1172.3872 eV, root mean square force 1.109 eV/Å.

```
 k-point     2 :       0.1667   -0.1667    0.0000
  band No.  band energies     occupation
    375       1.8033      2.00000
    376       1.8571      2.00000
    377       1.9206      2.00000
    378       1.9617      2.00000
    379       2.0439      2.00000
    380       2.1711      2.00000
    381       5.6051      0.00000
    382       5.7276      0.00000
    383       5.7684      0.00000
    384       5.9127      0.00000
    385       5.9855      0.00000
    386       6.0086      0.00000
 k-point     3 :      -0.3333    0.3333   -0.5000
  band No.  band energies     occupation
    375       1.8026      2.00000
    376       1.8706      2.00000
    377       1.9270      2.00000
    378       1.9636      2.00000
    379       2.0493      2.00000
    380       2.1724      2.00000
    381       5.6009      0.00000
    382       5.7349      0.00000
    383       5.8057      0.00000
    384       5.8868      0.00000
    385       5.9916      0.00000
    386       6.0386      0.00000
```

Pattern 2, forward: 12 cycles, energy −1173.8943 eV, root mean square force 1.153 eV/Å.

```
 k-point     2 :       0.1667   -0.1667    0.0000
  band No.  band energies     occupation
    375       1.7711      2.00000
    376       1.8273      2.00000
    377       1.8705      2.00000
    378       2.0481      2.00000
    379       2.0604      2.00000
    380       2.2358      2.00000
    381       5.7917      0.00000
    382       6.0883      0.00000
    383       6.1083      0.00000
    384       6.1445      0.00000
    385       6.2009      0.00000
    386       6.2882      0.00000
 k-point     3 :      -0.3333    0.3333   -0.5000
  band No.  band energies     occupation
    375       1.7896      2.00000
    376       1.8208      2.00000
    377       1.8696      2.00000
    378       2.0485      2.00000
    379       2.0980      2.00000
    380       2.2091      2.00000
    381       5.7879      0.00000
    382       6.0554      0.00000
    383       6.1059      0.00000
    384       6.1535      0.00000
    385       6.2322      0.00000
    386       6.2997      0.00000
```

Pattern 2, reversed: 12 cycles, energy −1173.3183 eV, root mean square force 0.982 eV/Å.

```
 k-point     2 :       0.1667   -0.1667    0.0000
  band No.  band energies     occupation
    375       1.8152      2.00000
    376       1.8530      2.00000
    377       1.9842      2.00000
    378       2.0425      2.00000
    379       2.1467      2.00000
    380       2.1560      2.00000
    381       5.7797      0.00000
    382       5.9324      0.00000
    383       6.0131      0.00000
    384       6.1066      0.00000
    385       6.2830      0.00000
    386       6.3618      0.00000
 k-point     3 :      -0.3333    0.3333   -0.5000
  band No.  band energies     occupation
    375       1.8197      2.00000
    376       1.8342      2.00000
    377       1.9948      2.00000
    378       2.0360      2.00000
    379       2.1406      2.00000
    380       2.1758      2.00000
    381       5.7582      0.00000
    382       5.9473      0.00000
    383       6.0209      0.00000
    384       6.1275      0.00000
    385       6.2981      0.00000
    386       6.3696      0.00000
```

Pattern 3, forward: 12 cycles, energy −1174.0828 eV, root mean square force 1.005 eV/Å.

```
 k-point     2 :       0.1667   -0.1667    0.0000
  band No.  band energies     occupation
    375       1.8112      2.00000
    376       1.8287      2.00000
    377       1.9037      2.00000
    378       1.9410      2.00000
    379       2.0036      2.00000
    380       2.3941      2.00000
    381       5.5832      0.00000
    382       5.7861      0.00000
    383       5.8364      0.00000
    384       5.9002      0.00000
    385       6.0284      0.00000
    386       6.0972      0.00000
 k-point     3 :      -0.3333    0.3333   -0.5000
  band No.  band energies     occupation
    375       1.7917      2.00000
    376       1.8322      2.00000
    377       1.9010      2.00000
    378       1.9313      2.00000
    379       2.0156      2.00000
    380       2.3951      2.00000
    381       5.5847      0.00000
    382       5.7653      0.00000
    383       5.8480      0.00000
    384       5.9402      0.00000
    385       6.0302      0.00000
    386       6.1229      0.00000
```

Pattern 3, reversed: 12 cycles, energy −1172.1661 eV, root mean square force 1.148 eV/Å.

```
 k-point     2 :       0.1667   -0.1667    0.0000
  band No.  band energies     occupation
    375       1.8701      2.00000
    376       1.9001      2.00000
    377       1.9763      2.00000
    378       2.0385      2.00000
    379       2.1144      2.00000
    380       2.1541      2.00000
    381       5.5487      0.00000
    382       5.9240      0.00000
    383       6.0574      0.00000
    384       6.1643      0.00000
    385       6.1804      0.00000
    386       6.3575      0.00000
 k-point     3 :      -0.3333    0.3333   -0.5000
  band No.  band energies     occupation
    375       1.8715      2.00000
    376       1.8955      2.00000
    377       1.9717      2.00000
    378       2.0450      2.00000
    379       2.1159      2.00000
    380       2.1497      2.00000
    381       5.5321      0.00000
    382       5.9357      0.00000
    383       6.0682      0.00000
    384       6.1584      0.00000
    385       6.2149      0.00000
    386       6.3329      0.00000
```

| Pattern | Separation, forward (eV) | Reversed (eV) | Their mean (eV) | Less that at rest (meV) | Valence edge's shift (meV) | Conduction edge's shift (meV) |
| --- | --- | --- | --- | --- | --- | --- |
| 1 | 3.6378 | 3.4298 | 3.5338 | −907.5 | +256.9 | −650.6 |
| 2 | 3.5521 | 3.6022 | 3.5772 | −864.1 | +303.0 | −561.2 |
| 3 | 3.1906 | 3.3780 | 3.2843 | −1157.0 | +381.2 | −775.8 |

The mean shift of the gap is −976.2 meV, with a standard error of 91.3 meV over the 3 patterns.

### The small supercell, of 52 atoms

At rest its 380 electrons fill 190 bands. VASP's settings, its cycles and its levels round the gap were:

```
ENCUT = 500
EDIFF = 1.56e-05
NBANDS = 237
ISMEAR = 0
SIGMA = 0.02
METAGGA = R2SCAN
LUSE_VDW = True
BPARAM = 11.95
CPARAM = 0.0093
ISYM = -1
```

```
       N       E                     dE             d eps       ncg     rms          rms(c)
DAV:   1    -0.592078209934E+03   -0.59208E+03   -0.75381E+00  1845   0.143E+01    0.260E+00
DAV:   2    -0.592104567247E+03   -0.26357E-01   -0.10016E+00  2505   0.434E+00    0.205E+00
DAV:   3    -0.592094983000E+03    0.95842E-02   -0.72008E-02  2550   0.113E+00    0.149E+00
DAV:   4    -0.592088659643E+03    0.63234E-02   -0.16891E-02  2580   0.690E-01    0.529E-01
DAV:   5    -0.592087415620E+03    0.12440E-02   -0.11166E-02  2490   0.454E-01    0.255E-01
DAV:   6    -0.592087624548E+03   -0.20893E-03   -0.31169E-03  2415   0.218E-01    0.150E-01
DAV:   7    -0.592087463270E+03    0.16128E-03   -0.41639E-04  2325   0.131E-01    0.890E-02
DAV:   8    -0.592087419832E+03    0.43438E-04   -0.18473E-04  2205   0.654E-02    0.236E-02
DAV:   9    -0.592087392197E+03    0.27634E-04   -0.57206E-05  1620   0.374E-02    0.154E-02
DAV:  10    -0.592087379569E+03    0.12629E-04   -0.16600E-05  1140   0.292E-02    0.783E-03
DAV:  11    -0.592087379918E+03   -0.34922E-06   -0.13240E-05  1125   0.206E-02    0.427E-03
DAV:  12    -0.592087381905E+03   -0.19869E-05   -0.84206E-06  1050   0.183E-02
   1 F= -.59208738E+03 E0= -.59208738E+03  d E =0.000000E+00
```

```
 k-point     2 :      -0.5000    0.3333    0.0000
  band No.  band energies     occupation
    185       1.5429      2.00000
    186       1.5533      2.00000
    187       1.6165      2.00000
    188       1.7010      2.00000
    189       1.7702      2.00000
    190       1.8936      2.00000
    191       6.5354      0.00000
    192       6.7485      0.00000
    193       6.7591      0.00000
    194       6.8687      0.00000
    195       6.9089      0.00000
    196       6.9827      0.00000
 k-point     3 :       0.0000    0.3333   -0.5000
  band No.  band energies     occupation
    185       1.5187      2.00000
    186       1.5485      2.00000
    187       1.6192      2.00000
    188       1.6436      2.00000
    189       1.7190      2.00000
    190       1.8193      2.00000
    191       6.3347      0.00000
    192       6.4971      0.00000
    193       6.6999      0.00000
    194       6.8612      0.00000
    195       6.9254      0.00000
    196       7.0985      0.00000
```

In the supercell's zone the valence edge lies at (−0.5, 0.333, 0), and the conduction edge at (0, 0.333, −0.5). The gap at rest is 6.3347 − 1.8936 = 4.4411 eV, the energy is −592.0874 eV, and the root mean square force 0.012 eV/Å.

Vibrations mix levels that are closer than a phonon's energy, which here reaches 103 meV. So each edge is followed as the mean of a group of levels, cut off at the widest spacing that starts within 100 meV of the edge and ends beyond 35 meV. That is one level for the valence edge, at 1.8936 eV, and one level for the conduction edge, at 6.3347 eV. Their separation at rest is 4.4411 eV, and its change is taken as the gap's shift.

#### Small supercell at 300 K

Pattern 1, forward: 12 cycles, energy −588.8460 eV, root mean square force 0.976 eV/Å.

```
 k-point     2 :      -0.5000    0.3333    0.0000
  band No.  band energies     occupation
    185       1.6020      2.00000
    186       1.6354      2.00000
    187       1.6725      2.00000
    188       1.7480      2.00000
    189       1.7796      2.00000
    190       1.9207      2.00000
    191       5.3226      0.00000
    192       5.7516      0.00000
    193       6.3722      0.00000
    194       6.5173      0.00000
    195       6.7231      0.00000
    196       6.7898      0.00000
 k-point     3 :       0.0000    0.3333   -0.5000
  band No.  band energies     occupation
    185       1.6138      2.00000
    186       1.6236      2.00000
    187       1.6637      2.00000
    188       1.7002      2.00000
    189       1.7641      2.00000
    190       1.8069      2.00000
    191       5.1974      0.00000
    192       5.7809      0.00000
    193       6.3868      0.00000
    194       6.5109      0.00000
    195       6.6315      0.00000
    196       6.7277      0.00000
```

Pattern 1, reversed: 12 cycles, energy −589.4248 eV, root mean square force 0.794 eV/Å.

```
 k-point     2 :      -0.5000    0.3333    0.0000
  band No.  band energies     occupation
    185       1.5787      2.00000
    186       1.6563      2.00000
    187       1.7435      2.00000
    188       1.7938      2.00000
    189       1.9907      2.00000
    190       2.1388      2.00000
    191       6.1004      0.00000
    192       6.4574      0.00000
    193       6.5760      0.00000
    194       6.6695      0.00000
    195       6.7464      0.00000
    196       6.9428      0.00000
 k-point     3 :       0.0000    0.3333   -0.5000
  band No.  band energies     occupation
    185       1.5663      2.00000
    186       1.6208      2.00000
    187       1.7038      2.00000
    188       1.7465      2.00000
    189       1.9259      2.00000
    190       2.0868      2.00000
    191       5.9694      0.00000
    192       6.2016      0.00000
    193       6.5478      0.00000
    194       6.6308      0.00000
    195       6.7537      0.00000
    196       6.8515      0.00000
```

Pattern 2, forward: 12 cycles, energy −589.1848 eV, root mean square force 0.893 eV/Å.

```
 k-point     2 :      -0.5000    0.3333    0.0000
  band No.  band energies     occupation
    185       1.5779      2.00000
    186       1.6253      2.00000
    187       1.7116      2.00000
    188       1.7816      2.00000
    189       1.8116      2.00000
    190       1.9155      2.00000
    191       6.1741      0.00000
    192       6.3331      0.00000
    193       6.4166      0.00000
    194       6.4964      0.00000
    195       6.6032      0.00000
    196       6.6623      0.00000
 k-point     3 :       0.0000    0.3333   -0.5000
  band No.  band energies     occupation
    185       1.5349      2.00000
    186       1.5944      2.00000
    187       1.6120      2.00000
    188       1.7437      2.00000
    189       1.8059      2.00000
    190       1.9194      2.00000
    191       6.0886      0.00000
    192       6.2784      0.00000
    193       6.3161      0.00000
    194       6.5059      0.00000
    195       6.6188      0.00000
    196       6.8339      0.00000
```

Pattern 2, reversed: 12 cycles, energy −589.5261 eV, root mean square force 0.792 eV/Å.

```
 k-point     2 :      -0.5000    0.3333    0.0000
  band No.  band energies     occupation
    185       1.6036      2.00000
    186       1.6550      2.00000
    187       1.7354      2.00000
    188       1.9100      2.00000
    189       1.9700      2.00000
    190       2.0085      2.00000
    191       6.2137      0.00000
    192       6.3290      0.00000
    193       6.4493      0.00000
    194       6.5399      0.00000
    195       6.6476      0.00000
    196       6.7757      0.00000
 k-point     3 :       0.0000    0.3333   -0.5000
  band No.  band energies     occupation
    185       1.5668      2.00000
    186       1.6423      2.00000
    187       1.7118      2.00000
    188       1.7680      2.00000
    189       1.8747      2.00000
    190       1.9917      2.00000
    191       6.0396      0.00000
    192       6.2737      0.00000
    193       6.2941      0.00000
    194       6.4720      0.00000
    195       6.5593      0.00000
    196       6.7079      0.00000
```

| Pattern | Separation, forward (eV) | Reversed (eV) | Their mean (eV) | Less that at rest (meV) | Valence edge's shift (meV) | Conduction edge's shift (meV) |
| --- | --- | --- | --- | --- | --- | --- |
| 1 | 3.2767 | 3.8306 | 3.5537 | −887.4 | +136.2 | −751.3 |
| 2 | 4.1731 | 4.0311 | 4.1021 | −339.0 | +68.4 | −270.6 |

The mean shift of the gap is −613.2 meV, with a standard error of 274.2 meV over the 2 patterns.

### Wider groups of levels

Displacements also make the edge's levels repel those a little further out. That narrows the gap in the real crystal too, but a supercell holds only a few of those levels, and one that happens to lie close can push far too hard. In a flat band the outermost level is also just that of the site which the displacements favour most. The mean of a wider group, cut off at the widest spacing between 0.15 and 0.35 eV from the edge, has none of these effects among its own levels, real or not, though it keeps those with deeper ones, and may take in other bands that move differently. Its difference from the edge's own shift is counted as an error. In the main supercell the wide groups have 3 and 1 of the valence and conduction levels, whose means lie 4.5237 eV apart at rest. In the small supercell the wide groups have 3 and 2 of the valence and conduction levels, whose means lie 4.6276 eV apart at rest.

| Supercell | T (K) | Pattern | Separation, forward (eV) | Reversed (eV) | Their mean less that at rest (meV) |
| --- | --- | --- | --- | --- | --- |
| Main | 0 | 1 | 4.2152 | 4.2642 | −284.0 |
| Main | 0 | 2 | 4.2949 | 4.2945 | −229.0 |
| Main | 0 | 3 | 4.1343 | 4.0704 | −421.4 |
| Main | 300 | 1 | 4.0342 | 4.0773 | −468.0 |
| Main | 300 | 2 | 4.1489 | 4.0258 | −436.4 |
| Main | 300 | 3 | 3.9512 | 3.8420 | −627.1 |
| Main | 600 | 1 | 3.7483 | 3.5420 | −878.6 |
| Main | 600 | 2 | 3.6731 | 3.6431 | −865.6 |
| Main | 600 | 3 | 3.4718 | 3.4298 | −1073.0 |
| Small | 300 | 1 | 3.6730 | 4.1111 | −735.6 |
| Small | 300 | 2 | 4.3473 | 4.1938 | −357.1 |

### The amplitudes against DFT's forces

The displaced supercells also test the amplitudes. DFT's forces F do the work W = −F·u against the displacements u, which for harmonic motion is twice the energy E above rest. So 2E − W/2 is the quadratic part of DFT's energy, which should equal the potential's harmonic energy, and W/2 − E is the quartic part.

| T (K) | Pattern | Potential's harmonic energy (eV) | E, mean of the pair (eV) | W, mean of the pair (eV) | Quadratic part (eV) | Quartic part (eV) |
| --- | --- | --- | --- | --- | --- | --- |
| 0 | 1 | 2.609 | 2.699 | 5.466 | 2.666 | 0.034 |
| 0 | 2 | 2.609 | 2.704 | 5.487 | 2.665 | 0.039 |
| 0 | 3 | 2.609 | 2.744 | 5.559 | 2.709 | 0.035 |
| 300 | 1 | 4.841 | 5.593 | 12.470 | 4.950 | 0.643 |
| 300 | 2 | 4.841 | 5.436 | 11.873 | 4.935 | 0.501 |
| 300 | 3 | 4.841 | 5.619 | 12.360 | 5.057 | 0.562 |
| 600 | 1 | 8.437 | 11.221 | 27.456 | 8.713 | 2.508 |
| 600 | 2 | 8.437 | 10.609 | 25.151 | 8.642 | 1.967 |
| 600 | 3 | 8.437 | 11.090 | 26.790 | 8.786 | 2.305 |

The mean work over twice the potential's mean harmonic energy is r = 1.055 at 0 K, r = 1.264 at 300 K and r = 1.568 at 600 K. A ratio above 1, from either part, means that DFT's own amplitudes would be smaller. Their squares, and with them the shift, go as 1/√r at 0 K and nearer to 1/r when warm.

### Along molecular dynamics at 300 K

Harmonic displacements can strain bonds that real motion would keep, both because they run in straight lines and because the potential's modes are laid on DFT's positions, which aren't quite its own. As a check, the main supercell was also run by classical Langevin dynamics in PET-MAD at the static lattice, in steps of 3 fs. Its 11.4 ps took 846 s of wall time on 16 virtual x86-64 CPUs (AMD EPYC), loading included. Every atom was given a mass of 30 u, which leaves classical averages over positions unchanged. This has the potential's full anharmonicity, and no zero-point motion. The shifts are measured from the potential's own structure at rest, which cancels part of its error in the structure. In DFT that structure lies +0.028 eV from the one used above, with a root mean square force of 0.045 eV/Å, and its levels were:

```
 k-point     2 :       0.1667   -0.1667    0.0000
  band No.  band energies     occupation
    375       1.6926      2.00000
    376       1.7065      2.00000
    377       1.7225      2.00000
    378       1.7983      2.00000
    379       1.8018      2.00000
    380       1.9265      2.00000
    381       6.4196      0.00000
    382       6.4705      0.00000
    383       6.5399      0.00000
    384       6.7203      0.00000
    385       6.7652      0.00000
    386       6.7778      0.00000
 k-point     3 :      -0.3333    0.3333   -0.5000
  band No.  band energies     occupation
    375       1.6593      2.00000
    376       1.7239      2.00000
    377       1.7370      2.00000
    378       1.8182      2.00000
    379       1.8484      2.00000
    380       1.8975      2.00000
    381       6.3605      0.00000
    382       6.5241      0.00000
    383       6.6629      0.00000
    384       6.6947      0.00000
    385       6.7014      0.00000
    386       6.8198      0.00000
```

Its gap is 4.4340 eV, −7.3 meV from that of DFT's structure. As above, the valence edge is the mean of 1 and the conduction edge of 1 of its levels, and their separation is 6.3605 − 1.9265 = 4.4340 eV.

Snapshot 1, at 3 ps:

```
 k-point     2 :       0.1667   -0.1667    0.0000
  band No.  band energies     occupation
    375       1.7200      2.00000
    376       1.7535      2.00000
    377       1.8225      2.00000
    378       1.8541      2.00000
    379       2.0364      2.00000
    380       2.2612      2.00000
    381       6.1829      0.00000
    382       6.2070      0.00000
    383       6.3044      0.00000
    384       6.4770      0.00000
    385       6.5591      0.00000
    386       6.6093      0.00000
 k-point     3 :      -0.3333    0.3333   -0.5000
  band No.  band energies     occupation
    375       1.7313      2.00000
    376       1.7815      2.00000
    377       1.7946      2.00000
    378       1.8990      2.00000
    379       2.0460      2.00000
    380       2.2563      2.00000
    381       6.1739      0.00000
    382       6.2335      0.00000
    383       6.3492      0.00000
    384       6.4884      0.00000
    385       6.5473      0.00000
    386       6.6084      0.00000
```

Snapshot 2, at 4.2 ps:

```
 k-point     2 :       0.1667   -0.1667    0.0000
  band No.  band energies     occupation
    375       1.7095      2.00000
    376       1.7501      2.00000
    377       1.7835      2.00000
    378       1.8620      2.00000
    379       1.9890      2.00000
    380       2.3274      2.00000
    381       6.2377      0.00000
    382       6.5138      0.00000
    383       6.5239      0.00000
    384       6.6061      0.00000
    385       6.6270      0.00000
    386       6.6540      0.00000
 k-point     3 :      -0.3333    0.3333   -0.5000
  band No.  band energies     occupation
    375       1.7180      2.00000
    376       1.7527      2.00000
    377       1.8305      2.00000
    378       1.8689      2.00000
    379       1.9915      2.00000
    380       2.3238      2.00000
    381       6.2290      0.00000
    382       6.5240      0.00000
    383       6.5703      0.00000
    384       6.6146      0.00000
    385       6.6356      0.00000
    386       6.6616      0.00000
```

Snapshot 3, at 5.4 ps:

```
 k-point     2 :       0.1667   -0.1667    0.0000
  band No.  band energies     occupation
    375       1.7817      2.00000
    376       1.8247      2.00000
    377       1.8746      2.00000
    378       1.9210      2.00000
    379       1.9953      2.00000
    380       2.1049      2.00000
    381       6.2260      0.00000
    382       6.3662      0.00000
    383       6.3771      0.00000
    384       6.5902      0.00000
    385       6.6210      0.00000
    386       6.7086      0.00000
 k-point     3 :      -0.3333    0.3333   -0.5000
  band No.  band energies     occupation
    375       1.7739      2.00000
    376       1.8542      2.00000
    377       1.8923      2.00000
    378       1.9525      2.00000
    379       2.0042      2.00000
    380       2.0948      2.00000
    381       6.2556      0.00000
    382       6.3579      0.00000
    383       6.4155      0.00000
    384       6.5901      0.00000
    385       6.6507      0.00000
    386       6.6813      0.00000
```

Snapshot 4, at 6.6 ps:

```
 k-point     2 :       0.1667   -0.1667    0.0000
  band No.  band energies     occupation
    375       1.8071      2.00000
    376       1.8512      2.00000
    377       1.9088      2.00000
    378       1.9403      2.00000
    379       1.9926      2.00000
    380       2.1001      2.00000
    381       6.3347      0.00000
    382       6.3610      0.00000
    383       6.4601      0.00000
    384       6.5405      0.00000
    385       6.6424      0.00000
    386       6.7322      0.00000
 k-point     3 :      -0.3333    0.3333   -0.5000
  band No.  band energies     occupation
    375       1.8105      2.00000
    376       1.8537      2.00000
    377       1.8911      2.00000
    378       1.9577      2.00000
    379       1.9876      2.00000
    380       2.1040      2.00000
    381       6.2926      0.00000
    382       6.3684      0.00000
    383       6.5216      0.00000
    384       6.5858      0.00000
    385       6.6528      0.00000
    386       6.6763      0.00000
```

Snapshot 5, at 7.8 ps:

```
 k-point     2 :       0.1667   -0.1667    0.0000
  band No.  band energies     occupation
    375       1.7856      2.00000
    376       1.8487      2.00000
    377       1.8594      2.00000
    378       1.9014      2.00000
    379       1.9470      2.00000
    380       2.0795      2.00000
    381       6.0891      0.00000
    382       6.2026      0.00000
    383       6.2505      0.00000
    384       6.5506      0.00000
    385       6.6346      0.00000
    386       6.6829      0.00000
 k-point     3 :      -0.3333    0.3333   -0.5000
  band No.  band energies     occupation
    375       1.7902      2.00000
    376       1.8612      2.00000
    377       1.8694      2.00000
    378       1.9058      2.00000
    379       1.9681      2.00000
    380       2.0750      2.00000
    381       6.0385      0.00000
    382       6.2394      0.00000
    383       6.2809      0.00000
    384       6.5859      0.00000
    385       6.6476      0.00000
    386       6.6968      0.00000
```

Snapshot 6, at 9 ps:

```
 k-point     2 :       0.1667   -0.1667    0.0000
  band No.  band energies     occupation
    375       1.7421      2.00000
    376       1.7581      2.00000
    377       1.7949      2.00000
    378       1.8667      2.00000
    379       1.9038      2.00000
    380       2.0288      2.00000
    381       6.2936      0.00000
    382       6.4315      0.00000
    383       6.5731      0.00000
    384       6.5857      0.00000
    385       6.7083      0.00000
    386       6.7756      0.00000
 k-point     3 :      -0.3333    0.3333   -0.5000
  band No.  band energies     occupation
    375       1.7381      2.00000
    376       1.7891      2.00000
    377       1.8219      2.00000
    378       1.8622      2.00000
    379       1.9145      2.00000
    380       2.0082      2.00000
    381       6.2580      0.00000
    382       6.4649      0.00000
    383       6.5711      0.00000
    384       6.6431      0.00000
    385       6.7196      0.00000
    386       6.7696      0.00000
```

Snapshot 7, at 10.2 ps:

```
 k-point     2 :       0.1667   -0.1667    0.0000
  band No.  band energies     occupation
    375       1.7514      2.00000
    376       1.7974      2.00000
    377       1.8313      2.00000
    378       1.9817      2.00000
    379       2.0261      2.00000
    380       2.1890      2.00000
    381       6.1458      0.00000
    382       6.3723      0.00000
    383       6.4637      0.00000
    384       6.5466      0.00000
    385       6.5986      0.00000
    386       6.6891      0.00000
 k-point     3 :      -0.3333    0.3333   -0.5000
  band No.  band energies     occupation
    375       1.7626      2.00000
    376       1.7768      2.00000
    377       1.8428      2.00000
    378       1.9976      2.00000
    379       2.0404      2.00000
    380       2.1799      2.00000
    381       6.1101      0.00000
    382       6.4274      0.00000
    383       6.4636      0.00000
    384       6.5592      0.00000
    385       6.6005      0.00000
    386       6.7055      0.00000
```

Snapshot 8, at 11.4 ps:

```
 k-point     2 :       0.1667   -0.1667    0.0000
  band No.  band energies     occupation
    375       1.7495      2.00000
    376       1.7847      2.00000
    377       1.8005      2.00000
    378       1.8748      2.00000
    379       1.9338      2.00000
    380       2.0934      2.00000
    381       6.1731      0.00000
    382       6.3119      0.00000
    383       6.4410      0.00000
    384       6.5041      0.00000
    385       6.5461      0.00000
    386       6.6158      0.00000
 k-point     3 :      -0.3333    0.3333   -0.5000
  band No.  band energies     occupation
    375       1.7566      2.00000
    376       1.7875      2.00000
    377       1.8107      2.00000
    378       1.8812      2.00000
    379       1.9311      2.00000
    380       2.0889      2.00000
    381       6.1481      0.00000
    382       6.3507      0.00000
    383       6.4613      0.00000
    384       6.5043      0.00000
    385       6.5567      0.00000
    386       6.5963      0.00000
```

| Snapshot | Potential's energy above rest (eV) | DFT's (eV) | Valence edge (eV) | Conduction edge (eV) | Shift of their separation (meV) | The same by the wide groups (meV) |
| --- | --- | --- | --- | --- | --- | --- |
| 1 | 4.198 | 4.252 | 2.2612 | 6.1739 | −521.3 | −395.0 |
| 2 | 3.778 | 3.850 | 2.3274 | 6.2290 | −532.4 | −348.8 |
| 3 | 4.112 | 4.158 | 2.1049 | 6.2556 | −283.3 | −269.8 |
| 4 | 3.841 | 3.883 | 2.1001 | 6.2926 | −241.5 | −236.7 |
| 5 | 3.976 | 4.075 | 2.0795 | 6.0385 | −475.0 | −455.8 |
| 6 | 4.137 | 4.220 | 2.0288 | 6.2580 | −204.8 | −193.4 |
| 7 | 4.325 | 4.358 | 2.1890 | 6.1101 | −512.9 | −473.8 |
| 8 | 3.802 | 3.895 | 2.0934 | 6.1481 | −379.3 | −337.5 |

The mean shift is −393.8 meV, with a standard error of 47.7 meV over the 8 snapshots. The wide groups, of 3 and 1 levels, give −338.8 meV, and that difference, the standard error and the difference between the two gaps at rest make an error bar of 73.2 meV in quadrature. DFT's mean energy above rest is 1.02 times the potential's. In the snapshots the root mean square displacements along one axis are 17.4 pm for O, 13.0 pm for F, 14.4 pm for K, 7.9 pm for Ca, 10.1 pm for Se and 9.5 pm for Pb, and the farthest that any atom lies from its site is 0.99 Å.

### Polar waves longer than the supercell

A periodic supercell holds no wave longer than itself, and so misses the long-range field of those longitudinal optical phonons, which binds a free electron and a free hole. That part is added by Fröhlich's model, to lowest order, over a sphere of wave vectors with the volume of the supercell's zone. Its radius is q = (6π²/1764)^(1/3) = 0.3226 Å⁻¹. A phonon of energy ħω and strength s moves an edge of mass m into the gap by s (e²k/π) [(n + 1) arctan(q/k) + (n/2) ln|(q − k)/(q + k)|], where k = √(2mω/ħ), n is its Bose occupation and e² = 14.400 eV Å. The second term, for absorption, works against the first, so this part need not grow on warming. Its singularity at q = k is rounded off over a tenth of k.

The phonons and strengths are the poles of the inverse of the direction-averaged permittivity, from this structure's Born charges, modes at Γ and electronic permittivity, ε∞ = 2.912. Those three are taken from the calculation of the permittivity and Born charges, by perturbation theory and finite displacements. The strengths add up to 0.2639, which is 1/ε∞ less the inverse of the static permittivity. The bands' curvatures are second differences of VASP's r²SCAN levels in the relaxed structure, at each edge and 0.05 Å⁻¹ to either side of it:

| Inverse mass (1/mₑ) | Along x | Along y | Along z |
| --- | --- | --- | --- |
| Holes | 0.425 | 0.152 | 0.068 |
| Electrons | 0.640 | 0.236 | 0.168 |

The masses are the inverses of these, and are capped at 50 electron masses. An inverse mass under 0.1 means that the level moves by under 1 meV over that step, or the wrong way, so it shows little more than that the band is flat there. The formula is averaged over 400 directions d, along each of which the inverse mass is the sum of d²/m over x, y and z.

| Phonon (meV) | Strength s | Hole at 0 K (meV) | Electron at 0 K (meV) | Hole at 300 K (meV) | Electron at 300 K (meV) | Hole at 600 K (meV) | Electron at 600 K (meV) |
| --- | --- | --- | --- | --- | --- | --- | --- |
| 1.70 | 0.0187 | 6.0 | 4.7 | 83.7 | 68.0 | 164.0 | 133.4 |
| 6.22 | 0.0007 | 0.4 | 0.3 | 1.5 | 1.3 | 2.7 | 2.3 |
| 7.07 | 0.0013 | 0.7 | 0.6 | 2.4 | 2.1 | 4.4 | 3.9 |
| 7.19 | 0.0019 | 1.1 | 0.9 | 3.6 | 3.2 | 6.5 | 5.8 |
| 7.89 | 0.0031 | 1.9 | 1.5 | 5.6 | 5.0 | 10.0 | 9.0 |
| 8.38 | 0.0017 | 1.0 | 0.8 | 2.9 | 2.5 | 5.0 | 4.6 |
| 8.44 | 0.0003 | 0.2 | 0.1 | 0.5 | 0.4 | 0.8 | 0.8 |
| 9.07 | 0.0006 | 0.4 | 0.3 | 1.0 | 0.9 | 1.8 | 1.6 |
| 9.64 | 0.0003 | 0.2 | 0.1 | 0.4 | 0.4 | 0.8 | 0.7 |
| 10.10 | 0.0001 | 0.1 | 0.1 | 0.2 | 0.2 | 0.3 | 0.3 |
| 10.16 | 0.0021 | 1.4 | 1.2 | 3.3 | 3.0 | 5.6 | 5.2 |
| 10.90 | 0.0010 | 0.7 | 0.6 | 1.5 | 1.4 | 2.6 | 2.4 |
| 11.14 | 0.0033 | 2.2 | 1.8 | 4.8 | 4.4 | 8.0 | 7.5 |
| 11.90 | 0.0003 | 0.2 | 0.2 | 0.4 | 0.4 | 0.6 | 0.6 |
| 12.21 | 0.0001 | 0.1 | 0.1 | 0.2 | 0.2 | 0.3 | 0.3 |
| 12.51 | 0.0031 | 2.2 | 1.8 | 4.3 | 3.9 | 6.9 | 6.7 |
| 12.84 | 0.0020 | 1.5 | 1.2 | 2.8 | 2.6 | 4.5 | 4.3 |
| 13.08 | 0.0005 | 0.4 | 0.3 | 0.7 | 0.6 | 1.1 | 1.1 |
| 13.27 | 0.0002 | 0.1 | 0.1 | 0.3 | 0.2 | 0.4 | 0.4 |
| 13.56 | 0.0011 | 0.8 | 0.7 | 1.5 | 1.4 | 2.4 | 2.3 |
| 13.89 | 0.0004 | 0.3 | 0.3 | 0.5 | 0.5 | 0.9 | 0.8 |
| 14.26 | 0.0006 | 0.5 | 0.4 | 0.8 | 0.8 | 1.3 | 1.3 |
| 14.52 | 0.0006 | 0.5 | 0.4 | 0.8 | 0.8 | 1.3 | 1.3 |
| 14.92 | 0.0031 | 2.3 | 1.9 | 3.9 | 3.6 | 6.0 | 5.9 |
| 14.97 | 0.0004 | 0.3 | 0.2 | 0.5 | 0.5 | 0.7 | 0.7 |
| 15.21 | 0.0001 | 0.1 | 0.1 | 0.2 | 0.1 | 0.2 | 0.2 |
| 15.45 | 0.0029 | 2.2 | 1.8 | 3.6 | 3.4 | 5.5 | 5.5 |
| 15.48 | 0.0007 | 0.5 | 0.4 | 0.8 | 0.8 | 1.3 | 1.3 |
| 15.98 | 0.0002 | 0.2 | 0.1 | 0.3 | 0.3 | 0.4 | 0.4 |
| 16.27 | 0.0019 | 1.5 | 1.3 | 2.4 | 2.2 | 3.5 | 3.6 |
| 16.39 | 0.0008 | 0.6 | 0.5 | 1.0 | 0.9 | 1.4 | 1.5 |
| 16.88 | 0.0001 | 0.1 | 0.1 | 0.1 | 0.1 | 0.2 | 0.2 |
| 17.13 | 0.0008 | 0.6 | 0.5 | 1.0 | 0.9 | 1.4 | 1.4 |
| 17.17 | 0.0001 | 0.1 | 0.1 | 0.1 | 0.1 | 0.2 | 0.2 |
| 17.59 | 0.0002 | 0.2 | 0.2 | 0.3 | 0.3 | 0.4 | 0.4 |
| 17.95 | 0.0002 | 0.2 | 0.2 | 0.3 | 0.3 | 0.4 | 0.4 |
| 18.02 | 0.0015 | 1.2 | 1.0 | 1.7 | 1.6 | 2.5 | 2.5 |
| 18.47 | 0.0012 | 1.0 | 0.8 | 1.4 | 1.4 | 2.0 | 2.1 |
| 18.96 | 0.0013 | 1.1 | 0.9 | 1.5 | 1.5 | 2.1 | 2.2 |
| 19.52 | 0.0023 | 1.9 | 1.6 | 2.6 | 2.5 | 3.6 | 3.8 |
| 19.84 | 0.0005 | 0.4 | 0.4 | 0.6 | 0.6 | 0.8 | 0.9 |
| 20.37 | 0.0007 | 0.6 | 0.5 | 0.8 | 0.8 | 1.1 | 1.1 |
| 20.69 | 0.0003 | 0.2 | 0.2 | 0.3 | 0.3 | 0.4 | 0.4 |
| 21.62 | 0.0014 | 1.2 | 1.0 | 1.5 | 1.5 | 2.0 | 2.2 |
| 22.10 | 0.0009 | 0.8 | 0.7 | 1.0 | 1.0 | 1.3 | 1.4 |
| 22.12 | 0.0010 | 0.9 | 0.8 | 1.1 | 1.1 | 1.5 | 1.6 |
| 23.37 | 0.0122 | 10.6 | 9.0 | 12.8 | 12.6 | 16.3 | 18.1 |
| 24.62 | 0.0253 | 22.3 | 19.0 | 26.2 | 25.7 | 32.4 | 36.5 |
| 24.67 | 0.0021 | 1.9 | 1.6 | 2.2 | 2.2 | 2.7 | 3.1 |
| 25.12 | 0.0003 | 0.3 | 0.2 | 0.3 | 0.3 | 0.4 | 0.4 |
| 25.62 | 0.0024 | 2.2 | 1.9 | 2.5 | 2.5 | 3.0 | 3.4 |
| 26.07 | 0.0067 | 6.0 | 5.1 | 6.8 | 6.7 | 8.2 | 9.4 |
| 27.02 | 0.0052 | 4.7 | 4.0 | 5.3 | 5.2 | 6.2 | 7.2 |
| 29.12 | 0.0044 | 4.0 | 3.5 | 4.3 | 4.3 | 4.9 | 5.8 |
| 30.72 | 0.0018 | 1.7 | 1.5 | 1.8 | 1.8 | 2.0 | 2.4 |
| 32.27 | 0.0067 | 6.3 | 5.5 | 6.5 | 6.5 | 6.8 | 8.3 |
| 33.16 | 0.0002 | 0.2 | 0.2 | 0.2 | 0.2 | 0.2 | 0.3 |
| 33.32 | 0.0020 | 1.9 | 1.7 | 2.0 | 2.0 | 2.0 | 2.5 |
| 35.56 | 0.0314 | 30.7 | 26.6 | 30.6 | 30.2 | 30.5 | 37.6 |
| 42.79 | 0.0019 | 2.0 | 1.7 | 1.9 | 1.8 | 1.7 | 2.1 |
| 44.08 | 0.0002 | 0.2 | 0.2 | 0.2 | 0.2 | 0.2 | 0.3 |
| 44.32 | 0.0004 | 0.4 | 0.4 | 0.4 | 0.4 | 0.3 | 0.4 |
| 44.97 | 0.0026 | 2.7 | 2.3 | 2.5 | 2.5 | 2.3 | 2.8 |
| 45.39 | 0.0006 | 0.6 | 0.6 | 0.6 | 0.6 | 0.6 | 0.7 |
| 45.64 | 0.0015 | 1.5 | 1.4 | 1.5 | 1.4 | 1.3 | 1.6 |
| 46.65 | 0.0027 | 2.8 | 2.5 | 2.7 | 2.6 | 2.4 | 2.9 |
| 46.67 | 0.0067 | 7.0 | 6.1 | 6.7 | 6.4 | 5.9 | 7.1 |
| 48.01 | 0.0014 | 1.5 | 1.3 | 1.4 | 1.4 | 1.2 | 1.5 |
| 49.39 | 0.0042 | 4.4 | 3.9 | 4.2 | 4.0 | 3.7 | 4.4 |
| 51.67 | 0.0050 | 5.4 | 4.7 | 5.1 | 4.9 | 4.4 | 5.2 |
| 54.78 | 0.0007 | 0.8 | 0.7 | 0.8 | 0.7 | 0.7 | 0.7 |
| 55.95 | 0.0103 | 11.1 | 9.9 | 10.6 | 10.0 | 9.1 | 10.4 |
| 84.44 | 0.0028 | 3.3 | 3.0 | 3.2 | 3.0 | 2.9 | 2.8 |
| 88.95 | 0.0025 | 2.9 | 2.6 | 2.9 | 2.6 | 2.6 | 2.4 |
| 91.23 | 0.0031 | 3.7 | 3.4 | 3.6 | 3.3 | 3.3 | 3.1 |
| 92.90 | 0.0024 | 2.9 | 2.6 | 2.9 | 2.6 | 2.6 | 2.4 |
| 94.50 | 0.0015 | 1.7 | 1.6 | 1.7 | 1.6 | 1.6 | 1.5 |
| 94.93 | 0.0016 | 1.9 | 1.7 | 1.9 | 1.7 | 1.7 | 1.6 |
| 98.19 | 0.0211 | 25.3 | 23.1 | 25.0 | 22.9 | 23.0 | 21.3 |
| 99.53 | 0.0043 | 5.2 | 4.7 | 5.1 | 4.7 | 4.7 | 4.4 |
| 101.60 | 0.0004 | 0.4 | 0.4 | 0.4 | 0.4 | 0.4 | 0.4 |
| 102.39 | 0.0013 | 1.6 | 1.4 | 1.6 | 1.4 | 1.4 | 1.3 |
| 103.32 | 0.0059 | 7.2 | 6.6 | 7.1 | 6.5 | 6.6 | 6.1 |
| 105.00 | 0.0034 | 4.1 | 3.8 | 4.1 | 3.8 | 3.8 | 3.5 |
| 105.12 | 0.0077 | 9.3 | 8.5 | 9.2 | 8.5 | 8.6 | 7.9 |
| Sum | 0.2639 | 243.9 | 212.6 | 359.5 | 329.6 | 483.8 | 470.2 |

Both edges move into the gap, so its shift is minus their sum. A band isn't parabolic over the whole sphere, so the sum is repeated with every mass halved and doubled, and the larger change is its error bar.

| T (K) | Shift of the gap (meV) | With the masses halved | Doubled | Error bar |
| --- | --- | --- | --- | --- |
| 0 | −456.6 | −372.5 | −538.0 | 84.1 |
| 300 | −689.1 | −584.9 | −747.3 | 104.2 |
| 600 | −953.9 | −853.9 | −942.7 | 100.0 |

Fröhlich's coupling constant, the sum of s e²k/2ħω averaged over directions, is 15.81 for holes and 12.08 for electrons with these masses. The carriers' calculation uses its own bands' thermally averaged masses and one effective phonon, so its constants differ.

### Thermal expansion

The supercells keep the static lattice. In the calculation of compression and biaxial strain, VASP's relaxations under pressure changed this polymorph's gap by dE/d ln V = 2.94 eV. The calculation of thermal expansion and heat capacity works to first order in the phonons' Grüneisen tensors, in the structure search's learned potential, which isn't PET-MAD. It gave the volume's expansion coefficient, in 10⁻⁶/K, as 53.3 at 100 K, 67.6 at 200 K, 72.1 at 300 K, 74.1 at 400 K and 75.8 at 600 K. That is joined by straight lines from zero at 0 K and integrated. This leaves out the expansion by zero-point motion, and takes the cell to swell in the shape in which it shrinks under pressure.

| T (K) | ΔV/V | Shift of the gap (meV) |
| --- | --- | --- |
| 300 | 0.01570 | 2.94 eV × 0.01570 = +46.1 |
| 600 | 0.03800 | 2.94 eV × 0.03800 = +111.6 |

### Error bars and the sum

The sampling error is the standard error over the patterns. The error from the choice of levels is the difference from the wide groups' mean shifts, of −311.5 meV at 0 K, −510.5 meV at 300 K and −939.0 meV at 600 K. The error from the size is the difference between the two supercells' wide groups at 300 K, |−510.5 − (−546.3)| = 35.8 meV, or that difference's standard error of 198.2 meV if it is more. It includes the smaller supercell's sampling noise and its coarser sum over the electrons' wave vectors, and tests no direction in which the two are equally long. At another temperature it is multiplied by the ratio of the wide groups' shifts, capped at 2. The error from the amplitudes is the shift times |1/√r − 1| at 0 K, and times |1/r − 1| above.

| T (K) | Sampling (meV) | Choice of levels (meV) | Supercell's size, by the wider groups (meV) | Amplitudes (meV) | In quadrature (meV) | DFT's restoring work over the harmonic one |
| --- | --- | --- | --- | --- | --- | --- |
| 0 | 71.3 | 11.3 | 120.9 | 8.5 | 141.1 | 1.05 |
| 300 | 81.9 | 24.2 | 198.2 | 111.6 | 243.0 | 1.26 |
| 600 | 91.3 | 37.2 | 364.6 | 353.8 | 517.5 | 1.57 |

The parts add up as follows, and their bars in quadrature.

| T (K) | In the supercell (meV) | By longer polar waves (meV) | By expansion (meV) | In all (meV) |
| --- | --- | --- | --- | --- |
| 0 | −323 ± 141 | −457 ± 84 | 0 | −780 ± 164 |
| 300 | −535 ± 243 | −689 ± 104 | +46 | −1178 ± 264 |
| 600, with strained bonds | −976 ± 518 | −954 ± 100 | +112 | −1818 ± 527 |
| 300, by classical dynamics | −394 ± 73 | −689 ± 104 | +46 | −1037 ± 127 |

Between 0 and 300 K the slope is (−1178 − (−780))/300 = −1.327 meV/K. The patterns' own slopes in the supercell are −0.646, −0.694 and −0.779 meV/K, with a standard error of 0.039. The errors from the levels, the size and the amplitudes change between those temperatures by 0.043, 0.258 and 0.344 meV/K, and all four in quadrature give ±0.433 meV/K.

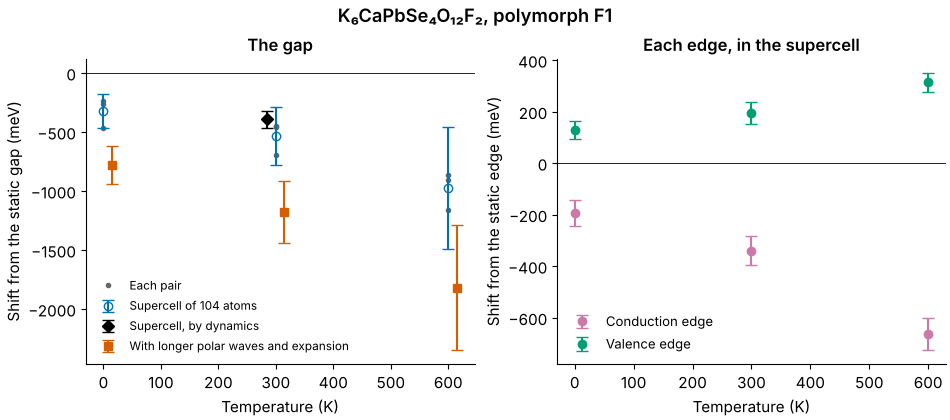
The gap's shift from its value with the atoms at rest, with its error bars (left), and each edge's shift in the main supercell, with its standard error (right). Points of one temperature are set a little apart. The diamond is measured from the potential's own structure at rest. The harmonic points at 600 K have strained bonds.

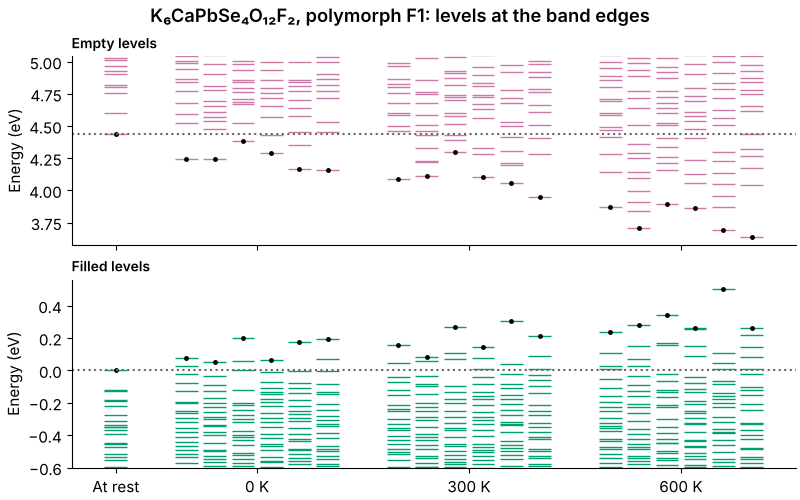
The levels at each band edge's wave vector in the main supercell, at rest and in each displaced arrangement that is used, measured from the highest filled level at rest. Black dots are the means that stand for the edges, and the dotted lines are those at rest.

### Limits

No bar covers the functional's error in the coupling, or the error of the expansion's part. Self-trapping and spin–orbit coupling are left out. Each edge is followed at one wave vector, and another may pass it.

With spin–orbit coupling this polymorph's edges, and their masses, may not be those followed here, which no bar covers.

1 of the supercell's 309 modes are imaginary or under 0.25 THz in the potential. They are given no amplitude, so their part of the harmonic shift is missing and no bar covers it.

The phonons are those of the potential's own structure, whose atoms lie up to 0.18 Å from DFT's.

At 300 and 600 K DFT's restoring work is over 1.25 times the harmonic one. The amplitudes' error is then one-sided, towards a smaller shift. Rows where it is over 1.5 times are marked as strained. At 600 K the most shortened contact, O–K, closes from 2.92 to 2.03 Å.

The row by dynamics has 8 snapshots of the potential's anharmonic motion, in which DFT's energy above rest is 1.02 times the potential's and atoms lie up to 0.99 Å from their sites. It is measured from the potential's own structure, whose gap is 4.434 eV and on which DFT's root mean square force is 0.04 eV/Å. Its bar covers that gap's difference from DFT's structure's, sampling and the choice of levels. It lacks the supercell's zero-point motion, so it can't be set against the row at 0 K.

Fröhlich's coupling constant is 15.8 for holes and 12.1 for electrons, from the masses at the very edges and summed over all polar phonons (thermally averaged masses and one effective phonon, as used for mobility, give other values). The longer polar waves are taken only to lowest order, which no bar covers.

The longer polar waves' part is for a free electron and a free hole, and would be smaller for a bound pair. Its bar is from halving and doubling the masses.

The expansion by zero-point motion is left out.

Of the two rows at 300 K the harmonic one is the main result, as it has the zero-point motion, and the one by dynamics is a check on it.

### Wall time and hardware

Phonons by finite displacements in PET-MAD, supercells of 104 and 52 atoms: 148 s of wall time on 16 virtual x86-64 CPUs (AMD EPYC), loading included
VASP, r²SCAN+rVV10, self-consistent supercell of 104 atoms: a median of 15 min of wall time each (11 to 28 over 19 runs, to the nearest minute), on 60 virtual x86-64 CPUs of shared hosts
VASP, r²SCAN+rVV10, self-consistent supercell of 52 atoms: a median of 2 min of wall time each (1 to 3 over 5 runs, to the nearest minute), on 60 virtual x86-64 CPUs of shared hosts
VASP, r²SCAN+rVV10, snapshot of the dynamics in a supercell of 104 atoms: a median of 15 min of wall time each (13 to 16 over 9 runs, to the nearest minute), on 60 virtual x86-64 CPUs of shared hosts
Molecular dynamics in PET-MAD, 104 atoms, 3800 steps: 846 s of wall time on 16 virtual x86-64 CPUs (AMD EPYC), loading included

## Molecular dynamics of K6CaPbSe4O12F2, polymorph F1

Classical molecular dynamics in a learned interatomic potential, by velocity Verlet with stochastic rescaling of the velocities and of the cell, which sample the constant-temperature, constant-pressure ensemble. It asks whether the structure survives heat, where it melts, and how its atoms move. The nuclei are classical, which overstates the heat capacity and the expansion of light or stiffly bound atoms near room temperature, and understates their motion. The potential has no explicit electrons. The runs last tens of picoseconds in small boxes, so surviving them shows that nothing happens quickly, and says nothing of slow decomposition.

Polymorph F1 has several orderings. Only F1-1 was run, and it stands for orderings that have 97% of the weight at 300 K. No run is long enough for the orderings to come to equilibrium, so each keeps the one that it began with unless atoms are seen to move.

### The box

Relaxed again in the learned potential, the cell has 52 atoms, with a = 7.325, b = 8.778 and c = 14.689 Å, α = 77.0°, β = 80.9° and γ = 75.2°. Its volume is 17.012 Å³ per atom, 0.3% more than in r²SCAN+rVV10. This is the smallest cell with its shortest edges, and all directions below refer to it.

| Atom | Element | x | y | z |
| --- | --- | --- | --- | --- |
| 1 | O | 0.0458 | 0.2236 | 0.5333 |
| 2 | O | 0.2950 | 0.2177 | 0.6470 |
| 3 | O | 0.3409 | 0.3533 | 0.9784 |
| 4 | O | 0.7334 | 0.7058 | 0.8192 |
| 5 | O | 0.1679 | 0.6378 | 0.7431 |
| 6 | O | 0.8836 | 0.8568 | 0.9119 |
| 7 | O | 0.6059 | 0.2056 | 0.7988 |
| 8 | O | 0.8440 | 0.2430 | 0.9077 |
| 9 | O | 0.8471 | 0.3847 | 0.7299 |
| 10 | O | 0.2346 | 0.8434 | 0.5872 |
| 11 | O | 0.6853 | 0.6452 | 0.0022 |
| 12 | O | 0.4987 | 0.7088 | 0.6996 |
| 13 | O | 0.1290 | 0.1498 | 0.0636 |
| 14 | O | 0.2943 | 0.2801 | 0.1613 |
| 15 | O | 0.3412 | 0.3584 | 0.4699 |
| 16 | O | 0.7289 | 0.7677 | 0.3339 |
| 17 | O | 0.1773 | 0.6132 | 0.2469 |
| 18 | O | 0.9816 | 0.7693 | 0.4442 |
| 19 | O | 0.5305 | 0.2979 | 0.2757 |
| 20 | O | 0.7897 | 0.1433 | 0.3882 |
| 21 | O | 0.8661 | 0.3588 | 0.2389 |
| 22 | O | 0.1807 | 0.7604 | 0.0700 |
| 23 | O | 0.6915 | 0.6306 | 0.5119 |
| 24 | O | 0.4163 | 0.7962 | 0.1801 |
| 25 | F | 0.2500 | 0.9930 | 0.8743 |
| 26 | F | 0.7755 | 0.9944 | 0.6057 |
| 27 | F | 0.2530 | 0.0003 | 0.3734 |
| 28 | F | 0.7741 | 0.0033 | 0.1043 |
| 29 | K | 0.5074 | 0.9993 | 0.9926 |
| 30 | K | 0.6547 | 0.3166 | 0.5872 |
| 31 | K | 0.0130 | 0.0185 | 0.7324 |
| 32 | K | 0.1985 | 0.3165 | 0.8199 |
| 33 | K | 0.5172 | 0.9838 | 0.7438 |
| 34 | K | 0.3627 | 0.6652 | 0.8961 |
| 35 | K | 0.5112 | 0.9967 | 0.4922 |
| 36 | K | 0.3717 | 0.6767 | 0.3937 |
| 37 | K | 0.6652 | 0.3321 | 0.0827 |
| 38 | K | 0.0246 | 0.9792 | 0.2428 |
| 39 | K | 0.8272 | 0.6803 | 0.1603 |
| 40 | K | 0.5194 | 0.0113 | 0.2404 |
| 41 | Ca | 0.0096 | 0.0000 | 0.9881 |
| 42 | Ca | 0.0128 | 0.9965 | 0.4886 |
| 43 | Se | 0.8568 | 0.6709 | 0.9134 |
| 44 | Se | 0.1704 | 0.3408 | 0.5619 |
| 45 | Se | 0.3306 | 0.6632 | 0.6499 |
| 46 | Se | 0.6910 | 0.3445 | 0.8286 |
| 47 | Se | 0.1684 | 0.3294 | 0.0668 |
| 48 | Se | 0.3335 | 0.6571 | 0.1490 |
| 49 | Se | 0.7005 | 0.3298 | 0.3306 |
| 50 | Se | 0.8587 | 0.6488 | 0.4181 |
| 51 | Pb | 0.8323 | 0.6537 | 0.6648 |
| 52 | Pb | 0.1968 | 0.3428 | 0.3125 |

It was repeated 2×2×1 times, which gives 208 atoms and a box 14.1 Å wide at its narrowest. The time step was 2 fs, set by the lightest atom.

### Heating until it flows

Three independent runs began at 100 K and were heated at 20 K/ps at zero pressure, with the cell free to change size and shape. The first run's table has every element. Each row is a mean over 2 ps. An element's order is the projection of its 20 strongest Bragg amplitudes on those of the crystal at rest, Re Σ F(hkl) F₀(hkl)* / Σ |F₀(hkl)|². Vibration lowers it gently, and melting takes it to 0. Its move is the mean squared shift, in Å², of its atoms' mean positions since two rows before. The order counts as lost from where its mean over the atoms stays under 0.25, which sliding layers or turning groups can bring about too. The box flows from where every element's move stays over 1.5 Å².

| T (K) | Enthalpy (meV/atom) | V (Å³/atom) | O order | F order | K order | Ca order | Se order | Pb order | Mean order | O move | F move | K move | Ca move | Se move | Pb move |
| --- | --- | --- | --- | --- | --- | --- | --- | --- | --- | --- | --- | --- | --- | --- | --- |
| 120 | 0.0 | 17.128 | 0.99 | 0.99 | 0.98 | 1.00 | 0.99 | 0.99 | 0.99 | 0.00 | 0.00 | 0.00 | 0.00 | 0.00 | 0.00 |
| 160 | 9.5 | 17.146 | 0.98 | 0.99 | 0.97 | 1.00 | 0.99 | 1.00 | 0.98 | 0.00 | 0.00 | 0.00 | 0.00 | 0.00 | 0.00 |
| 200 | 20.1 | 17.232 | 0.96 | 0.98 | 0.97 | 1.00 | 0.99 | 0.99 | 0.97 | 0.01 | 0.00 | 0.00 | 0.00 | 0.00 | 0.00 |
| 240 | 32.5 | 17.344 | 0.94 | 0.98 | 0.94 | 0.99 | 0.98 | 0.99 | 0.96 | 0.00 | 0.00 | 0.00 | 0.00 | 0.00 | 0.00 |
| 280 | 39.4 | 17.360 | 0.93 | 0.97 | 0.93 | 0.99 | 0.97 | 0.99 | 0.94 | 0.01 | 0.00 | 0.00 | 0.00 | 0.00 | 0.00 |
| 320 | 51.6 | 17.483 | 0.92 | 0.97 | 0.93 | 0.99 | 0.97 | 0.99 | 0.94 | 0.01 | 0.00 | 0.00 | 0.00 | 0.00 | 0.00 |
| 360 | 65.0 | 17.576 | 0.91 | 0.97 | 0.92 | 0.99 | 0.97 | 0.98 | 0.93 | 0.01 | 0.00 | 0.00 | 0.00 | 0.00 | 0.00 |
| 400 | 72.5 | 17.575 | 0.90 | 0.97 | 0.92 | 0.99 | 0.97 | 0.98 | 0.93 | 0.01 | 0.00 | 0.00 | 0.00 | 0.00 | 0.00 |
| 440 | 89.7 | 17.665 | 0.89 | 0.96 | 0.91 | 0.99 | 0.96 | 0.98 | 0.92 | 0.01 | 0.00 | 0.00 | 0.00 | 0.00 | 0.00 |
| 480 | 95.3 | 17.732 | 0.88 | 0.96 | 0.89 | 0.99 | 0.95 | 0.98 | 0.91 | 0.01 | 0.00 | 0.00 | 0.00 | 0.00 | 0.00 |
| 520 | 106.6 | 17.756 | 0.86 | 0.96 | 0.88 | 0.99 | 0.95 | 0.97 | 0.90 | 0.02 | 0.01 | 0.01 | 0.00 | 0.01 | 0.00 |
| 560 | 120.8 | 17.913 | 0.85 | 0.95 | 0.88 | 0.99 | 0.94 | 0.97 | 0.88 | 0.02 | 0.01 | 0.01 | 0.00 | 0.01 | 0.01 |
| 600 | 122.4 | 17.785 | 0.85 | 0.95 | 0.88 | 0.98 | 0.94 | 0.98 | 0.89 | 0.02 | 0.00 | 0.01 | 0.00 | 0.01 | 0.00 |
| 640 | 137.0 | 17.884 | 0.85 | 0.95 | 0.87 | 0.98 | 0.95 | 0.97 | 0.89 | 0.02 | 0.01 | 0.01 | 0.00 | 0.01 | 0.01 |
| 680 | 156.3 | 18.044 | 0.81 | 0.94 | 0.86 | 0.98 | 0.94 | 0.97 | 0.86 | 0.03 | 0.01 | 0.01 | 0.00 | 0.01 | 0.01 |
| 720 | 170.7 | 18.141 | 0.78 | 0.93 | 0.84 | 0.97 | 0.93 | 0.97 | 0.85 | 0.01 | 0.01 | 0.01 | 0.00 | 0.00 | 0.01 |
| 760 | 172.5 | 18.122 | 0.78 | 0.93 | 0.83 | 0.98 | 0.92 | 0.96 | 0.84 | 0.03 | 0.01 | 0.01 | 0.00 | 0.01 | 0.01 |
| 800 | 181.8 | 18.442 | 0.75 | 0.92 | 0.82 | 0.97 | 0.90 | 0.95 | 0.82 | 0.03 | 0.01 | 0.01 | 0.00 | 0.01 | 0.01 |
| 840 | 196.3 | 18.486 | 0.73 | 0.92 | 0.80 | 0.97 | 0.90 | 0.93 | 0.80 | 0.03 | 0.01 | 0.01 | 0.00 | 0.01 | 0.01 |
| 880 | 205.0 | 18.557 | 0.71 | 0.90 | 0.80 | 0.97 | 0.89 | 0.94 | 0.79 | 0.06 | 0.01 | 0.02 | 0.00 | 0.01 | 0.02 |
| 920 | 233.1 | 18.819 | 0.65 | 0.89 | 0.77 | 0.97 | 0.87 | 0.92 | 0.75 | 0.22 | 0.02 | 0.03 | 0.01 | 0.02 | 0.09 |
| 960 | 241.3 | 18.884 | 0.68 | 0.90 | 0.76 | 0.96 | 0.87 | 0.92 | 0.77 | 0.49 | 0.02 | 0.04 | 0.02 | 0.03 | 0.09 |
| 1000 | 261.0 | 19.415 | 0.61 | 0.86 | 0.72 | 0.97 | 0.84 | 0.91 | 0.71 | 0.40 | 0.02 | 0.05 | 0.01 | 0.04 | 0.13 |
| 1040 | 260.2 | 19.379 | 0.57 | 0.86 | 0.73 | 0.95 | 0.83 | 0.89 | 0.70 | 0.35 | 0.03 | 0.04 | 0.02 | 0.03 | 0.05 |
| 1080 | 276.7 | 19.486 | 0.56 | 0.86 | 0.71 | 0.96 | 0.82 | 0.88 | 0.69 | 0.41 | 0.03 | 0.07 | 0.01 | 0.05 | 0.23 |
| 1120 | 284.6 | 19.205 | 0.56 | 0.88 | 0.74 | 0.96 | 0.82 | 0.92 | 0.69 | 0.69 | 0.04 | 0.05 | 0.02 | 0.06 | 0.10 |
| 1160 | 293.7 | 18.934 | 0.60 | 0.88 | 0.73 | 0.96 | 0.84 | 0.89 | 0.71 | 0.71 | 0.03 | 0.05 | 0.01 | 0.03 | 0.15 |
| 1200 | 317.7 | 18.905 | 0.54 | 0.86 | 0.73 | 0.95 | 0.82 | 0.87 | 0.68 | 0.60 | 0.05 | 0.04 | 0.01 | 0.05 | 0.05 |
| 1240 | 331.2 | 19.534 | 0.47 | 0.84 | 0.70 | 0.94 | 0.78 | 0.87 | 0.63 | 0.93 | 0.05 | 0.05 | 0.02 | 0.04 | 0.11 |
| 1280 | 333.4 | 19.587 | 0.45 | 0.82 | 0.66 | 0.94 | 0.80 | 0.87 | 0.61 | 1.48 | 0.07 | 0.09 | 0.04 | 0.09 | 0.19 |
| 1320 | 345.3 | 19.298 | 0.42 | 0.85 | 0.69 | 0.95 | 0.81 | 0.86 | 0.61 | 1.30 | 0.05 | 0.05 | 0.04 | 0.05 | 0.13 |
| 1360 | 356.7 | 20.243 | 0.41 | 0.83 | 0.65 | 0.94 | 0.76 | 0.85 | 0.59 | 1.43 | 0.07 | 0.07 | 0.04 | 0.07 | 0.20 |
| 1400 | 384.6 | 20.588 | 0.36 | 0.79 | 0.60 | 0.92 | 0.73 | 0.83 | 0.54 | 1.09 | 0.10 | 0.10 | 0.07 | 0.09 | 0.14 |
| 1440 | 413.1 | 20.262 | 0.33 | 0.76 | 0.54 | 0.92 | 0.67 | 0.81 | 0.51 | 1.68 | 0.14 | 0.40 | 0.09 | 0.20 | 0.30 |
| 1480 | 446.5 | 20.856 | 0.23 | 0.70 | 0.46 | 0.86 | 0.54 | 0.75 | 0.41 | 2.33 | 0.33 | 0.88 | 0.23 | 0.36 | 0.78 |
| 1520 | 451.4 | 20.987 | 0.25 | 0.70 | 0.45 | 0.82 | 0.56 | 0.72 | 0.42 | 3.05 | 0.40 | 0.85 | 0.50 | 0.33 | 0.36 |
| 1560 | 447.5 | 21.350 | 0.20 | 0.65 | 0.43 | 0.82 | 0.52 | 0.74 | 0.38 | 2.83 | 0.61 | 0.51 | 0.41 | 0.48 | 0.59 |
| 1600 | 477.9 | 21.807 | 0.18 | 0.62 | 0.35 | 0.81 | 0.49 | 0.67 | 0.35 | 3.79 | 0.55 | 0.94 | 0.59 | 0.66 | 0.85 |
| 1640 | 488.4 | 22.146 | 0.09 | 0.33 | 0.15 | 0.55 | 0.19 | 0.35 | 0.16 | 4.46 | 2.59 | 3.59 | 2.89 | 1.67 | 3.09 |
| 1680 | 533.1 | 22.472 | -0.01 | 0.12 | 0.02 | 0.36 | -0.01 | 0.16 | 0.03 | 5.70 | 3.78 | 6.63 | 4.49 | 3.41 | 4.55 |
| 1720 | 558.9 | 23.426 | 0.00 | 0.04 | 0.02 | 0.22 | -0.01 | 0.16 | 0.02 | 6.88 | 5.77 | 13.23 | 4.03 | 4.59 | 2.74 |
| 1760 | 566.4 | 24.814 | 0.00 | 0.02 | 0.01 | 0.06 | 0.02 | 0.04 | 0.01 | 9.44 | 10.49 | 24.01 | 4.94 | 7.34 | 10.13 |
| 1800 | 593.3 | 24.771 | -0.01 | 0.03 | 0.00 | 0.10 | -0.01 | 0.07 | 0.00 | 16.83 | 19.23 | 32.47 | 12.77 | 15.26 | 13.28 |
| 1840 | 615.3 | 26.002 | 0.01 | 0.00 | -0.01 | 0.10 | -0.01 | -0.03 | 0.00 | 16.72 | 17.69 | 32.98 | 15.94 | 14.40 | 13.44 |
| 1880 | 629.6 | 25.926 | 0.00 | 0.04 | -0.01 | 0.11 | 0.02 | -0.01 | 0.01 | 11.42 | 18.51 | 34.47 | 9.70 | 8.96 | 15.06 |

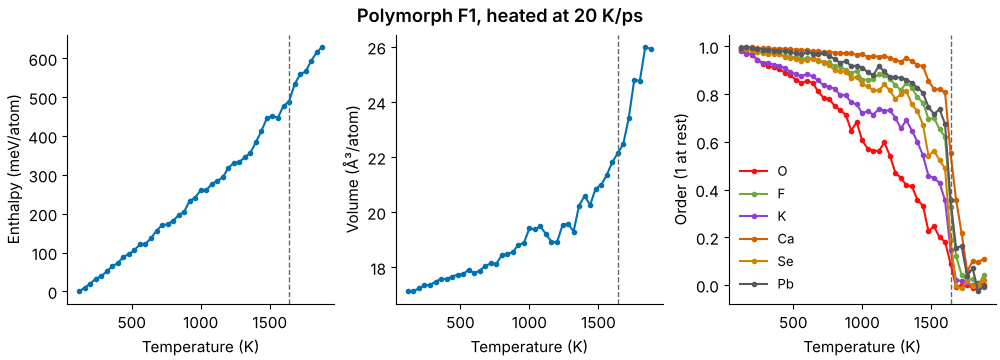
The enthalpy (from the first point), volume and each element's order as polymorph F1 is heated at 20 K/ps in the learned potential. The dashed line, at 1640 K, is where the order's mean over the atoms falls under 0.25 for good.

Heated at 20 K/ps, the crystal lost its order at about 1640 K and flowed from there. A perfect crystal with no surface superheats at this rate, so it would melt below where it flowed.

Another run, with the order's mean over the atoms, and the least move among the elements:

| T (K) | Enthalpy (meV/atom) | V (Å³/atom) | Mean order | Move |
| --- | --- | --- | --- | --- |
| 120 | 0.0 | 17.146 | 0.98 | 0.00 |
| 160 | 8.4 | 17.238 | 0.98 | 0.00 |
| 200 | 19.8 | 17.280 | 0.97 | 0.00 |
| 240 | 29.0 | 17.421 | 0.96 | 0.00 |
| 280 | 39.8 | 17.380 | 0.95 | 0.00 |
| 320 | 52.3 | 17.416 | 0.95 | 0.00 |
| 360 | 65.0 | 17.463 | 0.93 | 0.00 |
| 400 | 75.0 | 17.516 | 0.93 | 0.00 |
| 440 | 78.6 | 17.561 | 0.92 | 0.00 |
| 480 | 93.2 | 17.652 | 0.91 | 0.00 |
| 520 | 102.9 | 17.773 | 0.91 | 0.00 |
| 560 | 119.9 | 17.933 | 0.88 | 0.00 |
| 600 | 124.7 | 17.859 | 0.88 | 0.00 |
| 640 | 128.6 | 17.681 | 0.88 | 0.00 |
| 680 | 148.8 | 17.927 | 0.86 | 0.00 |
| 720 | 159.1 | 18.091 | 0.85 | 0.01 |
| 760 | 174.0 | 18.247 | 0.84 | 0.00 |
| 800 | 182.5 | 18.203 | 0.82 | 0.00 |
| 840 | 186.2 | 18.294 | 0.82 | 0.01 |
| 880 | 212.1 | 18.595 | 0.80 | 0.01 |
| 920 | 234.6 | 18.439 | 0.78 | 0.01 |
| 960 | 227.3 | 18.451 | 0.79 | 0.01 |
| 1000 | 249.8 | 18.675 | 0.75 | 0.01 |
| 1040 | 261.1 | 19.252 | 0.73 | 0.01 |
| 1080 | 278.2 | 19.269 | 0.70 | 0.02 |
| 1120 | 282.1 | 19.028 | 0.71 | 0.02 |
| 1160 | 302.7 | 19.175 | 0.72 | 0.02 |
| 1200 | 306.3 | 19.189 | 0.70 | 0.01 |
| 1240 | 316.4 | 19.089 | 0.68 | 0.02 |
| 1280 | 340.2 | 19.580 | 0.64 | 0.02 |
| 1320 | 349.1 | 19.668 | 0.61 | 0.02 |
| 1360 | 359.9 | 19.737 | 0.61 | 0.03 |
| 1400 | 379.6 | 20.276 | 0.55 | 0.06 |
| 1440 | 413.6 | 20.898 | 0.48 | 0.11 |
| 1480 | 432.0 | 21.371 | 0.35 | 0.41 |
| 1520 | 448.9 | 21.777 | 0.38 | 0.31 |
| 1560 | 471.4 | 22.170 | 0.31 | 0.55 |
| 1600 | 499.7 | 22.804 | 0.11 | 2.23 |
| 1640 | 525.7 | 23.043 | 0.02 | 5.90 |
| 1680 | 535.2 | 24.348 | 0.01 | 7.32 |
| 1720 | 578.3 | 25.220 | 0.01 | 7.82 |
| 1760 | 579.0 | 25.107 | 0.02 | 8.96 |
| 1800 | 581.5 | 25.694 | 0.00 | 7.91 |

Another run, with the order's mean over the atoms, and the least move among the elements:

| T (K) | Enthalpy (meV/atom) | V (Å³/atom) | Mean order | Move |
| --- | --- | --- | --- | --- |
| 120 | 0.0 | 17.212 | 0.98 | 0.00 |
| 160 | 9.0 | 17.211 | 0.98 | 0.00 |
| 200 | 19.6 | 17.188 | 0.97 | 0.00 |
| 240 | 29.6 | 17.302 | 0.96 | 0.00 |
| 280 | 42.2 | 17.340 | 0.96 | 0.00 |
| 320 | 55.6 | 17.412 | 0.94 | 0.00 |
| 360 | 62.5 | 17.489 | 0.94 | 0.00 |
| 400 | 72.9 | 17.541 | 0.93 | 0.00 |
| 440 | 88.0 | 17.744 | 0.92 | 0.00 |
| 480 | 94.8 | 17.701 | 0.90 | 0.00 |
| 520 | 107.6 | 17.848 | 0.89 | 0.00 |
| 560 | 118.6 | 17.822 | 0.89 | 0.00 |
| 600 | 132.4 | 18.139 | 0.87 | 0.00 |
| 640 | 150.5 | 18.186 | 0.85 | 0.00 |
| 680 | 157.7 | 18.192 | 0.83 | 0.00 |
| 720 | 165.0 | 18.151 | 0.82 | 0.00 |
| 760 | 171.3 | 18.409 | 0.83 | 0.01 |
| 800 | 183.6 | 18.254 | 0.84 | 0.00 |
| 840 | 199.3 | 18.385 | 0.81 | 0.01 |
| 880 | 207.5 | 18.400 | 0.81 | 0.00 |
| 920 | 222.9 | 18.482 | 0.81 | 0.01 |
| 960 | 229.1 | 18.520 | 0.78 | 0.00 |
| 1000 | 250.5 | 18.814 | 0.77 | 0.01 |
| 1040 | 249.9 | 18.716 | 0.77 | 0.00 |
| 1080 | 266.4 | 18.674 | 0.76 | 0.01 |
| 1120 | 288.2 | 19.380 | 0.71 | 0.02 |
| 1160 | 299.5 | 19.313 | 0.68 | 0.02 |
| 1200 | 307.1 | 19.483 | 0.66 | 0.03 |
| 1240 | 336.4 | 19.453 | 0.64 | 0.04 |
| 1280 | 354.5 | 19.791 | 0.60 | 0.07 |
| 1320 | 365.0 | 19.665 | 0.58 | 0.04 |
| 1360 | 370.1 | 19.784 | 0.57 | 0.07 |
| 1400 | 375.9 | 20.222 | 0.60 | 0.04 |
| 1440 | 408.2 | 20.805 | 0.56 | 0.10 |
| 1480 | 408.2 | 20.804 | 0.41 | 0.24 |
| 1520 | 411.8 | 20.843 | 0.46 | 0.17 |
| 1560 | 454.9 | 21.802 | 0.33 | 0.34 |
| 1600 | 498.1 | 22.094 | 0.19 | 0.60 |
| 1640 | 514.5 | 23.315 | 0.15 | 1.09 |
| 1680 | 526.6 | 23.500 | 0.06 | 4.02 |
| 1720 | 562.4 | 24.349 | 0.02 | 5.45 |
| 1760 | 576.1 | 25.743 | 0.01 | 5.79 |
| 1800 | 584.5 | 26.581 | 0.00 | 8.93 |
| 1840 | 595.8 | 26.793 | 0.01 | 11.02 |
| 1880 | 613.6 | 26.645 | 0.01 | 7.12 |

Read in the same way, the runs give:

| Run | Order lost (K) | Flows (K) |
| --- | --- | --- |
| 1 | 1640 | 1640 |
| 2 | 1600 | 1600 |
| 3 | 1600 | 1680 |

Over 3 independent heating runs the order was lost at 1613 ± 20 K. That error is the runs' scatter, and leaves out the potential's own. It is the standard error of the mean, or half the step between rows if that is larger.

### The crystal beside its own melt

A second copy of the box was melted, and cooled to 1200 K. That melt and the crystal were each followed there for 8 ps at zero pressure. The enthalpy is from the crystal at rest. Errors are from five blocks, and are doubled, since blocks so short are correlated.

|  | Enthalpy (meV/atom) | V (Å³/atom) |
| --- | --- | --- |
| Crystal | 345.7 ± 12.7 | 19.476 ± 0.328 |
| Melt | 442.0 ± 8.4 | 23.457 ± 0.267 |

So the heat of melting at that temperature is 442.0 − 345.7 = 96 ± 15 meV per atom, and the volume changes by 23.457/19.476 − 1 = 20%. A melt that is thick at that temperature may not have had time to settle, which those errors leave out.

A surface takes away the barrier to melting, so such a melt was stacked on a slab of the crystal 35.4 Å thick, cut across the b axis where that leaves the least dipole. That gave 624 atoms, 57.9 Å long, with two interfaces of 222 Å². Copies settled for 4 ps at each temperature and then ran for 40 ps at zero pressure. Melting takes up heat and freezing gives it out, so the enthalpy shows which side grows. The table has it in meV per atom, from the mean of each run's first three values.

| Time (ps) | 960 K | 1080 K | 1200 K | 1320 K | 1440 K | 1570 K |
| --- | --- | --- | --- | --- | --- | --- |
| 1 | -1.1 | -1.1 | 3.7 | -2.1 | -8.8 | 1.9 |
| 3 | 0.5 | 5.5 | -2.3 | -0.8 | -0.2 | 1.6 |
| 5 | 0.5 | -4.4 | -1.4 | 3.0 | 8.9 | -3.5 |
| 7 | -3.4 | 5.2 | 5.7 | 10.7 | 19.2 | 18.6 |
| 9 | 0.0 | 2.8 | 10.5 | 13.9 | 26.3 | 20.2 |
| 11 | 0.9 | -3.4 | 16.2 | 9.2 | 31.1 | 18.8 |
| 13 | -3.9 | -5.9 | 16.5 | 11.3 | 21.1 | 15.4 |
| 15 | -11.5 | -5.8 | 0.4 | 6.6 | 32.9 | 16.7 |
| 17 | -2.4 | -1.0 | 15.2 | 11.3 | 29.3 | 13.0 |
| 19 | -0.9 | -1.4 | 15.1 | 33.7 | 42.6 | 17.4 |
| 21 | -2.4 | 0.6 | 5.9 | 30.6 | 37.1 | 15.0 |
| 23 | -7.4 | 1.6 | 8.7 | 38.8 | 40.9 | 18.6 |
| 25 | -1.5 | 3.4 | 14.7 | 51.8 | 42.3 | 24.3 |
| 27 | -1.4 | 4.1 | 14.9 | 68.2 | 42.9 | 19.9 |
| 29 | -4.0 | 6.9 | 18.9 | 66.3 | 47.2 | 32.2 |
| 31 | 0.2 | 11.4 | 3.3 | 70.6 | 41.8 | 22.7 |
| 33 | -7.8 | 12.1 | 4.0 | 53.5 | 40.4 | 38.8 |
| 35 | -6.3 | 7.6 | -2.4 | 63.6 | 39.9 | 16.9 |
| 37 | -7.2 | 13.4 | 3.2 | 60.8 | 32.0 | 4.6 |
| 39 | -12.2 | 16.5 | 7.7 | 60.6 | 37.3 | 20.4 |

The mean of the last three values, over the heat of melting of 96 meV per atom, is the run's rise, which is about the share of the box that melted between those times. It misses what melted sooner, so it can be small in a hot run whose slab has gone. Its error is from the scatter between successive values, taken 1.6 times since they are correlated. The table also gives the share of each element's atoms in the slab that ended within 1.5 Å of where they began, and the share of the melt's atoms within 0.7 Å of the crystal's lattice, carried on beyond its faces, at the start and at the end. A run melts if its rise is over 6% and over twice its error. If instead no element kept 30% of its places, its slab counts as gone, by melting while it settled, provided that a colder run melted. Otherwise it has only left its places, as sliding would do too. It grows if half the melt ends on the lattice, or if the enthalpy fell by 6% and the share on the lattice rose by 10 points, since a cold melt also gives out heat by relaxing.

| T (K) | Rise (%) | O kept (%) | F kept (%) | K kept (%) | Ca kept (%) | Se kept (%) | Pb kept (%) | Melt on the lattice (%) | Verdict |
| --- | --- | --- | --- | --- | --- | --- | --- | --- | --- |
| 960 | -9 ± 4 | 68 | 100 | 99 | 100 | 100 | 100 | 4 to 5 | steady |
| 1080 | 13 ± 4 | 46 | 100 | 90 | 100 | 100 | 94 | 4 to 4 | melts |
| 1200 | 3 ± 7 | 35 | 100 | 78 | 100 | 98 | 88 | 3 to 2 | steady |
| 1320 | 64 ± 8 | 2 | 0 | 1 | 0 | 0 | 0 | 3 to 4 | melts |
| 1440 | 38 ± 6 | 1 | 0 | 0 | 0 | 2 | 0 | 1 to 0 | melts |
| 1570 | 14 ± 10 | 1 | 3 | 0 | 0 | 0 | 0 | 1 to 3 | slab gone |

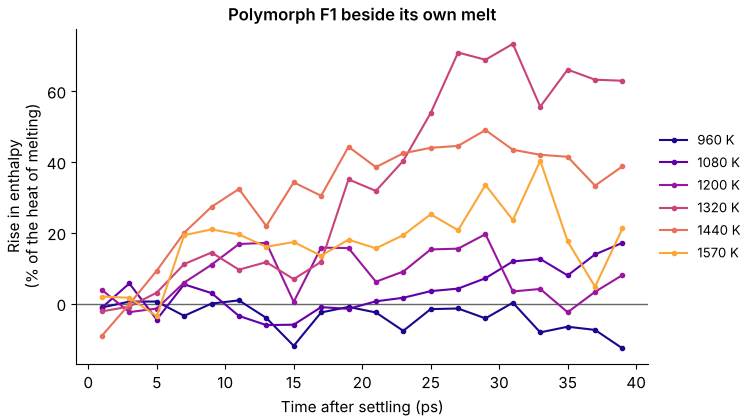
The enthalpy of a box of polymorph F1 and its melt against time, at 6 temperatures, from each run's start and as a share of the heat of melting. A rising line is melting, and a falling one is growth or a relaxing melt. A level line is a slab that neither melts nor grows, or one that has already gone. At 1570 K the slab had gone, but any rise from the run's start to its end is too small or too uncertain to show by itself that it melted.

Beside its own melt it melted from 1320 K, and at 1200 K did not clearly melt in 40 ps. It was never seen to grow, so the melting point may be well below 1320 K, and below runs in which the slab stood. A complex crystal grows far more slowly than it melts, and a slab this thin can melt a little below the bulk. This is melting to a liquid of the same composition, and a real sample may first split into other compounds, which takes longer than any of these runs.

### Runs at fixed temperatures

Independent runs began from the crystal at rest. Each settled for 10 ps and was measured for 20 ps at zero pressure, and then ran for 20 ps in its mean cell with a weak thermostat, so that the vibrations are undisturbed. The temperatures were chosen from the runs above. The enthalpy is measured from the crystal at rest, and errors are from five blocks.

| T set (K) | T found (K) | Enthalpy (meV/atom) | V (Å³/atom) | a (Å) | b (Å) | c (Å) | α (°) | β (°) | γ (°) |
| --- | --- | --- | --- | --- | --- | --- | --- | --- | --- |
| 300 | 299 | 78.5 ± 0.7 | 17.413 ± 0.025 | 7.387 ± 0.005 | 8.855 ± 0.018 | 14.799 ± 0.018 | 76.83 ± 0.09 | 80.65 ± 0.12 | 75.16 ± 0.13 |
| 525 | 526 | 139.3 ± 2.0 | 17.759 ± 0.035 | 7.448 ± 0.010 | 8.892 ± 0.018 | 14.908 ± 0.029 | 76.65 ± 0.17 | 80.49 ± 0.21 | 75.40 ± 0.16 |
| 750 | 749 | 202.0 ± 2.3 | 18.220 ± 0.066 | 7.462 ± 0.014 | 8.984 ± 0.025 | 15.037 ± 0.022 | 77.28 ± 0.22 | 80.86 ± 0.30 | 75.87 ± 0.29 |
| 1000 | 1003 | 280.0 ± 1.3 | 18.919 ± 0.072 | 7.620 ± 0.028 | 9.155 ± 0.040 | 15.049 ± 0.031 | 75.69 ± 0.17 | 82.07 ± 0.18 | 76.16 ± 0.21 |
| 1225 | 1220 | 359.3 ± 3.1 | 19.679 ± 0.091 | 7.693 ± 0.017 | 9.393 ± 0.036 | 15.011 ± 0.039 | 75.76 ± 0.49 | 82.65 ± 0.46 | 77.70 ± 0.18 |

A run that is still changing shows a drift. These are successive tenths of each measured stretch, as the enthalpy in meV per atom and V in Å³ per atom.

| Tenth | 300 K | 525 K | 750 K | 1000 K | 1225 K |
| --- | --- | --- | --- | --- | --- |
| 1 | 79.1, 17.387 | 142.6, 17.919 | 195.9, 18.173 | 278.1, 18.851 | 335.6, 19.334 |
| 2 | 77.5, 17.308 | 141.4, 17.782 | 197.5, 18.142 | 279.1, 18.876 | 364.7, 19.378 |
| 3 | 77.2, 17.363 | 136.5, 17.753 | 194.4, 18.028 | 277.0, 19.153 | 368.8, 19.838 |
| 4 | 79.1, 17.397 | 149.3, 17.880 | 203.3, 18.247 | 277.6, 19.012 | 355.5, 19.987 |
| 5 | 76.9, 17.320 | 146.7, 17.817 | 208.2, 18.386 | 279.5, 18.799 | 357.8, 19.711 |
| 6 | 75.7, 17.470 | 137.7, 17.712 | 212.2, 18.574 | 287.0, 18.792 | 363.6, 19.617 |
| 7 | 76.4, 17.421 | 141.6, 17.812 | 211.4, 18.315 | 276.9, 18.630 | 365.9, 19.737 |
| 8 | 81.7, 17.507 | 133.4, 17.583 | 190.5, 18.061 | 277.9, 18.883 | 370.9, 19.766 |
| 9 | 78.6, 17.524 | 133.2, 17.723 | 199.8, 18.185 | 282.1, 18.991 | 352.3, 19.627 |
| 10 | 82.2, 17.437 | 131.1, 17.610 | 207.2, 18.086 | 284.2, 19.202 | 357.9, 19.794 |

Straight lines were put through the runs at 300, 525, 750 and 1000 K. They take the two coldest runs, and further ones for as long as the framework stands, no element diffuses and the relaxed frame stays within 3 meV per atom of the coldest's (below). A line's slope is Σ (T − T̄) y / Σ (T − T̄)², where T is the temperature found and Σ (T − T̄)² = 272855 K². With y = ln V, the volume's expansion is 32.167/272855 = 118 ± 10 × 10⁻⁶/K. The same for a, b and c gives 41 ± 11, 47 ± 9 and 25 ± 6 × 10⁻⁶/K. With y the enthalpy in meV, the heat capacity is 78037/272855 = 0.2860 meV/K per atom, or 3.32 ± 0.07 k. The errors are from the blocks' errors, or from the points' scatter about the line where that is larger. These are means over that range with classical nuclei, and a classical harmonic crystal has exactly 3 k.

### Whether it survives

The last frame of each run was relaxed at 0 K, cell and all. A crystal that only vibrated returns to its starting energy, one that gathered defects ends above it, and an end below it is a lower structure or distortion that this box can hold. The framework counts as standing if the order's mean over the atoms is over 0.2 and some element's is over 0.3.

| T (K) | O order | F order | K order | Ca order | Se order | Pb order | Mean order | Relaxed energy (meV/atom) | Relaxed V (Å³/atom) | Atoms off their sites |
| --- | --- | --- | --- | --- | --- | --- | --- | --- | --- | --- |
| 300 | 0.93 | 0.97 | 0.94 | 0.99 | 0.97 | 0.99 | 0.94 | 0.0 | 17.011 | 0 |
| 525 | 0.86 | 0.95 | 0.89 | 0.98 | 0.95 | 0.98 | 0.90 | 0.0 | 17.007 | 0 |
| 750 | 0.78 | 0.92 | 0.84 | 0.98 | 0.92 | 0.96 | 0.84 | 0.0 | 17.013 | 0 |
| 1000 | 0.64 | 0.89 | 0.77 | 0.97 | 0.86 | 0.91 | 0.75 | 0.0 | 17.014 | 0 |
| 1225 | 0.49 | 0.83 | 0.67 | 0.93 | 0.76 | 0.87 | 0.63 | 15.3 | 17.265 | 18 O, 3 K, 2 Se |

The framework stood for 50 ps at 300, 525, 750, 1000 and 1225 K. Relaxed at 0 K, the last frame from 300, 525, 750 and 1000 K returned to the starting structure. That from 1225 K ended 15.3 meV per atom above the starting structure, with 23 atoms more than 0.7 Å from any starting site of their element. O changed place at 1000 and 1225 K without travelling far, whether by hops, by groups that turn or by a part that slid.

### Thermal motion

The atoms' paths were followed over the last 40 ps of each run.

The mean squared displacement of O, in Å²:

| Time (ps) | 300 K | 525 K | 750 K | 1000 K | 1225 K |
| --- | --- | --- | --- | --- | --- |
| 0.05 | 0.055 | 0.096 | 0.138 | 0.182 | 0.229 |
| 0.10 | 0.127 | 0.224 | 0.330 | 0.440 | 0.555 |
| 0.15 | 0.178 | 0.319 | 0.482 | 0.669 | 0.869 |
| 0.25 | 0.199 | 0.357 | 0.552 | 0.848 | 1.208 |
| 0.45 | 0.189 | 0.332 | 0.513 | 0.882 | 1.450 |
| 0.75 | 0.186 | 0.303 | 0.479 | 0.868 | 1.610 |
| 1.35 | 0.184 | 0.314 | 0.500 | 0.943 | 1.931 |
| 2.30 | 0.185 | 0.315 | 0.496 | 1.016 | 2.306 |
| 4.00 | 0.187 | 0.314 | 0.482 | 1.133 | 2.819 |
| 6.00 | 0.179 | 0.316 | 0.484 | 1.249 | 3.219 |
| 8.00 | 0.187 | 0.298 | 0.501 | 1.291 | 3.724 |
| 10.00 | 0.180 | 0.310 | 0.510 | 1.335 | 3.968 |
| 12.00 | 0.185 | 0.333 | 0.470 | 1.397 | 4.361 |
| 14.00 | 0.186 | 0.307 | 0.498 | 1.438 | 4.675 |
| 16.00 | 0.195 | 0.300 | 0.497 | 1.513 | 4.898 |

The mean squared displacement of F, in Å²:

| Time (ps) | 300 K | 525 K | 750 K | 1000 K | 1225 K |
| --- | --- | --- | --- | --- | --- |
| 0.05 | 0.066 | 0.120 | 0.173 | 0.235 | 0.292 |
| 0.10 | 0.122 | 0.217 | 0.316 | 0.433 | 0.559 |
| 0.15 | 0.116 | 0.207 | 0.312 | 0.431 | 0.595 |
| 0.25 | 0.125 | 0.224 | 0.341 | 0.472 | 0.682 |
| 0.45 | 0.114 | 0.212 | 0.331 | 0.488 | 0.775 |
| 0.75 | 0.105 | 0.189 | 0.301 | 0.467 | 0.770 |
| 1.35 | 0.110 | 0.200 | 0.317 | 0.458 | 0.781 |
| 2.30 | 0.107 | 0.194 | 0.315 | 0.469 | 0.769 |
| 4.00 | 0.108 | 0.184 | 0.298 | 0.471 | 0.770 |
| 6.00 | 0.108 | 0.192 | 0.307 | 0.453 | 0.814 |
| 8.00 | 0.103 | 0.169 | 0.296 | 0.492 | 0.773 |
| 10.00 | 0.105 | 0.186 | 0.328 | 0.442 | 0.754 |
| 12.00 | 0.101 | 0.179 | 0.310 | 0.447 | 0.806 |
| 14.00 | 0.112 | 0.202 | 0.326 | 0.477 | 0.752 |
| 16.00 | 0.103 | 0.181 | 0.305 | 0.448 | 0.760 |

The mean squared displacement of K, in Å²:

| Time (ps) | 300 K | 525 K | 750 K | 1000 K | 1225 K |
| --- | --- | --- | --- | --- | --- |
| 0.05 | 0.043 | 0.074 | 0.107 | 0.140 | 0.174 |
| 0.10 | 0.118 | 0.207 | 0.303 | 0.401 | 0.504 |
| 0.15 | 0.160 | 0.282 | 0.420 | 0.572 | 0.741 |
| 0.25 | 0.146 | 0.254 | 0.397 | 0.583 | 0.848 |
| 0.45 | 0.138 | 0.248 | 0.379 | 0.573 | 0.878 |
| 0.75 | 0.133 | 0.221 | 0.342 | 0.535 | 0.868 |
| 1.35 | 0.134 | 0.232 | 0.360 | 0.533 | 0.872 |
| 2.30 | 0.134 | 0.228 | 0.358 | 0.538 | 0.898 |
| 4.00 | 0.133 | 0.225 | 0.352 | 0.543 | 0.875 |
| 6.00 | 0.129 | 0.228 | 0.348 | 0.559 | 0.904 |
| 8.00 | 0.130 | 0.218 | 0.341 | 0.536 | 0.880 |
| 10.00 | 0.126 | 0.223 | 0.347 | 0.538 | 0.913 |
| 12.00 | 0.135 | 0.237 | 0.333 | 0.550 | 0.878 |
| 14.00 | 0.136 | 0.223 | 0.357 | 0.579 | 0.906 |
| 16.00 | 0.130 | 0.216 | 0.331 | 0.553 | 0.883 |

The mean squared displacement of Ca, in Å²:

| Time (ps) | 300 K | 525 K | 750 K | 1000 K | 1225 K |
| --- | --- | --- | --- | --- | --- |
| 0.05 | 0.028 | 0.052 | 0.077 | 0.103 | 0.132 |
| 0.10 | 0.041 | 0.076 | 0.118 | 0.169 | 0.240 |
| 0.15 | 0.050 | 0.086 | 0.131 | 0.191 | 0.286 |
| 0.25 | 0.060 | 0.104 | 0.169 | 0.252 | 0.395 |
| 0.45 | 0.059 | 0.103 | 0.158 | 0.253 | 0.446 |
| 0.75 | 0.047 | 0.084 | 0.135 | 0.224 | 0.426 |
| 1.35 | 0.053 | 0.093 | 0.146 | 0.223 | 0.434 |
| 2.30 | 0.053 | 0.087 | 0.144 | 0.221 | 0.439 |
| 4.00 | 0.050 | 0.086 | 0.144 | 0.223 | 0.433 |
| 6.00 | 0.050 | 0.089 | 0.136 | 0.225 | 0.447 |
| 8.00 | 0.052 | 0.083 | 0.139 | 0.239 | 0.446 |
| 10.00 | 0.048 | 0.095 | 0.152 | 0.202 | 0.444 |
| 12.00 | 0.045 | 0.090 | 0.142 | 0.229 | 0.458 |
| 14.00 | 0.049 | 0.096 | 0.139 | 0.213 | 0.499 |
| 16.00 | 0.050 | 0.091 | 0.124 | 0.231 | 0.438 |

The mean squared displacement of Se, in Å²:

| Time (ps) | 300 K | 525 K | 750 K | 1000 K | 1225 K |
| --- | --- | --- | --- | --- | --- |
| 0.05 | 0.016 | 0.028 | 0.040 | 0.054 | 0.069 |
| 0.10 | 0.047 | 0.080 | 0.117 | 0.159 | 0.205 |
| 0.15 | 0.071 | 0.123 | 0.184 | 0.259 | 0.346 |
| 0.25 | 0.082 | 0.143 | 0.224 | 0.348 | 0.517 |
| 0.45 | 0.071 | 0.120 | 0.189 | 0.326 | 0.555 |
| 0.75 | 0.065 | 0.105 | 0.170 | 0.296 | 0.531 |
| 1.35 | 0.069 | 0.116 | 0.184 | 0.299 | 0.552 |
| 2.30 | 0.069 | 0.112 | 0.176 | 0.300 | 0.572 |
| 4.00 | 0.067 | 0.109 | 0.168 | 0.305 | 0.599 |
| 6.00 | 0.064 | 0.107 | 0.174 | 0.320 | 0.592 |
| 8.00 | 0.067 | 0.109 | 0.177 | 0.324 | 0.627 |
| 10.00 | 0.067 | 0.113 | 0.183 | 0.309 | 0.580 |
| 12.00 | 0.063 | 0.111 | 0.168 | 0.315 | 0.598 |
| 14.00 | 0.071 | 0.118 | 0.177 | 0.310 | 0.575 |
| 16.00 | 0.068 | 0.106 | 0.160 | 0.317 | 0.573 |

The mean squared displacement of Pb, in Å²:

| Time (ps) | 300 K | 525 K | 750 K | 1000 K | 1225 K |
| --- | --- | --- | --- | --- | --- |
| 0.05 | 0.009 | 0.015 | 0.023 | 0.031 | 0.039 |
| 0.10 | 0.032 | 0.052 | 0.078 | 0.105 | 0.130 |
| 0.15 | 0.058 | 0.097 | 0.145 | 0.198 | 0.247 |
| 0.25 | 0.099 | 0.171 | 0.263 | 0.377 | 0.489 |
| 0.45 | 0.094 | 0.179 | 0.297 | 0.517 | 0.766 |
| 0.75 | 0.050 | 0.092 | 0.165 | 0.360 | 0.688 |
| 1.35 | 0.070 | 0.128 | 0.220 | 0.410 | 0.666 |
| 2.30 | 0.071 | 0.126 | 0.216 | 0.400 | 0.715 |
| 4.00 | 0.077 | 0.127 | 0.203 | 0.378 | 0.770 |
| 6.00 | 0.070 | 0.114 | 0.205 | 0.427 | 0.745 |
| 8.00 | 0.072 | 0.134 | 0.221 | 0.435 | 0.745 |
| 10.00 | 0.070 | 0.132 | 0.225 | 0.394 | 0.679 |
| 12.00 | 0.065 | 0.130 | 0.213 | 0.443 | 0.647 |
| 14.00 | 0.072 | 0.143 | 0.203 | 0.436 | 0.758 |
| 16.00 | 0.076 | 0.115 | 0.228 | 0.441 | 0.864 |

U is the variance of an atom's position along one direction, for the atoms that kept to one site, with their mean position over each picosecond within 1 Å of it, and B = 8π²U is the thermal factor that diffraction would measure. Their errors are from the scatter among copies of one site, and from how far the run was off its temperature, and are doubled, since the copies don't move independently. The counts and the furthest move compare an atom's mean position in the last picosecond with that in the first, so they leave out vibration and fast turning. D is a sixth of the slope of the mean squared displacement, between a tenth and four tenths of the run. It is resolved if it's over three times its error, from resampling the atoms, and ten atoms went beyond 2 Å, or if it's over twice its error and five went beyond 6 Å. The element then diffuses if two went beyond 6 Å, and otherwise D is an upper limit. Short of that, it changes place if any atom went beyond 2 Å, and strays if over a quarter of its atoms didn't keep to one site. Otherwise it vibrates, off its site if half its atoms ended over 0.5 Å from any.

| T (K) | Element | Atoms | Kept one site | Median from a site (Å) | U (Å²) | B (Å²) | Over 2 Å | Over 6 Å | Furthest (Å) | D (cm²/s) | Verdict |
| --- | --- | --- | --- | --- | --- | --- | --- | --- | --- | --- | --- |
| 300 | O | 96 | 96 | 0.11 | 0.0304 ± 0.0005 | 2.40 ± 0.04 | 0 | 0 | 0.3 | not resolved | vibrates |
| 300 | F | 16 | 16 | 0.05 | 0.0180 ± 0.0005 | 1.42 ± 0.04 | 0 | 0 | 0.1 | not resolved | vibrates |
| 300 | K | 48 | 48 | 0.06 | 0.0221 ± 0.0003 | 1.74 ± 0.02 | 0 | 0 | 0.2 | not resolved | vibrates |
| 300 | Ca | 8 | 8 | 0.04 | 0.0085 ± 0.0003 | 0.67 ± 0.02 | 0 | 0 | 0.1 | not resolved | vibrates |
| 300 | Se | 32 | 32 | 0.05 | 0.0111 ± 0.0002 | 0.87 ± 0.01 | 0 | 0 | 0.1 | not resolved | vibrates |
| 300 | Pb | 8 | 8 | 0.05 | 0.0117 ± 0.0005 | 0.92 ± 0.04 | 0 | 0 | 0.1 | not resolved | vibrates |
| 525 | O | 96 | 96 | 0.17 | 0.0521 ± 0.0006 | 4.11 ± 0.05 | 0 | 0 | 0.4 | not resolved | vibrates |
| 525 | F | 16 | 16 | 0.07 | 0.0327 ± 0.0006 | 2.58 ± 0.05 | 0 | 0 | 0.2 | not resolved | vibrates |
| 525 | K | 48 | 48 | 0.09 | 0.0379 ± 0.0006 | 2.99 ± 0.05 | 0 | 0 | 0.3 | not resolved | vibrates |
| 525 | Ca | 8 | 8 | 0.04 | 0.0149 ± 0.0004 | 1.17 ± 0.03 | 0 | 0 | 0.1 | not resolved | vibrates |
| 525 | Se | 32 | 32 | 0.06 | 0.0186 ± 0.0003 | 1.47 ± 0.03 | 0 | 0 | 0.1 | not resolved | vibrates |
| 525 | Pb | 8 | 8 | 0.09 | 0.0213 ± 0.0010 | 1.68 ± 0.08 | 0 | 0 | 0.2 | not resolved | vibrates |
| 750 | O | 96 | 96 | 0.24 | 0.0816 ± 0.0013 | 6.44 ± 0.10 | 0 | 0 | 0.5 | not resolved | vibrates |
| 750 | F | 16 | 16 | 0.10 | 0.0513 ± 0.0013 | 4.05 ± 0.10 | 0 | 0 | 0.2 | not resolved | vibrates |
| 750 | K | 48 | 48 | 0.13 | 0.0586 ± 0.0009 | 4.63 ± 0.07 | 0 | 0 | 0.4 | not resolved | vibrates |
| 750 | Ca | 8 | 8 | 0.05 | 0.0235 ± 0.0014 | 1.85 ± 0.11 | 0 | 0 | 0.1 | not resolved | vibrates |
| 750 | Se | 32 | 32 | 0.09 | 0.0292 ± 0.0005 | 2.31 ± 0.04 | 0 | 0 | 0.3 | not resolved | vibrates |
| 750 | Pb | 8 | 8 | 0.14 | 0.0350 ± 0.0015 | 2.76 ± 0.12 | 0 | 0 | 0.2 | not resolved | vibrates |
| 1000 | O | 96 | 56 | 0.27 | 0.1307 ± 0.0027 | 10.32 ± 0.22 | 17 | 0 | 2.9 | at most 4.84e-7 ± 1.04e-7 | changes place |
| 1000 | F | 16 | 16 | 0.13 | 0.0773 ± 0.0021 | 6.10 ± 0.17 | 0 | 0 | 0.3 | not resolved | vibrates |
| 1000 | K | 48 | 48 | 0.14 | 0.0909 ± 0.0016 | 7.17 ± 0.13 | 0 | 0 | 0.4 | not resolved | vibrates |
| 1000 | Ca | 8 | 8 | 0.05 | 0.0379 ± 0.0011 | 2.99 ± 0.09 | 0 | 0 | 0.2 | not resolved | vibrates |
| 1000 | Se | 32 | 32 | 0.12 | 0.0515 ± 0.0026 | 4.07 ± 0.21 | 0 | 0 | 0.3 | not resolved | vibrates |
| 1000 | Pb | 8 | 8 | 0.15 | 0.0694 ± 0.0080 | 5.48 ± 0.63 | 0 | 0 | 0.4 | not resolved | vibrates |
| 1225 | O | 96 | 2 | 0.51 | none | none | 62 | 0 | 3.0 | at most 2.91e-6 ± 2.15e-7 | changes place |
| 1225 | F | 16 | 16 | 0.30 | 0.1285 ± 0.0033 | 10.15 ± 0.26 | 0 | 0 | 0.7 | not resolved | vibrates |
| 1225 | K | 48 | 46 | 0.31 | 0.1476 ± 0.0035 | 11.66 ± 0.27 | 0 | 0 | 1.0 | not resolved | vibrates |
| 1225 | Ca | 8 | 8 | 0.29 | 0.0720 ± 0.0018 | 5.69 ± 0.14 | 0 | 0 | 0.5 | not resolved | vibrates |
| 1225 | Se | 32 | 24 | 0.26 | 0.0923 ± 0.0043 | 7.28 ± 0.34 | 0 | 0 | 1.4 | not resolved | vibrates |
| 1225 | Pb | 8 | 7 | 0.29 | 0.1139 ± 0.0074 | 8.99 ± 0.58 | 0 | 0 | 0.5 | not resolved | vibrates |

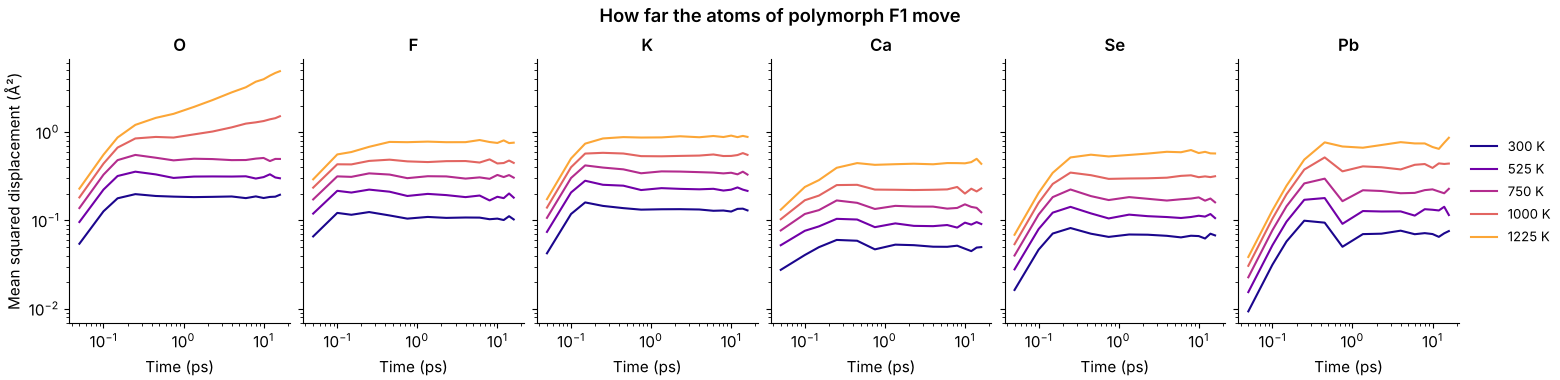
Each element's mean squared displacement against time in polymorph F1, with no defects put in. A level line is bounded motion, such as vibration or a group's turning, and one that keeps rising is hopping, diffusion or the sliding of layers or chains.

### Radial distributions

g(r) is the density of one element's atoms at a distance r from another's, over their mean density. It was gathered in the mean cell in steps of 0.05 Å, and is printed in steps of 0.1 Å from the first that isn't empty.

At 300 K:

| r (Å) | O–O | O–F | O–K | O–Ca | O–Se | O–Pb | F–F | F–K | F–Ca | F–Se | F–Pb | K–K | K–Ca | K–Se | K–Pb | Ca–Ca | Ca–Se | Ca–Pb | Se–Se | Se–Pb | Pb–Pb |
| --- | --- | --- | --- | --- | --- | --- | --- | --- | --- | --- | --- | --- | --- | --- | --- | --- | --- | --- | --- | --- | --- |
| 1.55 | 0 | 0 | 0 | 0 | 0.02 | 0 | 0 | 0 | 0 | 0 | 0 | 0 | 0 | 0 | 0 | 0 | 0 | 0 | 0 | 0 | 0 |
| 1.65 | 0 | 0 | 0 | 0 | 19.88 | 0 | 0 | 0 | 0 | 0 | 0 | 0 | 0 | 0 | 0 | 0 | 0 | 0 | 0 | 0 | 0 |
| 1.75 | 0 | 0 | 0 | 0 | 11.49 | 0 | 0 | 0 | 0 | 0 | 0 | 0 | 0 | 0 | 0 | 0 | 0 | 0 | 0 | 0 | 0 |
| 1.85 | 0 | 0 | 0 | 0 | 0.09 | 0 | 0 | 0 | 0 | 0 | 0 | 0 | 0 | 0 | 0 | 0 | 0 | 0 | 0 | 0 | 0 |
| 1.95 | 0 | 0 | 0 | 0 | 0 | 0 | 0 | 0 | 0 | 0 | 0 | 0 | 0 | 0 | 0 | 0 | 0 | 0 | 0 | 0 | 0 |
| 2.05 | 0 | 0 | 0 | 0 | 0 | 0 | 0 | 0 | 1.15 | 0 | 0 | 0 | 0 | 0 | 0 | 0 | 0 | 0 | 0 | 0 | 0 |
| 2.15 | 0 | 0 | 0 | 1.01 | 0 | 0.26 | 0 | 0 | 16.97 | 0 | 0 | 0 | 0 | 0 | 0 | 0 | 0 | 0 | 0 | 0 | 0 |
| 2.25 | 0 | 0 | 0 | 8.29 | 0 | 2.87 | 0 | 0.01 | 38.97 | 0 | 0 | 0 | 0 | 0 | 0 | 0 | 0 | 0 | 0 | 0 | 0 |
| 2.35 | 0 | 0 | 0.07 | 9.80 | 0 | 6.54 | 0 | 0.51 | 12.39 | 0 | 0 | 0 | 0 | 0 | 0 | 0 | 0 | 0 | 0 | 0 | 0 |
| 2.45 | 0.10 | 0 | 0.49 | 2.68 | 0 | 4.56 | 0 | 3.07 | 1.91 | 0 | 0.45 | 0 | 0 | 0 | 0 | 0 | 0 | 0 | 0 | 0 | 0 |
| 2.55 | 2.49 | 0 | 1.39 | 0.46 | 0 | 2.64 | 0 | 6.49 | 0 | 0 | 1.52 | 0 | 0 | 0 | 0 | 0 | 0 | 0 | 0 | 0 | 0 |
| 2.65 | 4.94 | 0.01 | 2.25 | 0.04 | 0 | 1.97 | 0 | 7.43 | 0 | 0 | 4.35 | 0 | 0 | 0 | 0 | 0 | 0 | 0 | 0 | 0 | 0 |
| 2.75 | 1.45 | 0.05 | 3.17 | 0.01 | 0.02 | 1.53 | 0 | 6.96 | 0 | 0 | 5.58 | 0 | 0 | 0 | 0 | 0 | 0 | 0 | 0 | 0 | 0 |
| 2.85 | 0.33 | 0.23 | 3.28 | 0 | 0.14 | 1.48 | 0 | 5.30 | 0 | 0 | 4.81 | 0 | 0 | 0 | 0 | 0 | 0 | 0 | 0 | 0 | 0 |
| 2.95 | 0.39 | 0.78 | 3.12 | 0 | 0.32 | 1.01 | 0 | 3.22 | 0 | 0 | 3.47 | 0 | 0 | 0 | 0 | 0 | 0 | 0 | 0 | 0 | 0 |
| 3.05 | 0.58 | 2.00 | 2.49 | 0 | 0.76 | 1.00 | 0 | 1.72 | 0 | 0 | 1.60 | 0.01 | 0 | 0.01 | 0 | 0 | 0 | 0 | 0 | 0 | 0 |
| 3.15 | 0.88 | 2.76 | 2.08 | 0 | 0.87 | 0.81 | 0 | 0.84 | 0 | 0 | 0.68 | 0.05 | 0 | 0.01 | 0 | 0 | 0 | 0 | 0 | 0 | 0 |
| 3.25 | 1.05 | 2.99 | 1.61 | 0 | 0.72 | 0.64 | 0 | 0.41 | 0 | 0 | 0.22 | 0.21 | 0.01 | 0.26 | 0.01 | 0 | 0 | 0 | 0.05 | 0.10 | 0 |
| 3.35 | 1.20 | 2.68 | 1.23 | 0 | 0.47 | 0.67 | 0 | 0.13 | 0 | 0 | 0.12 | 0.75 | 0.25 | 0.97 | 0.36 | 0 | 0 | 0 | 0.14 | 0.80 | 0 |
| 3.45 | 1.12 | 2.41 | 0.95 | 0 | 0.42 | 0.47 | 0 | 0.04 | 0 | 0 | 0 | 1.56 | 1.63 | 2.41 | 1.06 | 0 | 0.02 | 0 | 0.28 | 4.33 | 0 |
| 3.55 | 1.00 | 1.93 | 0.79 | 0.01 | 0.38 | 0.56 | 0 | 0.01 | 0 | 0 | 0 | 2.65 | 4.99 | 4.56 | 1.96 | 0 | 0.07 | 0.21 | 0.50 | 9.30 | 0 |
| 3.65 | 0.82 | 1.61 | 0.60 | 0.01 | 0.49 | 0.55 | 0 | 0 | 0 | 0 | 0 | 3.02 | 8.36 | 6.14 | 1.30 | 0 | 0.87 | 1.61 | 1.09 | 11.07 | 0 |
| 3.75 | 0.66 | 1.49 | 0.51 | 0.03 | 0.63 | 0.44 | 0 | 0.01 | 0 | 0 | 0 | 3.05 | 8.14 | 5.90 | 1.36 | 0 | 3.45 | 4.34 | 1.65 | 8.67 | 0 |
| 3.85 | 0.58 | 1.47 | 0.39 | 0.07 | 0.87 | 0.34 | 0 | 0 | 0 | 0.01 | 0 | 2.82 | 4.94 | 4.62 | 2.29 | 0 | 8.26 | 8.00 | 1.97 | 4.42 | 0 |
| 3.95 | 0.58 | 1.30 | 0.35 | 0.14 | 0.97 | 0.15 | 0 | 0 | 0 | 0.01 | 0 | 2.54 | 1.81 | 2.88 | 3.24 | 0 | 7.92 | 6.06 | 2.13 | 1.36 | 0 |
| 4.05 | 0.55 | 1.20 | 0.32 | 0.40 | 1.11 | 0.17 | 0 | 0 | 0 | 0.17 | 0 | 1.88 | 0.33 | 1.82 | 3.37 | 0 | 2.74 | 3.04 | 1.72 | 0.26 | 0 |
| 4.15 | 0.52 | 1.15 | 0.34 | 0.72 | 1.13 | 0.20 | 0 | 0 | 0 | 0.46 | 0 | 1.34 | 0.10 | 1.19 | 2.55 | 0 | 0.45 | 0.48 | 1.08 | 0.07 | 0 |
| 4.25 | 0.51 | 1.11 | 0.37 | 1.29 | 1.07 | 0.43 | 0.22 | 0 | 0 | 1.61 | 0 | 0.86 | 0.05 | 0.79 | 1.84 | 0 | 0.01 | 0.20 | 0.73 | 0 | 0 |
| 4.35 | 0.53 | 1.09 | 0.48 | 1.74 | 1.08 | 1.08 | 1.18 | 0 | 0 | 3.27 | 0 | 0.48 | 0 | 0.29 | 1.19 | 0 | 0 | 0 | 0.26 | 0 | 0 |
| 4.45 | 0.63 | 0.98 | 0.66 | 1.79 | 1.04 | 1.73 | 3.93 | 0 | 0 | 4.79 | 0 | 0.46 | 0.03 | 0.09 | 0.90 | 0 | 0 | 0 | 0.26 | 0 | 0 |
| 4.55 | 0.88 | 1.00 | 0.76 | 1.51 | 1.05 | 2.01 | 2.57 | 0 | 0 | 4.80 | 0 | 0.46 | 0.27 | 0.02 | 0.61 | 0 | 0 | 0 | 0.54 | 0 | 0 |
| 4.65 | 1.20 | 0.86 | 0.94 | 1.18 | 1.22 | 2.30 | 0.86 | 0 | 0 | 4.70 | 0 | 0.40 | 0.85 | 0 | 0.41 | 0 | 0 | 0 | 1.37 | 0 | 0 |
| 4.75 | 1.32 | 0.87 | 1.14 | 1.01 | 1.32 | 2.01 | 0.16 | 0.01 | 0 | 4.58 | 0 | 0.39 | 1.81 | 0 | 0.18 | 0 | 0 | 0 | 2.23 | 0 | 0 |
| 4.85 | 1.38 | 0.88 | 1.32 | 1.12 | 1.43 | 1.74 | 0.19 | 0 | 0 | 3.85 | 0 | 0.36 | 1.41 | 0 | 0.10 | 0 | 0 | 0 | 1.89 | 0 | 0 |
| 4.95 | 1.42 | 0.90 | 1.48 | 1.22 | 1.34 | 1.43 | 1.14 | 0.02 | 0 | 2.71 | 0 | 0.40 | 0.71 | 0 | 0.28 | 0 | 0 | 0 | 1.22 | 0 | 0 |
| 5.05 | 1.38 | 0.99 | 1.67 | 1.34 | 1.25 | 1.12 | 2.31 | 0.13 | 0 | 1.48 | 0.03 | 0.32 | 0.17 | 0 | 0.46 | 0 | 0 | 0 | 0.58 | 0 | 0 |
| 5.15 | 1.40 | 1.10 | 1.65 | 1.65 | 1.10 | 0.92 | 2.41 | 0.48 | 0 | 0.66 | 0.10 | 0.28 | 0.16 | 0.01 | 0.77 | 0 | 0.03 | 0 | 0.55 | 0 | 0 |
| 5.25 | 1.38 | 1.13 | 1.54 | 2.10 | 1.02 | 0.88 | 1.52 | 1.13 | 0 | 0.21 | 0.41 | 0.28 | 0.16 | 0.05 | 0.83 | 0 | 0.20 | 0 | 0.74 | 0 | 0 |
| 5.35 | 1.39 | 1.17 | 1.38 | 2.09 | 0.98 | 0.92 | 1.19 | 2.03 | 0 | 0.06 | 0.89 | 0.48 | 0.28 | 0.11 | 1.30 | 0 | 0.54 | 0 | 0.92 | 0 | 0 |
| 5.45 | 1.41 | 1.14 | 1.11 | 2.02 | 0.90 | 0.77 | 1.54 | 2.71 | 0 | 0.02 | 2.31 | 0.68 | 0.47 | 0.20 | 1.49 | 0 | 1.22 | 0 | 0.71 | 0 | 0 |
| 5.55 | 1.33 | 1.12 | 0.94 | 1.63 | 0.87 | 0.59 | 1.94 | 2.75 | 0.01 | 0.07 | 2.65 | 1.00 | 0.60 | 0.20 | 1.65 | 0 | 1.62 | 0 | 0.85 | 0 | 0 |
| 5.65 | 1.24 | 0.97 | 0.78 | 1.27 | 0.74 | 0.55 | 1.96 | 2.18 | 0.07 | 0.23 | 2.31 | 1.07 | 0.70 | 0.20 | 1.44 | 0 | 1.31 | 0 | 1.08 | 0 | 0 |
| 5.75 | 1.13 | 0.87 | 0.75 | 1.04 | 0.59 | 0.36 | 1.43 | 1.54 | 0.19 | 0.56 | 1.64 | 1.11 | 0.61 | 0.15 | 1.21 | 0 | 0.63 | 0 | 1.19 | 0 | 0 |
| 5.85 | 1.04 | 0.64 | 0.77 | 0.83 | 0.62 | 0.34 | 1.15 | 1.30 | 0.93 | 1.19 | 1.20 | 1.09 | 0.40 | 0.20 | 1.07 | 0 | 0.29 | 0 | 1.39 | 0 | 0 |
| 5.95 | 0.93 | 0.51 | 0.85 | 0.75 | 0.73 | 0.45 | 0.89 | 1.43 | 1.91 | 1.89 | 1.03 | 1.26 | 0.21 | 0.38 | 1.38 | 0 | 0.30 | 0 | 1.79 | 0 | 0.05 |

At 525 K:

| r (Å) | O–O | O–F | O–K | O–Ca | O–Se | O–Pb | F–F | F–K | F–Ca | F–Se | F–Pb | K–K | K–Ca | K–Se | K–Pb | Ca–Ca | Ca–Se | Ca–Pb | Se–Se | Se–Pb | Pb–Pb |
| --- | --- | --- | --- | --- | --- | --- | --- | --- | --- | --- | --- | --- | --- | --- | --- | --- | --- | --- | --- | --- | --- |
| 1.55 | 0 | 0 | 0 | 0 | 0.25 | 0 | 0 | 0 | 0 | 0 | 0 | 0 | 0 | 0 | 0 | 0 | 0 | 0 | 0 | 0 | 0 |
| 1.65 | 0 | 0 | 0 | 0 | 18.01 | 0 | 0 | 0 | 0 | 0 | 0 | 0 | 0 | 0 | 0 | 0 | 0 | 0 | 0 | 0 | 0 |
| 1.75 | 0 | 0 | 0 | 0 | 13.32 | 0 | 0 | 0 | 0 | 0 | 0 | 0 | 0 | 0 | 0 | 0 | 0 | 0 | 0 | 0 | 0 |
| 1.85 | 0 | 0 | 0 | 0 | 0.40 | 0 | 0 | 0 | 0 | 0 | 0 | 0 | 0 | 0 | 0 | 0 | 0 | 0 | 0 | 0 | 0 |
| 1.95 | 0 | 0 | 0 | 0 | 0.01 | 0 | 0 | 0 | 0 | 0 | 0 | 0 | 0 | 0 | 0 | 0 | 0 | 0 | 0 | 0 | 0 |
| 2.05 | 0 | 0 | 0 | 0.11 | 0 | 0.02 | 0 | 0 | 2.89 | 0 | 0 | 0 | 0 | 0 | 0 | 0 | 0 | 0 | 0 | 0 | 0 |
| 2.15 | 0 | 0 | 0 | 2.11 | 0 | 0.54 | 0 | 0 | 19.64 | 0 | 0 | 0 | 0 | 0 | 0 | 0 | 0 | 0 | 0 | 0 | 0 |
| 2.25 | 0 | 0 | 0.01 | 6.39 | 0 | 3.51 | 0 | 0.10 | 28.94 | 0 | 0.09 | 0 | 0 | 0 | 0 | 0 | 0 | 0 | 0 | 0 | 0 |
| 2.35 | 0.02 | 0 | 0.16 | 7.79 | 0 | 5.13 | 0 | 1.09 | 15.93 | 0 | 0.33 | 0 | 0 | 0 | 0 | 0 | 0 | 0 | 0 | 0 | 0 |
| 2.45 | 0.39 | 0 | 0.69 | 3.96 | 0 | 4.09 | 0 | 3.45 | 3.86 | 0 | 1.45 | 0 | 0 | 0 | 0 | 0 | 0 | 0 | 0 | 0 | 0 |
| 2.55 | 2.51 | 0.01 | 1.59 | 1.48 | 0 | 2.99 | 0 | 5.70 | 0.78 | 0 | 3.26 | 0 | 0 | 0 | 0 | 0 | 0 | 0 | 0 | 0 | 0 |
| 2.65 | 3.85 | 0.05 | 2.45 | 0.37 | 0.02 | 2.09 | 0 | 6.68 | 0.13 | 0 | 3.52 | 0 | 0 | 0 | 0 | 0 | 0 | 0 | 0 | 0 | 0 |
| 2.75 | 2.02 | 0.14 | 2.95 | 0.09 | 0.02 | 1.49 | 0 | 5.80 | 0 | 0 | 4.42 | 0 | 0 | 0 | 0 | 0 | 0 | 0 | 0 | 0 | 0 |
| 2.85 | 0.54 | 0.45 | 3.01 | 0.02 | 0.14 | 1.30 | 0 | 4.80 | 0.06 | 0 | 4.03 | 0 | 0 | 0 | 0 | 0 | 0 | 0 | 0 | 0 | 0 |
| 2.95 | 0.47 | 1.02 | 2.68 | 0.01 | 0.31 | 1.20 | 0 | 3.33 | 0 | 0 | 2.28 | 0.01 | 0 | 0 | 0 | 0 | 0 | 0 | 0 | 0 | 0 |
| 3.05 | 0.63 | 1.94 | 2.40 | 0 | 0.59 | 0.91 | 0 | 2.17 | 0 | 0 | 2.18 | 0.03 | 0 | 0.03 | 0 | 0 | 0 | 0 | 0 | 0 | 0 |
| 3.15 | 0.81 | 2.34 | 1.91 | 0 | 0.67 | 0.86 | 0 | 1.43 | 0 | 0 | 1.39 | 0.21 | 0 | 0.13 | 0.02 | 0 | 0 | 0 | 0 | 0 | 0 |
| 3.25 | 0.95 | 2.61 | 1.59 | 0 | 0.66 | 0.73 | 0 | 0.82 | 0 | 0 | 0.35 | 0.41 | 0.22 | 0.54 | 0.07 | 0 | 0 | 0 | 0.03 | 0.41 | 0 |
| 3.35 | 1.05 | 2.59 | 1.30 | 0 | 0.59 | 0.64 | 0 | 0.53 | 0 | 0 | 0.25 | 0.93 | 0.71 | 1.38 | 0.39 | 0 | 0 | 0 | 0.10 | 1.42 | 0 |
| 3.45 | 1.04 | 2.36 | 1.06 | 0.02 | 0.52 | 0.72 | 0 | 0.18 | 0 | 0 | 0.04 | 1.55 | 2.25 | 2.82 | 0.80 | 0 | 0.04 | 0 | 0.40 | 4.29 | 0 |
| 3.55 | 0.97 | 2.06 | 0.87 | 0.01 | 0.49 | 0.57 | 0 | 0.06 | 0 | 0 | 0 | 2.23 | 4.19 | 3.98 | 1.58 | 0 | 0.31 | 0.79 | 0.55 | 7.47 | 0 |
| 3.65 | 0.84 | 1.72 | 0.68 | 0.01 | 0.58 | 0.56 | 0 | 0.03 | 0 | 0 | 0 | 2.64 | 6.25 | 4.92 | 1.38 | 0 | 0.98 | 2.33 | 0.95 | 8.92 | 0 |
| 3.75 | 0.74 | 1.59 | 0.56 | 0.08 | 0.63 | 0.43 | 0 | 0.01 | 0 | 0 | 0 | 2.88 | 6.44 | 4.98 | 1.84 | 0 | 3.42 | 3.99 | 1.45 | 7.79 | 0 |
| 3.85 | 0.64 | 1.49 | 0.49 | 0.08 | 0.73 | 0.37 | 0 | 0 | 0 | 0.01 | 0 | 2.66 | 5.51 | 4.22 | 2.12 | 0 | 6.10 | 5.77 | 1.55 | 5.20 | 0 |
| 3.95 | 0.58 | 1.29 | 0.43 | 0.26 | 0.84 | 0.32 | 0 | 0 | 0 | 0.20 | 0 | 2.23 | 3.05 | 3.27 | 2.72 | 0 | 7.22 | 5.65 | 1.93 | 3.08 | 0 |
| 4.05 | 0.59 | 1.28 | 0.36 | 0.42 | 0.96 | 0.25 | 0 | 0 | 0 | 0.31 | 0 | 1.97 | 1.36 | 2.52 | 3.02 | 0 | 4.07 | 3.48 | 1.70 | 1.34 | 0 |
| 4.15 | 0.60 | 1.11 | 0.38 | 0.77 | 0.96 | 0.32 | 0.03 | 0 | 0 | 0.89 | 0 | 1.48 | 0.53 | 1.59 | 2.29 | 0 | 1.30 | 1.77 | 1.32 | 0.49 | 0 |
| 4.25 | 0.54 | 0.98 | 0.43 | 1.11 | 1.07 | 0.56 | 0.23 | 0 | 0 | 1.58 | 0 | 1.06 | 0.18 | 1.02 | 2.26 | 0 | 0.43 | 0.46 | 0.80 | 0.08 | 0 |
| 4.35 | 0.63 | 0.98 | 0.50 | 1.32 | 1.13 | 0.99 | 1.72 | 0 | 0 | 2.78 | 0 | 0.78 | 0.04 | 0.55 | 1.58 | 0 | 0.07 | 0.05 | 0.64 | 0.01 | 0 |
| 4.45 | 0.73 | 0.87 | 0.64 | 1.53 | 1.26 | 1.30 | 2.76 | 0 | 0 | 3.94 | 0 | 0.57 | 0.17 | 0.20 | 1.11 | 0 | 0.02 | 0 | 0.44 | 0.01 | 0 |
| 4.55 | 0.85 | 0.90 | 0.76 | 1.53 | 1.20 | 1.95 | 2.55 | 0 | 0 | 4.54 | 0 | 0.48 | 0.39 | 0.08 | 0.79 | 0 | 0.01 | 0 | 0.76 | 0 | 0 |
| 4.65 | 1.11 | 1.02 | 0.95 | 1.39 | 1.29 | 2.00 | 1.22 | 0.01 | 0 | 4.70 | 0 | 0.43 | 0.75 | 0.02 | 0.38 | 0 | 0 | 0 | 1.34 | 0 | 0 |
| 4.75 | 1.22 | 0.99 | 1.13 | 1.32 | 1.38 | 2.08 | 0.53 | 0.01 | 0 | 4.28 | 0 | 0.40 | 1.21 | 0.01 | 0.25 | 0 | 0 | 0 | 1.64 | 0 | 0 |
| 4.85 | 1.29 | 0.96 | 1.28 | 1.28 | 1.31 | 1.71 | 0.29 | 0.03 | 0 | 3.68 | 0 | 0.37 | 1.19 | 0 | 0.25 | 0 | 0 | 0 | 1.52 | 0 | 0 |
| 4.95 | 1.34 | 1.01 | 1.48 | 1.24 | 1.26 | 1.38 | 0.99 | 0.11 | 0 | 2.80 | 0.04 | 0.36 | 0.99 | 0 | 0.33 | 0 | 0.01 | 0 | 1.34 | 0 | 0 |
| 5.05 | 1.39 | 0.99 | 1.45 | 1.40 | 1.21 | 1.19 | 1.67 | 0.27 | 0 | 1.89 | 0.05 | 0.35 | 0.42 | 0 | 0.47 | 0 | 0.04 | 0 | 1.01 | 0 | 0 |
| 5.15 | 1.39 | 1.11 | 1.46 | 1.60 | 1.12 | 1.07 | 1.89 | 0.68 | 0 | 1.17 | 0.16 | 0.34 | 0.30 | 0.02 | 0.67 | 0 | 0.11 | 0 | 0.65 | 0 | 0 |
| 5.25 | 1.36 | 1.16 | 1.51 | 1.74 | 1.01 | 1.04 | 2.00 | 1.16 | 0 | 0.60 | 0.58 | 0.41 | 0.17 | 0.04 | 0.93 | 0 | 0.26 | 0 | 0.64 | 0 | 0 |
| 5.35 | 1.38 | 1.20 | 1.39 | 1.89 | 0.97 | 0.94 | 1.54 | 1.63 | 0 | 0.25 | 1.04 | 0.51 | 0.32 | 0.09 | 1.17 | 0 | 0.49 | 0 | 0.74 | 0 | 0 |
| 5.45 | 1.38 | 1.09 | 1.15 | 1.77 | 0.91 | 0.83 | 1.62 | 2.11 | 0 | 0.11 | 1.57 | 0.67 | 0.37 | 0.16 | 1.46 | 0 | 1.16 | 0 | 0.84 | 0 | 0 |
| 5.55 | 1.32 | 1.10 | 1.02 | 1.51 | 0.85 | 0.65 | 1.39 | 2.24 | 0.07 | 0.18 | 2.10 | 0.77 | 0.54 | 0.20 | 1.40 | 0 | 1.04 | 0 | 1.07 | 0 | 0 |
| 5.65 | 1.26 | 1.00 | 0.90 | 1.45 | 0.78 | 0.52 | 1.80 | 2.16 | 0.06 | 0.33 | 2.29 | 1.06 | 0.54 | 0.19 | 1.26 | 0 | 1.21 | 0 | 1.07 | 0 | 0 |
| 5.75 | 1.16 | 0.91 | 0.81 | 1.22 | 0.72 | 0.49 | 1.52 | 1.84 | 0.43 | 0.61 | 1.76 | 1.04 | 0.51 | 0.20 | 1.30 | 0 | 0.82 | 0 | 1.17 | 0 | 0 |
| 5.85 | 1.08 | 0.69 | 0.83 | 0.99 | 0.68 | 0.50 | 1.21 | 1.68 | 0.94 | 1.02 | 1.69 | 1.12 | 0.50 | 0.23 | 1.25 | 0 | 0.59 | 0 | 1.29 | 0.01 | 0.05 |
| 5.95 | 0.93 | 0.57 | 0.81 | 0.87 | 0.75 | 0.53 | 0.94 | 1.63 | 1.52 | 1.44 | 1.75 | 1.11 | 0.34 | 0.40 | 1.36 | 0 | 0.60 | 0 | 1.69 | 0.01 | 0.05 |

At 750 K:

| r (Å) | O–O | O–F | O–K | O–Ca | O–Se | O–Pb | F–F | F–K | F–Ca | F–Se | F–Pb | K–K | K–Ca | K–Se | K–Pb | Ca–Ca | Ca–Se | Ca–Pb | Se–Se | Se–Pb | Pb–Pb |
| --- | --- | --- | --- | --- | --- | --- | --- | --- | --- | --- | --- | --- | --- | --- | --- | --- | --- | --- | --- | --- | --- |
| 1.55 | 0 | 0 | 0 | 0 | 0.64 | 0 | 0 | 0 | 0 | 0 | 0 | 0 | 0 | 0 | 0 | 0 | 0 | 0 | 0 | 0 | 0 |
| 1.65 | 0 | 0 | 0 | 0 | 17.33 | 0 | 0 | 0 | 0 | 0 | 0 | 0 | 0 | 0 | 0 | 0 | 0 | 0 | 0 | 0 | 0 |
| 1.75 | 0 | 0 | 0 | 0 | 13.71 | 0 | 0 | 0 | 0 | 0 | 0 | 0 | 0 | 0 | 0 | 0 | 0 | 0 | 0 | 0 | 0 |
| 1.85 | 0 | 0 | 0 | 0 | 1.01 | 0 | 0 | 0 | 0.13 | 0 | 0 | 0 | 0 | 0 | 0 | 0 | 0 | 0 | 0 | 0 | 0 |
| 1.95 | 0 | 0 | 0 | 0 | 0.01 | 0 | 0 | 0 | 0.24 | 0 | 0 | 0 | 0 | 0 | 0 | 0 | 0 | 0 | 0 | 0 | 0 |
| 2.05 | 0 | 0 | 0 | 0.29 | 0 | 0.07 | 0 | 0 | 6.68 | 0 | 0 | 0 | 0 | 0 | 0 | 0 | 0 | 0 | 0 | 0 | 0 |
| 2.15 | 0 | 0 | 0 | 2.26 | 0 | 1.13 | 0 | 0 | 18.83 | 0 | 0 | 0 | 0 | 0 | 0 | 0 | 0 | 0 | 0 | 0 | 0 |
| 2.25 | 0 | 0 | 0.03 | 5.79 | 0 | 3.27 | 0 | 0.35 | 22.03 | 0 | 0.27 | 0 | 0 | 0 | 0 | 0 | 0 | 0 | 0 | 0 | 0 |
| 2.35 | 0.05 | 0 | 0.34 | 6.63 | 0 | 4.07 | 0 | 1.41 | 14.70 | 0 | 1.10 | 0 | 0 | 0 | 0 | 0 | 0 | 0 | 0 | 0 | 0 |
| 2.45 | 0.55 | 0.01 | 0.95 | 4.19 | 0 | 4.39 | 0 | 3.54 | 7.53 | 0 | 2.60 | 0 | 0 | 0 | 0 | 0 | 0 | 0 | 0 | 0 | 0 |
| 2.55 | 2.37 | 0.03 | 1.79 | 2.09 | 0.01 | 2.91 | 0 | 5.32 | 2.25 | 0 | 3.33 | 0 | 0 | 0 | 0 | 0 | 0 | 0 | 0 | 0 | 0 |
| 2.65 | 3.52 | 0.11 | 2.30 | 0.78 | 0.01 | 2.29 | 0 | 5.74 | 0.87 | 0 | 3.22 | 0 | 0 | 0 | 0 | 0 | 0 | 0 | 0 | 0 | 0 |
| 2.75 | 2.16 | 0.35 | 2.83 | 0.38 | 0.05 | 1.72 | 0 | 5.46 | 0.19 | 0 | 2.61 | 0 | 0 | 0 | 0 | 0 | 0 | 0 | 0 | 0 | 0 |
| 2.85 | 0.85 | 0.65 | 2.65 | 0.09 | 0.16 | 1.15 | 0 | 4.39 | 0 | 0 | 3.43 | 0.01 | 0 | 0.01 | 0 | 0 | 0 | 0 | 0 | 0 | 0 |
| 2.95 | 0.47 | 1.15 | 2.36 | 0.05 | 0.26 | 1.37 | 0 | 3.04 | 0 | 0 | 2.00 | 0.02 | 0 | 0.02 | 0 | 0 | 0 | 0 | 0 | 0 | 0 |
| 3.05 | 0.65 | 1.61 | 2.15 | 0 | 0.43 | 0.99 | 0 | 2.38 | 0 | 0 | 1.53 | 0.10 | 0.03 | 0.11 | 0.02 | 0 | 0 | 0 | 0 | 0 | 0 |
| 3.15 | 0.73 | 2.15 | 1.84 | 0.01 | 0.51 | 0.88 | 0 | 1.65 | 0 | 0 | 1.38 | 0.24 | 0.06 | 0.27 | 0.05 | 0 | 0.02 | 0 | 0 | 0.14 | 0 |
| 3.25 | 0.90 | 2.46 | 1.60 | 0 | 0.56 | 0.67 | 0 | 1.15 | 0 | 0 | 1.31 | 0.57 | 0.42 | 0.79 | 0.19 | 0 | 0 | 0 | 0.01 | 0.46 | 0 |
| 3.35 | 0.97 | 2.49 | 1.34 | 0.03 | 0.59 | 0.69 | 0 | 0.78 | 0 | 0.01 | 0.63 | 1.08 | 0.89 | 1.65 | 0.35 | 0 | 0.02 | 0 | 0.11 | 2.07 | 0 |
| 3.45 | 0.88 | 2.01 | 1.14 | 0.02 | 0.60 | 0.56 | 0 | 0.49 | 0 | 0.01 | 0.12 | 1.52 | 2.04 | 2.43 | 0.86 | 0 | 0.10 | 0.31 | 0.26 | 3.74 | 0 |
| 3.55 | 0.90 | 2.13 | 0.95 | 0.06 | 0.57 | 0.63 | 0 | 0.31 | 0 | 0 | 0.15 | 1.83 | 4.36 | 3.68 | 1.11 | 0 | 0.50 | 0.67 | 0.43 | 6.34 | 0 |
| 3.65 | 0.83 | 1.88 | 0.80 | 0.07 | 0.54 | 0.55 | 0 | 0.14 | 0 | 0.03 | 0.21 | 2.32 | 5.34 | 4.18 | 1.48 | 0 | 1.25 | 1.27 | 0.70 | 7.45 | 0 |
| 3.75 | 0.75 | 1.65 | 0.66 | 0.08 | 0.68 | 0.44 | 0 | 0.09 | 0 | 0.07 | 0.07 | 2.34 | 5.02 | 4.49 | 2.09 | 0 | 3.31 | 3.48 | 1.28 | 7.34 | 0 |
| 3.85 | 0.70 | 1.41 | 0.57 | 0.20 | 0.71 | 0.42 | 0 | 0.07 | 0 | 0.08 | 0 | 2.43 | 4.98 | 4.01 | 2.23 | 0 | 5.85 | 4.57 | 1.43 | 5.26 | 0 |
| 3.95 | 0.63 | 1.38 | 0.52 | 0.30 | 0.74 | 0.38 | 0 | 0.02 | 0 | 0.31 | 0.03 | 2.40 | 3.34 | 3.23 | 2.36 | 0 | 6.25 | 4.77 | 1.65 | 3.36 | 0 |
| 4.05 | 0.63 | 1.26 | 0.45 | 0.51 | 0.89 | 0.43 | 0.06 | 0.01 | 0 | 0.58 | 0 | 1.93 | 2.39 | 2.80 | 2.68 | 0 | 4.08 | 3.56 | 1.60 | 2.31 | 0 |
| 4.15 | 0.62 | 1.15 | 0.47 | 0.75 | 0.96 | 0.42 | 0.11 | 0 | 0 | 1.05 | 0 | 1.61 | 1.38 | 1.97 | 2.49 | 0 | 1.92 | 2.41 | 1.43 | 1.41 | 0 |
| 4.25 | 0.69 | 1.08 | 0.49 | 0.92 | 1.04 | 0.55 | 0.78 | 0 | 0 | 1.99 | 0 | 1.29 | 0.51 | 1.35 | 1.97 | 0 | 0.80 | 1.73 | 1.02 | 0.54 | 0 |
| 4.35 | 0.69 | 1.03 | 0.54 | 1.23 | 1.12 | 0.95 | 1.32 | 0 | 0 | 2.62 | 0 | 0.95 | 0.21 | 0.83 | 1.75 | 0 | 0.27 | 0.70 | 0.85 | 0.21 | 0 |
| 4.45 | 0.79 | 0.91 | 0.66 | 1.39 | 1.22 | 1.24 | 2.05 | 0 | 0 | 3.29 | 0 | 0.77 | 0.27 | 0.41 | 1.25 | 0 | 0.08 | 0.43 | 0.84 | 0.10 | 0 |
| 4.55 | 0.88 | 0.94 | 0.77 | 1.55 | 1.28 | 1.58 | 2.00 | 0.01 | 0 | 4.03 | 0 | 0.59 | 0.36 | 0.21 | 0.82 | 0 | 0.02 | 0.18 | 0.89 | 0.05 | 0 |
| 4.65 | 1.03 | 1.03 | 0.94 | 1.45 | 1.30 | 1.82 | 1.83 | 0.01 | 0 | 4.05 | 0 | 0.48 | 0.72 | 0.11 | 0.57 | 0 | 0 | 0 | 1.18 | 0.01 | 0 |
| 4.75 | 1.10 | 0.98 | 1.05 | 1.46 | 1.36 | 1.96 | 0.83 | 0.01 | 0 | 4.16 | 0.02 | 0.46 | 0.98 | 0.05 | 0.55 | 0 | 0 | 0 | 1.26 | 0 | 0 |
| 4.85 | 1.25 | 0.99 | 1.27 | 1.36 | 1.29 | 1.83 | 0.80 | 0.10 | 0 | 3.33 | 0 | 0.36 | 1.00 | 0.01 | 0.35 | 0 | 0 | 0 | 1.53 | 0 | 0 |
| 4.95 | 1.27 | 1.02 | 1.37 | 1.29 | 1.22 | 1.50 | 0.71 | 0.20 | 0 | 2.92 | 0.08 | 0.40 | 0.86 | 0.02 | 0.41 | 0 | 0 | 0 | 1.26 | 0 | 0 |
| 5.05 | 1.31 | 1.10 | 1.42 | 1.25 | 1.21 | 1.34 | 1.18 | 0.50 | 0 | 2.24 | 0.26 | 0.36 | 0.68 | 0.01 | 0.54 | 0 | 0.01 | 0 | 1.14 | 0 | 0 |
| 5.15 | 1.32 | 1.20 | 1.39 | 1.37 | 1.13 | 1.04 | 1.70 | 0.60 | 0 | 1.51 | 0.25 | 0.42 | 0.52 | 0.02 | 0.57 | 0 | 0.06 | 0 | 0.92 | 0 | 0 |
| 5.25 | 1.40 | 1.10 | 1.40 | 1.40 | 1.05 | 1.01 | 1.81 | 1.02 | 0 | 0.89 | 0.37 | 0.50 | 0.38 | 0.04 | 0.80 | 0 | 0.12 | 0 | 0.86 | 0 | 0 |
| 5.35 | 1.35 | 1.12 | 1.32 | 1.54 | 1.01 | 0.98 | 2.26 | 1.39 | 0 | 0.59 | 0.84 | 0.56 | 0.33 | 0.05 | 0.99 | 0 | 0.39 | 0 | 0.78 | 0 | 0 |
| 5.45 | 1.32 | 1.03 | 1.17 | 1.62 | 0.95 | 0.88 | 1.70 | 1.79 | 0.06 | 0.39 | 1.47 | 0.63 | 0.40 | 0.11 | 1.18 | 0 | 0.61 | 0 | 0.92 | 0 | 0 |
| 5.55 | 1.28 | 1.04 | 1.09 | 1.68 | 0.88 | 0.66 | 1.93 | 1.89 | 0.17 | 0.24 | 1.82 | 0.80 | 0.47 | 0.14 | 1.22 | 0 | 0.86 | 0 | 0.98 | 0 | 0 |
| 5.65 | 1.27 | 1.01 | 0.98 | 1.50 | 0.81 | 0.63 | 1.12 | 2.05 | 0.21 | 0.30 | 1.43 | 0.83 | 0.53 | 0.18 | 1.46 | 0 | 1.09 | 0 | 0.95 | 0 | 0 |
| 5.75 | 1.17 | 0.89 | 0.85 | 1.35 | 0.77 | 0.56 | 1.33 | 1.98 | 0.53 | 0.52 | 2.07 | 0.87 | 0.44 | 0.24 | 1.38 | 0 | 0.87 | 0 | 1.17 | 0 | 0.11 |
| 5.85 | 1.08 | 0.80 | 0.83 | 1.13 | 0.74 | 0.58 | 1.03 | 1.88 | 1.07 | 0.76 | 2.07 | 1.10 | 0.44 | 0.28 | 1.30 | 0 | 1.08 | 0 | 1.26 | 0 | 0.05 |
| 5.95 | 1.02 | 0.65 | 0.86 | 1.02 | 0.84 | 0.61 | 0.90 | 1.74 | 1.49 | 0.96 | 1.60 | 1.15 | 0.34 | 0.44 | 1.35 | 0 | 1.27 | 0 | 1.31 | 0 | 0.11 |

At 1000 K:

| r (Å) | O–O | O–F | O–K | O–Ca | O–Se | O–Pb | F–F | F–K | F–Ca | F–Se | F–Pb | K–K | K–Ca | K–Se | K–Pb | Ca–Ca | Ca–Se | Ca–Pb | Se–Se | Se–Pb | Pb–Pb |
| --- | --- | --- | --- | --- | --- | --- | --- | --- | --- | --- | --- | --- | --- | --- | --- | --- | --- | --- | --- | --- | --- |
| 1.55 | 0 | 0 | 0 | 0 | 1.19 | 0 | 0 | 0 | 0 | 0 | 0 | 0 | 0 | 0 | 0 | 0 | 0 | 0 | 0 | 0 | 0 |
| 1.65 | 0 | 0 | 0 | 0 | 16.83 | 0 | 0 | 0 | 0 | 0 | 0 | 0 | 0 | 0 | 0 | 0 | 0 | 0 | 0 | 0 | 0 |
| 1.75 | 0 | 0 | 0 | 0 | 13.75 | 0 | 0 | 0 | 0 | 0 | 0 | 0 | 0 | 0 | 0 | 0 | 0 | 0 | 0 | 0 | 0 |
| 1.85 | 0 | 0 | 0 | 0 | 1.98 | 0 | 0 | 0 | 0 | 0 | 0 | 0 | 0 | 0 | 0 | 0 | 0 | 0 | 0 | 0 | 0 |
| 1.95 | 0 | 0 | 0 | 0.06 | 0.05 | 0 | 0 | 0 | 0.63 | 0 | 0 | 0 | 0 | 0 | 0 | 0 | 0 | 0 | 0 | 0 | 0 |
| 2.05 | 0 | 0 | 0 | 0.57 | 0.01 | 0.30 | 0 | 0 | 6.59 | 0 | 0 | 0 | 0 | 0 | 0 | 0 | 0 | 0 | 0 | 0 | 0 |
| 2.15 | 0 | 0 | 0.01 | 2.39 | 0 | 1.63 | 0 | 0.07 | 17.01 | 0 | 0.31 | 0 | 0 | 0 | 0 | 0 | 0 | 0 | 0 | 0 | 0 |
| 2.25 | 0.01 | 0 | 0.09 | 5.22 | 0 | 3.52 | 0 | 0.56 | 19.19 | 0 | 0.96 | 0 | 0 | 0 | 0 | 0 | 0 | 0 | 0 | 0 | 0 |
| 2.35 | 0.09 | 0 | 0.42 | 5.60 | 0 | 4.12 | 0 | 1.88 | 15.30 | 0 | 1.85 | 0 | 0 | 0 | 0 | 0 | 0 | 0 | 0 | 0 | 0 |
| 2.45 | 0.83 | 0.03 | 1.16 | 4.30 | 0.01 | 3.68 | 0 | 3.35 | 8.88 | 0 | 2.36 | 0 | 0 | 0 | 0 | 0 | 0 | 0 | 0 | 0 | 0 |
| 2.55 | 2.18 | 0.03 | 1.91 | 2.53 | 0 | 2.94 | 0 | 4.28 | 3.55 | 0 | 2.78 | 0 | 0 | 0 | 0 | 0 | 0 | 0 | 0 | 0 | 0 |
| 2.65 | 3.13 | 0.23 | 2.39 | 1.00 | 0.02 | 2.06 | 0 | 4.92 | 1.96 | 0 | 2.35 | 0 | 0 | 0 | 0 | 0 | 0 | 0 | 0 | 0 | 0 |
| 2.75 | 2.31 | 0.42 | 2.59 | 0.67 | 0.06 | 1.75 | 0 | 5.02 | 0.65 | 0 | 2.58 | 0.01 | 0 | 0 | 0 | 0 | 0 | 0 | 0 | 0 | 0 |
| 2.85 | 1.10 | 0.81 | 2.56 | 0.27 | 0.14 | 1.24 | 0 | 4.16 | 0.42 | 0 | 2.40 | 0.01 | 0.02 | 0.02 | 0 | 0 | 0 | 0 | 0 | 0 | 0 |
| 2.95 | 0.60 | 1.21 | 2.14 | 0.18 | 0.19 | 1.10 | 0 | 2.98 | 0.11 | 0 | 1.92 | 0.07 | 0 | 0.06 | 0 | 0 | 0 | 0 | 0 | 0.03 | 0 |
| 3.05 | 0.59 | 1.59 | 1.94 | 0.13 | 0.22 | 0.89 | 0 | 2.49 | 0.10 | 0 | 1.63 | 0.11 | 0.02 | 0.23 | 0 | 0 | 0 | 0 | 0.03 | 0.13 | 0 |
| 3.15 | 0.69 | 1.95 | 1.66 | 0.07 | 0.35 | 0.94 | 0 | 1.94 | 0.05 | 0 | 1.58 | 0.28 | 0.21 | 0.50 | 0.08 | 0 | 0.05 | 0 | 0.01 | 0.69 | 0 |
| 3.25 | 0.83 | 2.19 | 1.48 | 0.06 | 0.49 | 0.66 | 0 | 1.52 | 0.05 | 0 | 1.02 | 0.64 | 0.47 | 1.00 | 0.17 | 0 | 0.09 | 0.09 | 0.08 | 1.50 | 0 |
| 3.35 | 0.82 | 2.19 | 1.27 | 0.07 | 0.49 | 0.81 | 0 | 1.08 | 0 | 0.03 | 0.96 | 0.93 | 1.30 | 1.72 | 0.33 | 0 | 0.29 | 0.35 | 0.13 | 1.96 | 0 |
| 3.45 | 0.81 | 2.17 | 1.13 | 0.08 | 0.58 | 0.70 | 0 | 0.76 | 0 | 0.07 | 0.49 | 1.35 | 2.09 | 2.48 | 0.59 | 0 | 0.49 | 0.41 | 0.23 | 3.35 | 0 |
| 3.55 | 0.82 | 1.83 | 0.93 | 0.07 | 0.60 | 0.71 | 0 | 0.52 | 0 | 0.09 | 0.23 | 1.57 | 3.31 | 3.30 | 1.28 | 0 | 0.91 | 1.16 | 0.31 | 4.81 | 0 |
| 3.65 | 0.80 | 1.64 | 0.80 | 0.08 | 0.70 | 0.50 | 0 | 0.37 | 0 | 0.08 | 0.33 | 2.12 | 3.86 | 3.66 | 1.53 | 0 | 2.09 | 2.13 | 0.48 | 6.39 | 0 |
| 3.75 | 0.75 | 1.56 | 0.79 | 0.17 | 0.67 | 0.55 | 0 | 0.26 | 0 | 0.15 | 0.25 | 2.24 | 4.46 | 3.69 | 2.11 | 0 | 3.58 | 3.76 | 0.77 | 5.35 | 0 |
| 3.85 | 0.76 | 1.38 | 0.67 | 0.20 | 0.71 | 0.61 | 0 | 0.15 | 0 | 0.35 | 0.13 | 2.17 | 3.96 | 3.58 | 2.31 | 0 | 4.76 | 4.24 | 0.85 | 4.65 | 0 |
| 3.95 | 0.72 | 1.33 | 0.66 | 0.33 | 0.81 | 0.56 | 0.03 | 0.06 | 0 | 0.55 | 0.03 | 2.11 | 3.75 | 3.30 | 2.16 | 0 | 5.29 | 2.76 | 1.28 | 3.37 | 0 |
| 4.05 | 0.75 | 1.24 | 0.61 | 0.58 | 0.85 | 0.51 | 0.03 | 0.06 | 0 | 0.84 | 0.06 | 2.03 | 2.75 | 2.71 | 2.11 | 0 | 3.81 | 3.82 | 1.32 | 2.69 | 0 |
| 4.15 | 0.72 | 1.27 | 0.59 | 0.68 | 0.91 | 0.60 | 0.26 | 0.04 | 0 | 1.33 | 0.06 | 1.82 | 1.99 | 2.36 | 2.37 | 0 | 2.01 | 1.70 | 1.46 | 2.08 | 0 |
| 4.25 | 0.69 | 1.15 | 0.63 | 0.99 | 1.05 | 0.69 | 0.62 | 0.01 | 0 | 1.96 | 0.03 | 1.40 | 1.25 | 1.64 | 1.85 | 0 | 1.34 | 1.95 | 1.28 | 1.26 | 0 |
| 4.35 | 0.77 | 1.21 | 0.65 | 1.20 | 1.07 | 0.90 | 1.37 | 0 | 0 | 2.48 | 0.03 | 1.13 | 0.80 | 1.10 | 1.61 | 0 | 0.45 | 1.25 | 1.19 | 1.05 | 0 |
| 4.45 | 0.81 | 1.00 | 0.70 | 1.23 | 1.22 | 0.98 | 1.63 | 0 | 0 | 3.12 | 0 | 0.91 | 0.73 | 0.81 | 1.30 | 0 | 0.25 | 0.74 | 0.97 | 0.54 | 0 |
| 4.55 | 0.91 | 1.05 | 0.78 | 1.34 | 1.25 | 1.32 | 1.98 | 0.02 | 0 | 3.60 | 0 | 0.71 | 0.48 | 0.49 | 0.98 | 0 | 0.10 | 0.33 | 1.02 | 0.51 | 0 |
| 4.65 | 0.96 | 1.08 | 0.90 | 1.48 | 1.23 | 1.61 | 1.57 | 0.03 | 0 | 3.79 | 0 | 0.62 | 0.60 | 0.26 | 0.82 | 0 | 0.05 | 0.05 | 0.98 | 0.34 | 0 |
| 4.75 | 1.00 | 1.04 | 1.00 | 1.51 | 1.31 | 1.59 | 0.87 | 0.03 | 0 | 3.62 | 0 | 0.47 | 0.70 | 0.17 | 0.75 | 0 | 0.02 | 0.18 | 1.15 | 0.13 | 0 |
| 4.85 | 1.09 | 1.07 | 1.20 | 1.59 | 1.27 | 1.67 | 0.85 | 0.09 | 0 | 3.23 | 0.04 | 0.46 | 0.74 | 0.08 | 0.64 | 0 | 0 | 0.08 | 1.26 | 0.09 | 0 |
| 4.95 | 1.17 | 1.03 | 1.23 | 1.39 | 1.20 | 1.52 | 0.82 | 0.26 | 0 | 2.67 | 0.20 | 0.49 | 0.88 | 0.06 | 0.55 | 0 | 0 | 0.04 | 1.47 | 0.06 | 0 |
| 5.05 | 1.27 | 1.18 | 1.28 | 1.23 | 1.19 | 1.31 | 1.04 | 0.36 | 0 | 2.37 | 0.23 | 0.46 | 0.85 | 0.03 | 0.70 | 0 | 0.03 | 0 | 1.29 | 0.02 | 0 |
| 5.15 | 1.29 | 1.16 | 1.32 | 1.21 | 1.12 | 1.13 | 1.44 | 0.64 | 0 | 1.59 | 0.24 | 0.47 | 0.62 | 0.02 | 0.62 | 0 | 0.04 | 0 | 1.22 | 0.01 | 0 |
| 5.25 | 1.31 | 1.19 | 1.35 | 1.17 | 1.05 | 1.00 | 1.49 | 0.87 | 0 | 1.33 | 0.44 | 0.49 | 0.65 | 0.04 | 0.84 | 0 | 0.14 | 0 | 1.15 | 0.01 | 0 |
| 5.35 | 1.31 | 1.15 | 1.23 | 1.14 | 0.99 | 1.01 | 1.71 | 1.01 | 0.02 | 0.86 | 0.68 | 0.61 | 0.55 | 0.06 | 0.82 | 0 | 0.21 | 0 | 0.98 | 0 | 0 |
| 5.45 | 1.28 | 1.17 | 1.18 | 1.31 | 1.01 | 0.93 | 1.93 | 1.40 | 0.08 | 0.70 | 1.12 | 0.68 | 0.46 | 0.06 | 0.97 | 0 | 0.40 | 0 | 1.09 | 0 | 0 |
| 5.55 | 1.25 | 1.07 | 1.13 | 1.32 | 0.91 | 0.79 | 1.87 | 1.63 | 0.29 | 0.46 | 1.24 | 0.79 | 0.45 | 0.13 | 1.11 | 0 | 0.56 | 0 | 1.26 | 0 | 0 |
| 5.65 | 1.21 | 1.04 | 1.07 | 1.27 | 0.90 | 0.77 | 1.92 | 1.71 | 0.44 | 0.40 | 1.65 | 0.77 | 0.50 | 0.18 | 1.20 | 0 | 0.67 | 0 | 1.03 | 0 | 0.12 |
| 5.75 | 1.17 | 0.94 | 1.01 | 1.22 | 0.85 | 0.83 | 1.39 | 1.88 | 0.72 | 0.42 | 1.72 | 0.83 | 0.42 | 0.25 | 1.21 | 0 | 0.83 | 0.03 | 1.09 | 0.01 | 0.18 |
| 5.85 | 1.11 | 0.82 | 0.91 | 1.20 | 0.92 | 0.74 | 1.36 | 2.03 | 1.00 | 0.56 | 2.13 | 0.93 | 0.45 | 0.32 | 1.35 | 0 | 1.07 | 0.03 | 1.16 | 0.04 | 0.11 |
| 5.95 | 1.06 | 0.73 | 0.89 | 1.27 | 0.94 | 0.67 | 1.08 | 1.93 | 1.55 | 0.63 | 1.93 | 1.04 | 0.52 | 0.45 | 1.53 | 0 | 1.31 | 0.11 | 1.19 | 0.06 | 0.38 |

At 1225 K:

| r (Å) | O–O | O–F | O–K | O–Ca | O–Se | O–Pb | F–F | F–K | F–Ca | F–Se | F–Pb | K–K | K–Ca | K–Se | K–Pb | Ca–Ca | Ca–Se | Ca–Pb | Se–Se | Se–Pb | Pb–Pb |
| --- | --- | --- | --- | --- | --- | --- | --- | --- | --- | --- | --- | --- | --- | --- | --- | --- | --- | --- | --- | --- | --- |
| 1.55 | 0 | 0 | 0 | 0 | 1.89 | 0 | 0 | 0 | 0 | 0 | 0 | 0 | 0 | 0 | 0 | 0 | 0 | 0 | 0 | 0 | 0 |
| 1.65 | 0 | 0 | 0 | 0 | 16.57 | 0 | 0 | 0 | 0 | 0 | 0 | 0 | 0 | 0 | 0 | 0 | 0 | 0 | 0 | 0 | 0 |
| 1.75 | 0 | 0 | 0 | 0 | 13.80 | 0 | 0 | 0 | 0 | 0 | 0 | 0 | 0 | 0 | 0 | 0 | 0 | 0 | 0 | 0 | 0 |
| 1.85 | 0 | 0 | 0 | 0 | 2.59 | 0 | 0 | 0 | 0 | 0 | 0 | 0 | 0 | 0 | 0 | 0 | 0 | 0 | 0 | 0 | 0 |
| 1.95 | 0 | 0 | 0 | 0.04 | 0.26 | 0.02 | 0 | 0 | 0.93 | 0 | 0 | 0 | 0 | 0 | 0 | 0 | 0 | 0 | 0 | 0 | 0 |
| 2.05 | 0 | 0 | 0 | 0.76 | 0.02 | 0.36 | 0 | 0 | 8.09 | 0 | 0.12 | 0 | 0 | 0 | 0 | 0 | 0 | 0 | 0 | 0 | 0 |
| 2.15 | 0 | 0 | 0.02 | 2.88 | 0 | 2.00 | 0 | 0.24 | 14.92 | 0 | 0.43 | 0 | 0 | 0 | 0 | 0 | 0 | 0 | 0 | 0 | 0 |
| 2.25 | 0.02 | 0 | 0.16 | 4.45 | 0 | 3.23 | 0 | 0.90 | 21.53 | 0 | 1.71 | 0 | 0 | 0 | 0 | 0 | 0 | 0 | 0 | 0 | 0 |
| 2.35 | 0.17 | 0.02 | 0.62 | 4.83 | 0 | 4.23 | 0 | 2.28 | 13.59 | 0 | 2.29 | 0 | 0 | 0 | 0 | 0 | 0 | 0 | 0 | 0 | 0 |
| 2.45 | 1.01 | 0.06 | 1.51 | 3.32 | 0 | 3.35 | 0 | 2.83 | 7.75 | 0 | 2.71 | 0 | 0 | 0 | 0 | 0 | 0 | 0 | 0 | 0 | 0 |
| 2.55 | 2.29 | 0.13 | 1.91 | 2.72 | 0.02 | 2.72 | 0 | 4.51 | 4.96 | 0 | 1.96 | 0 | 0 | 0 | 0 | 0 | 0 | 0 | 0 | 0 | 0 |
| 2.65 | 2.78 | 0.38 | 2.27 | 1.75 | 0.02 | 2.02 | 0 | 4.44 | 2.60 | 0 | 1.66 | 0.01 | 0 | 0 | 0 | 0 | 0 | 0 | 0 | 0 | 0 |
| 2.75 | 2.33 | 0.52 | 2.37 | 0.85 | 0.05 | 1.80 | 0 | 4.03 | 1.14 | 0 | 1.89 | 0.01 | 0 | 0.01 | 0 | 0 | 0 | 0 | 0 | 0 | 0 |
| 2.85 | 1.30 | 0.85 | 2.38 | 0.55 | 0.15 | 1.33 | 0 | 3.56 | 0.56 | 0 | 1.69 | 0.04 | 0 | 0.04 | 0 | 0 | 0 | 0 | 0 | 0 | 0 |
| 2.95 | 0.71 | 1.26 | 1.94 | 0.37 | 0.17 | 1.18 | 0 | 2.86 | 0.24 | 0.03 | 1.10 | 0.17 | 0.02 | 0.16 | 0 | 0 | 0.09 | 0 | 0 | 0.17 | 0 |
| 3.05 | 0.59 | 1.54 | 1.89 | 0.35 | 0.21 | 0.97 | 0 | 2.60 | 0.27 | 0.01 | 1.21 | 0.22 | 0.11 | 0.39 | 0 | 0 | 0.08 | 0 | 0.01 | 0.46 | 0 |
| 3.15 | 0.58 | 1.67 | 1.55 | 0.17 | 0.32 | 0.93 | 0 | 1.91 | 0.10 | 0.03 | 0.87 | 0.44 | 0.34 | 0.75 | 0.03 | 0 | 0.18 | 0 | 0.03 | 1.08 | 0 |
| 3.25 | 0.68 | 1.96 | 1.36 | 0.24 | 0.38 | 0.89 | 0 | 1.66 | 0.05 | 0.01 | 1.20 | 0.65 | 0.72 | 1.25 | 0.17 | 0 | 0.36 | 0.09 | 0.06 | 1.66 | 0 |
| 3.35 | 0.71 | 2.06 | 1.23 | 0.13 | 0.39 | 0.79 | 0 | 1.26 | 0 | 0.06 | 1.13 | 0.99 | 1.13 | 1.93 | 0.39 | 0 | 0.59 | 0.27 | 0.03 | 2.90 | 0 |
| 3.45 | 0.76 | 1.79 | 1.09 | 0.14 | 0.49 | 0.69 | 0 | 1.05 | 0.04 | 0.08 | 0.98 | 1.20 | 2.22 | 2.53 | 0.64 | 0 | 1.15 | 0.77 | 0.15 | 3.46 | 0 |
| 3.55 | 0.84 | 1.83 | 1.00 | 0.26 | 0.56 | 0.58 | 0 | 0.57 | 0 | 0.20 | 0.93 | 1.49 | 2.66 | 2.91 | 1.29 | 0 | 1.76 | 1.37 | 0.27 | 4.12 | 0 |
| 3.65 | 0.80 | 1.72 | 0.87 | 0.25 | 0.53 | 0.53 | 0 | 0.53 | 0 | 0.36 | 0.46 | 1.77 | 3.54 | 3.09 | 1.20 | 0 | 2.73 | 1.61 | 0.44 | 4.12 | 0 |
| 3.75 | 0.79 | 1.63 | 0.79 | 0.21 | 0.65 | 0.53 | 0 | 0.45 | 0 | 0.39 | 0.47 | 1.97 | 3.70 | 3.22 | 1.51 | 0 | 3.74 | 2.53 | 0.51 | 4.55 | 0 |
| 3.85 | 0.75 | 1.58 | 0.77 | 0.36 | 0.69 | 0.63 | 0.07 | 0.26 | 0 | 0.51 | 0.38 | 1.84 | 3.65 | 3.02 | 2.03 | 0 | 3.93 | 3.64 | 0.58 | 4.49 | 0 |
| 3.95 | 0.77 | 1.47 | 0.72 | 0.47 | 0.74 | 0.52 | 0.10 | 0.26 | 0 | 0.72 | 0.16 | 2.03 | 3.25 | 3.10 | 2.12 | 0 | 3.64 | 2.94 | 0.88 | 3.04 | 0 |
| 4.05 | 0.76 | 1.24 | 0.69 | 0.58 | 0.81 | 0.61 | 0.09 | 0.17 | 0 | 1.19 | 0.12 | 1.69 | 2.75 | 2.64 | 2.20 | 0 | 3.54 | 2.30 | 0.88 | 2.61 | 0 |
| 4.15 | 0.76 | 1.28 | 0.70 | 0.71 | 0.91 | 0.76 | 0.41 | 0.10 | 0 | 1.57 | 0.09 | 1.66 | 2.44 | 2.22 | 2.09 | 0 | 2.15 | 2.43 | 1.10 | 1.98 | 0 |
| 4.25 | 0.77 | 1.15 | 0.71 | 0.87 | 0.98 | 0.74 | 0.73 | 0.10 | 0 | 1.96 | 0.20 | 1.52 | 1.75 | 1.73 | 1.98 | 0 | 1.14 | 1.69 | 1.09 | 1.69 | 0 |
| 4.35 | 0.82 | 1.19 | 0.70 | 0.93 | 1.08 | 1.12 | 1.48 | 0.07 | 0 | 2.45 | 0.13 | 1.27 | 1.28 | 1.33 | 1.70 | 0 | 0.66 | 1.78 | 1.20 | 1.29 | 0 |
| 4.45 | 0.80 | 1.14 | 0.81 | 1.21 | 1.14 | 1.02 | 1.80 | 0.09 | 0 | 2.86 | 0.10 | 1.06 | 1.13 | 1.01 | 1.45 | 0 | 0.44 | 0.98 | 1.31 | 0.94 | 0 |
| 4.55 | 0.89 | 1.11 | 0.84 | 1.34 | 1.24 | 1.32 | 1.57 | 0.06 | 0 | 3.04 | 0.07 | 0.89 | 0.77 | 0.74 | 1.32 | 0 | 0.22 | 0.74 | 1.50 | 0.79 | 0 |
| 4.65 | 0.93 | 1.03 | 0.92 | 1.39 | 1.29 | 1.43 | 1.20 | 0.08 | 0 | 3.31 | 0.02 | 0.81 | 0.67 | 0.52 | 1.18 | 0 | 0.22 | 0.66 | 1.53 | 0.68 | 0 |
| 4.75 | 1.05 | 1.15 | 1.01 | 1.42 | 1.21 | 1.45 | 1.22 | 0.17 | 0 | 2.99 | 0.09 | 0.69 | 0.83 | 0.37 | 0.82 | 0 | 0.07 | 0.50 | 1.29 | 0.38 | 0 |
| 4.85 | 1.06 | 1.03 | 1.12 | 1.48 | 1.28 | 1.48 | 1.08 | 0.22 | 0 | 2.96 | 0.09 | 0.63 | 0.84 | 0.29 | 0.82 | 0 | 0.11 | 0.35 | 1.29 | 0.37 | 0 |
| 4.95 | 1.07 | 1.06 | 1.18 | 1.27 | 1.22 | 1.33 | 1.04 | 0.32 | 0 | 2.62 | 0.19 | 0.55 | 0.88 | 0.21 | 0.66 | 0 | 0.03 | 0.13 | 1.27 | 0.22 | 0.08 |
| 5.05 | 1.10 | 1.15 | 1.22 | 1.19 | 1.23 | 1.16 | 1.00 | 0.43 | 0.02 | 2.20 | 0.20 | 0.60 | 0.67 | 0.13 | 0.71 | 0 | 0.06 | 0.08 | 1.25 | 0.18 | 0.08 |
| 5.15 | 1.15 | 1.13 | 1.28 | 1.26 | 1.16 | 1.11 | 1.25 | 0.59 | 0.04 | 2.07 | 0.56 | 0.58 | 0.70 | 0.14 | 0.71 | 0 | 0.09 | 0.12 | 1.28 | 0.10 | 0 |
| 5.25 | 1.20 | 1.13 | 1.25 | 1.08 | 1.07 | 0.98 | 1.72 | 0.87 | 0.09 | 1.38 | 0.63 | 0.57 | 0.70 | 0.11 | 0.70 | 0 | 0.07 | 0 | 1.22 | 0.11 | 0 |
| 5.35 | 1.23 | 1.09 | 1.17 | 1.14 | 0.99 | 0.90 | 1.39 | 1.04 | 0.11 | 1.28 | 0.77 | 0.66 | 0.60 | 0.08 | 0.92 | 0 | 0.14 | 0 | 1.15 | 0.04 | 0 |
| 5.45 | 1.26 | 1.16 | 1.13 | 1.10 | 1.00 | 0.93 | 1.54 | 1.26 | 0.17 | 0.81 | 1.03 | 0.66 | 0.59 | 0.10 | 1.03 | 0 | 0.22 | 0 | 1.25 | 0.06 | 0 |
| 5.55 | 1.22 | 1.06 | 1.10 | 1.20 | 0.96 | 0.87 | 1.44 | 1.45 | 0.33 | 0.72 | 1.19 | 0.69 | 0.43 | 0.15 | 0.94 | 0 | 0.31 | 0 | 1.17 | 0.05 | 0 |
| 5.65 | 1.19 | 1.03 | 1.02 | 1.19 | 0.96 | 0.82 | 1.95 | 1.63 | 0.57 | 0.55 | 1.01 | 0.74 | 0.56 | 0.21 | 1.14 | 0 | 0.43 | 0.10 | 1.10 | 0.04 | 0 |
| 5.75 | 1.18 | 0.99 | 0.99 | 1.19 | 0.96 | 0.90 | 1.28 | 1.72 | 0.91 | 0.39 | 1.57 | 0.80 | 0.50 | 0.29 | 1.26 | 0 | 0.51 | 0.06 | 1.20 | 0.05 | 0 |
| 5.85 | 1.11 | 0.88 | 0.99 | 1.18 | 0.96 | 0.80 | 1.40 | 1.74 | 1.15 | 0.48 | 1.74 | 0.78 | 0.52 | 0.38 | 1.29 | 0 | 0.91 | 0.06 | 1.14 | 0.09 | 0.12 |
| 5.95 | 1.09 | 0.74 | 0.97 | 1.21 | 1.00 | 0.81 | 1.03 | 1.86 | 1.03 | 0.46 | 1.68 | 0.94 | 0.40 | 0.48 | 1.25 | 0 | 1.16 | 0.29 | 1.13 | 0.14 | 0.12 |

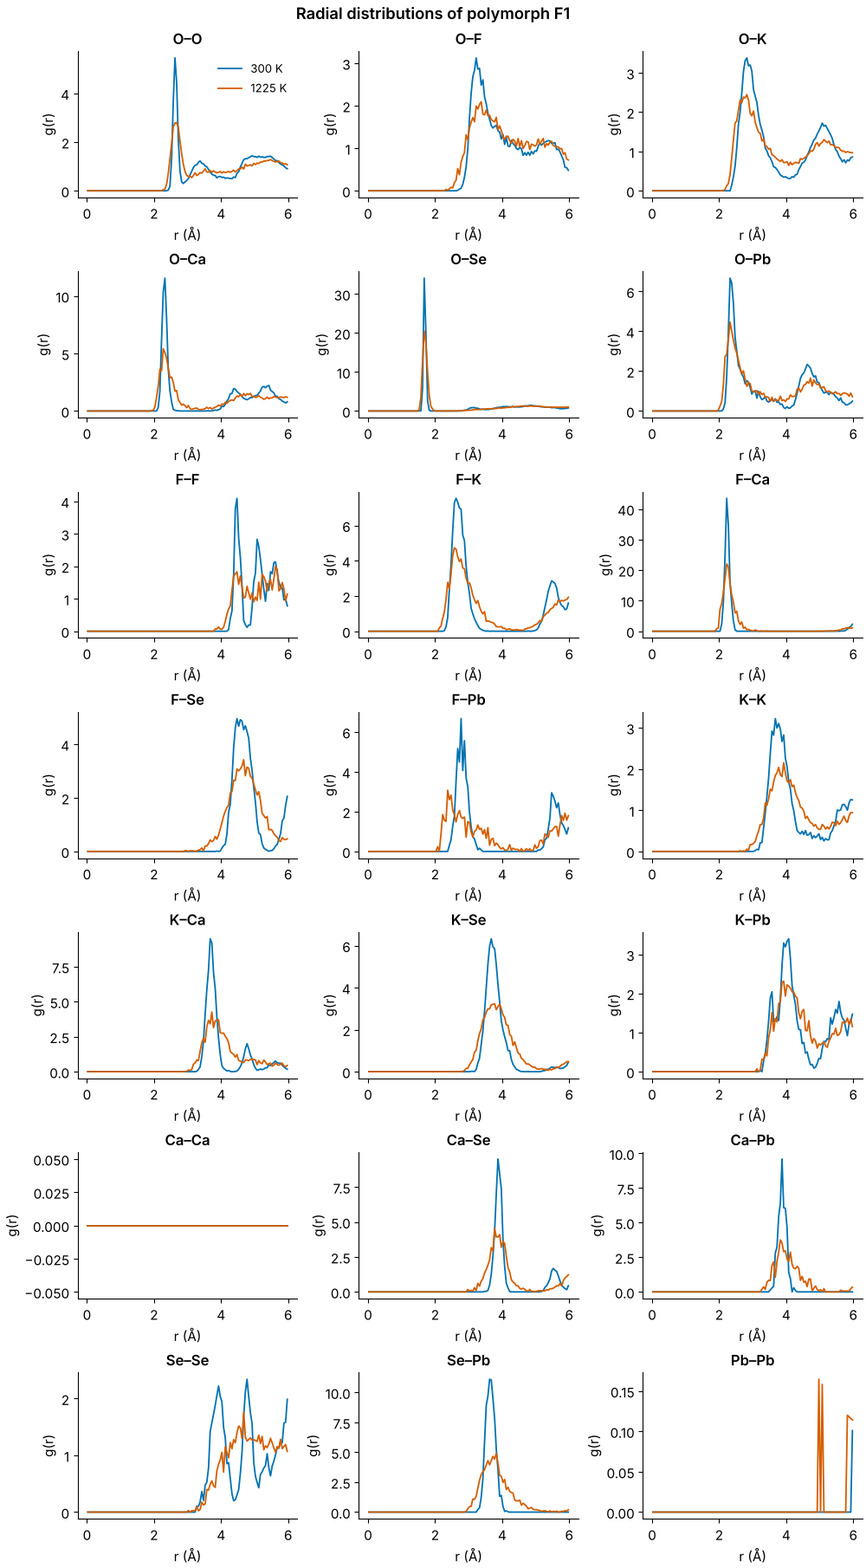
The radial distribution of each pair of elements in polymorph F1, at 300 and 1225 K.

The number of neighbours is the integral of 4πr²ρ g(r) out to the minimum after the first peak, on the finer steps. A peak under 0.8 doesn't count, and a pair is left out unless g(r), smoothed, then falls to under 1 and under 0.6 of the peak within the range gathered.

| T (K) | Pair | Peak (Å) | Height | Minimum (Å) | Of the second round the first | Of the first round the second |
| --- | --- | --- | --- | --- | --- | --- |
| 300 | O–O | 2.62 | 5.5 | 2.95 | 2.22 | 2.22 |
| 525 | O–O | 2.62 | 4.0 | 2.95 | 2.19 | 2.19 |
| 750 | O–O | 2.62 | 3.6 | 3.00 | 2.26 | 2.26 |
| 1000 | O–O | 2.68 | 3.3 | 3.05 | 2.33 | 2.33 |
| 1225 | O–O | 2.68 | 2.8 | 3.10 | 2.40 | 2.40 |
| 300 | O–F | 3.23 | 3.1 | 5.80 | 3.90 | 23.42 |
| 300 | O–K | 2.83 | 3.4 | 4.10 | 3.89 | 7.78 |
| 525 | O–K | 2.78 | 3.1 | 4.10 | 3.85 | 7.70 |
| 750 | O–K | 2.78 | 3.0 | 4.15 | 3.86 | 7.72 |
| 1000 | O–K | 2.78 | 2.7 | 4.15 | 3.74 | 7.48 |
| 1225 | O–K | 2.83 | 2.4 | 4.20 | 3.70 | 7.40 |
| 300 | O–Ca | 2.33 | 11.6 | 2.90 | 0.33 | 4.00 |
| 525 | O–Ca | 2.38 | 7.8 | 3.10 | 0.33 | 4.00 |
| 750 | O–Ca | 2.33 | 6.8 | 3.25 | 0.33 | 4.00 |
| 1000 | O–Ca | 2.33 | 6.3 | 3.30 | 0.34 | 4.04 |
| 1225 | O–Ca | 2.27 | 5.4 | 3.45 | 0.34 | 4.12 |
| 300 | O–Se | 1.68 | 34.1 | 2.05 | 1.00 | 3.00 |
| 525 | O–Se | 1.68 | 26.1 | 2.10 | 1.00 | 3.00 |
| 750 | O–Se | 1.68 | 23.8 | 2.10 | 1.00 | 3.00 |
| 1000 | O–Se | 1.68 | 22.9 | 2.20 | 1.00 | 3.00 |
| 1225 | O–Se | 1.68 | 20.6 | 2.25 | 1.00 | 3.00 |
| 300 | O–Pb | 2.33 | 6.7 | 4.05 | 0.58 | 6.98 |
| 525 | O–Pb | 2.38 | 5.5 | 4.05 | 0.58 | 6.97 |
| 750 | O–Pb | 2.43 | 4.9 | 3.95 | 0.56 | 6.69 |
| 1000 | O–Pb | 2.33 | 4.1 | 4.05 | 0.57 | 6.89 |
| 1225 | O–Pb | 2.33 | 4.5 | 4.00 | 0.54 | 6.51 |
| 300 | F–F | 4.48 | 4.1 | 4.80 | 1.00 | 1.00 |
| 525 | F–F | 4.42 | 2.8 | 4.85 | 1.01 | 1.01 |
| 750 | F–F | 4.42 | 2.5 | 4.90 | 1.07 | 1.07 |
| 1000 | F–F | 4.58 | 2.4 | 4.90 | 0.97 | 0.97 |
| 300 | F–K | 2.62 | 7.5 | 3.90 | 4.50 | 1.50 |
| 525 | F–K | 2.62 | 6.8 | 4.10 | 4.50 | 1.50 |
| 750 | F–K | 2.68 | 6.1 | 4.45 | 4.50 | 1.50 |
| 1000 | F–K | 2.78 | 5.1 | 4.40 | 4.50 | 1.50 |
| 1225 | F–K | 2.58 | 4.7 | 4.60 | 4.51 | 1.50 |
| 300 | F–Ca | 2.23 | 43.5 | 2.65 | 1.00 | 2.00 |
| 525 | F–Ca | 2.23 | 29.1 | 3.00 | 1.00 | 2.00 |
| 750 | F–Ca | 2.23 | 24.8 | 2.95 | 1.00 | 2.00 |
| 1000 | F–Ca | 2.23 | 21.4 | 3.40 | 1.00 | 2.00 |
| 1225 | F–Ca | 2.23 | 22.0 | 3.60 | 1.00 | 2.00 |
| 300 | F–Se | 4.48 | 5.0 | 5.45 | 8.00 | 4.00 |
| 525 | F–Se | 4.62 | 4.8 | 5.50 | 8.01 | 4.01 |
| 750 | F–Se | 4.73 | 4.3 | 5.60 | 8.04 | 4.02 |
| 1000 | F–Se | 4.67 | 4.0 | 5.65 | 8.01 | 4.01 |
| 1225 | F–Se | 4.67 | 3.4 | 5.80 | 8.03 | 4.01 |
| 300 | F–Pb | 2.78 | 6.7 | 3.55 | 0.50 | 1.00 |
| 525 | F–Pb | 2.78 | 5.1 | 3.60 | 0.50 | 1.00 |
| 750 | F–Pb | 2.62 | 3.4 | 4.10 | 0.50 | 1.00 |
| 1000 | F–Pb | 2.68 | 3.3 | 4.50 | 0.50 | 1.00 |
| 1225 | F–Pb | 2.38 | 3.1 | 4.10 | 0.48 | 0.95 |
| 300 | K–K | 3.68 | 3.2 | 5.20 | 6.26 | 6.26 |
| 525 | K–K | 3.78 | 3.0 | 5.15 | 6.13 | 6.13 |
| 750 | K–K | 3.83 | 2.4 | 4.95 | 5.76 | 5.76 |
| 1000 | K–K | 3.83 | 2.3 | 4.85 | 5.45 | 5.45 |
| 1225 | K–K | 3.93 | 2.2 | 5.00 | 5.57 | 5.57 |
| 300 | K–Ca | 3.68 | 9.5 | 4.40 | 1.17 | 7.00 |
| 525 | K–Ca | 3.78 | 6.6 | 4.40 | 1.17 | 6.99 |
| 750 | K–Ca | 3.83 | 5.6 | 4.45 | 1.17 | 7.02 |
| 1000 | K–Ca | 3.78 | 4.8 | 5.80 | 1.68 | 10.09 |
| 300 | K–Se | 3.68 | 6.3 | 4.95 | 5.00 | 7.50 |
| 525 | K–Se | 3.73 | 5.2 | 5.00 | 5.00 | 7.50 |
| 750 | K–Se | 3.73 | 4.6 | 5.05 | 5.00 | 7.50 |
| 1000 | K–Se | 3.73 | 3.7 | 5.15 | 5.00 | 7.51 |
| 1225 | K–Se | 3.78 | 3.2 | 5.40 | 5.02 | 7.53 |
| 300 | K–Pb | 4.08 | 3.4 | 4.85 | 1.00 | 6.02 |
| 525 | K–Pb | 4.03 | 3.0 | 4.85 | 1.00 | 6.02 |
| 750 | K–Pb | 4.03 | 3.0 | 4.90 | 1.01 | 6.04 |
| 1000 | K–Pb | 3.88 | 2.6 | 4.95 | 0.99 | 5.96 |
| 1225 | K–Pb | 3.93 | 2.3 | 5.00 | 1.00 | 5.99 |
| 300 | Ca–Se | 3.88 | 9.5 | 4.40 | 4.00 | 1.00 |
| 525 | Ca–Se | 3.93 | 8.1 | 4.70 | 4.00 | 1.00 |
| 750 | Ca–Se | 3.93 | 7.1 | 4.75 | 4.00 | 1.00 |
| 1000 | Ca–Se | 3.88 | 5.5 | 4.95 | 4.00 | 1.00 |
| 1225 | Ca–Se | 3.78 | 4.5 | 5.00 | 3.97 | 0.99 |
| 300 | Ca–Pb | 3.88 | 9.6 | 4.45 | 1.00 | 1.00 |
| 525 | Ca–Pb | 3.83 | 6.2 | 4.50 | 1.00 | 1.00 |
| 750 | Ca–Pb | 3.98 | 5.0 | 4.70 | 1.00 | 1.00 |
| 1000 | Ca–Pb | 3.83 | 5.0 | 5.10 | 1.00 | 1.00 |
| 1225 | Ca–Pb | 3.83 | 3.8 | 5.30 | 1.00 | 1.00 |
| 300 | Se–Se | 3.93 | 2.2 | 4.45 | 1.99 | 1.99 |
| 525 | Se–Se | 3.93 | 2.2 | 4.45 | 1.96 | 1.96 |
| 750 | Se–Se | 3.93 | 1.8 | 4.45 | 1.89 | 1.89 |
| 300 | Se–Pb | 3.62 | 11.1 | 4.35 | 1.50 | 6.00 |
| 525 | Se–Pb | 3.62 | 9.3 | 4.65 | 1.50 | 6.00 |
| 750 | Se–Pb | 3.73 | 7.7 | 4.80 | 1.50 | 6.00 |
| 1000 | Se–Pb | 3.68 | 6.6 | 5.45 | 1.50 | 6.00 |
| 1225 | Se–Pb | 3.83 | 4.9 | 5.70 | 1.50 | 6.02 |

### Vibrational spectra

Each element's spectrum is the power of the Fourier transform of its velocities, in overlapping windows of 4 ps, with the frequencies corrected for the time step. For comparison the 624 harmonic modes of the same box were found at 0 K by finite displacements, up to 26.1 THz, and none is imaginary beyond 0.3i THz. The difference between the two is from expansion and anharmonic motion.

The spectrum of O in 1/THz, smoothed by a Gaussian of σ = 0.30 THz, up to 29.8 THz and without the empty rows:

| THz | Harmonic | 300 K | 525 K | 750 K | 1000 K | 1225 K |
| --- | --- | --- | --- | --- | --- | --- |
| 0.25 | 0.006 | 0.004 | 0.003 | 0.004 | 0.008 | 0.014 |
| 0.75 | 0.013 | 0.018 | 0.016 | 0.018 | 0.029 | 0.039 |
| 1.25 | 0.026 | 0.042 | 0.043 | 0.046 | 0.060 | 0.069 |
| 1.75 | 0.054 | 0.069 | 0.069 | 0.078 | 0.086 | 0.089 |
| 2.25 | 0.079 | 0.094 | 0.088 | 0.102 | 0.102 | 0.096 |
| 2.75 | 0.091 | 0.103 | 0.101 | 0.110 | 0.100 | 0.095 |
| 3.25 | 0.098 | 0.107 | 0.103 | 0.104 | 0.095 | 0.086 |
| 3.75 | 0.096 | 0.101 | 0.094 | 0.095 | 0.087 | 0.076 |
| 4.25 | 0.087 | 0.090 | 0.081 | 0.078 | 0.069 | 0.064 |
| 4.75 | 0.080 | 0.074 | 0.065 | 0.060 | 0.053 | 0.053 |
| 5.25 | 0.069 | 0.056 | 0.051 | 0.046 | 0.043 | 0.045 |
| 5.75 | 0.052 | 0.048 | 0.041 | 0.038 | 0.036 | 0.036 |
| 6.25 | 0.044 | 0.038 | 0.031 | 0.030 | 0.029 | 0.029 |
| 6.75 | 0.028 | 0.028 | 0.024 | 0.024 | 0.023 | 0.024 |
| 7.25 | 0.023 | 0.021 | 0.020 | 0.020 | 0.019 | 0.019 |
| 7.75 | 0.018 | 0.016 | 0.015 | 0.016 | 0.016 | 0.017 |
| 8.25 | 0.010 | 0.010 | 0.012 | 0.013 | 0.014 | 0.016 |
| 8.75 | 0.002 | 0.007 | 0.010 | 0.012 | 0.014 | 0.017 |
| 9.25 | 0.000 | 0.007 | 0.010 | 0.013 | 0.017 | 0.021 |
| 9.75 | 0.002 | 0.011 | 0.017 | 0.020 | 0.027 | 0.034 |
| 10.25 | 0.029 | 0.038 | 0.046 | 0.049 | 0.058 | 0.063 |
| 10.75 | 0.097 | 0.107 | 0.114 | 0.104 | 0.096 | 0.094 |
| 11.25 | 0.154 | 0.134 | 0.128 | 0.109 | 0.089 | 0.085 |
| 11.75 | 0.086 | 0.069 | 0.067 | 0.056 | 0.056 | 0.057 |
| 12.25 | 0.021 | 0.023 | 0.029 | 0.031 | 0.043 | 0.048 |
| 12.75 | 0.020 | 0.028 | 0.039 | 0.043 | 0.057 | 0.053 |
| 13.25 | 0.028 | 0.045 | 0.058 | 0.050 | 0.053 | 0.044 |
| 13.75 | 0.058 | 0.063 | 0.046 | 0.033 | 0.031 | 0.025 |
| 14.25 | 0.055 | 0.031 | 0.017 | 0.014 | 0.014 | 0.014 |
| 14.75 | 0.009 | 0.007 | 0.006 | 0.007 | 0.008 | 0.009 |
| 15.25 | 0.000 | 0.003 | 0.004 | 0.005 | 0.006 | 0.007 |
| 15.75 | 0.000 | 0.002 | 0.003 | 0.004 | 0.005 | 0.006 |
| 16.25 | 0.000 | 0.001 | 0.002 | 0.003 | 0.004 | 0.005 |
| 16.75 | 0.000 | 0.001 | 0.002 | 0.003 | 0.004 | 0.005 |
| 17.25 | 0.000 | 0.001 | 0.002 | 0.003 | 0.004 | 0.005 |
| 17.75 | 0.000 | 0.001 | 0.002 | 0.003 | 0.004 | 0.006 |
| 18.25 | 0.000 | 0.001 | 0.002 | 0.003 | 0.005 | 0.007 |
| 18.75 | 0.000 | 0.002 | 0.003 | 0.004 | 0.007 | 0.010 |
| 19.25 | 0.000 | 0.002 | 0.004 | 0.006 | 0.010 | 0.013 |
| 19.75 | 0.000 | 0.003 | 0.006 | 0.009 | 0.014 | 0.018 |
| 20.25 | 0.002 | 0.006 | 0.010 | 0.016 | 0.020 | 0.022 |
| 20.75 | 0.022 | 0.016 | 0.021 | 0.029 | 0.026 | 0.027 |
| 21.25 | 0.020 | 0.027 | 0.033 | 0.035 | 0.029 | 0.030 |
| 21.75 | 0.023 | 0.032 | 0.038 | 0.035 | 0.032 | 0.034 |
| 22.25 | 0.047 | 0.033 | 0.035 | 0.036 | 0.037 | 0.039 |
| 22.75 | 0.028 | 0.032 | 0.039 | 0.043 | 0.045 | 0.046 |
| 23.25 | 0.041 | 0.043 | 0.057 | 0.054 | 0.049 | 0.049 |
| 23.75 | 0.080 | 0.051 | 0.056 | 0.052 | 0.050 | 0.052 |
| 24.25 | 0.054 | 0.046 | 0.052 | 0.057 | 0.059 | 0.055 |
| 24.75 | 0.054 | 0.061 | 0.065 | 0.070 | 0.063 | 0.046 |
| 25.25 | 0.093 | 0.077 | 0.061 | 0.053 | 0.040 | 0.030 |
| 25.75 | 0.078 | 0.045 | 0.032 | 0.022 | 0.018 | 0.017 |
| 26.25 | 0.019 | 0.013 | 0.011 | 0.009 | 0.009 | 0.010 |
| 26.75 | 0.001 | 0.004 | 0.005 | 0.005 | 0.006 | 0.006 |
| 27.25 | 0.000 | 0.002 | 0.003 | 0.004 | 0.004 | 0.004 |
| 27.75 | 0.000 | 0.002 | 0.002 | 0.003 | 0.003 | 0.003 |
| 28.25 | 0.000 | 0.001 | 0.002 | 0.002 | 0.002 | 0.002 |
| 28.75 | 0.000 | 0.001 | 0.001 | 0.001 | 0.002 | 0.002 |
| 29.25 | 0.000 | 0.001 | 0.001 | 0.001 | 0.001 | 0.001 |
| 29.75 | 0.000 | 0.000 | 0.001 | 0.001 | 0.001 | 0.001 |

The spectrum of F in 1/THz, smoothed by a Gaussian of σ = 0.30 THz, up to 29.8 THz and without the empty rows:

| THz | Harmonic | 300 K | 525 K | 750 K | 1000 K | 1225 K |
| --- | --- | --- | --- | --- | --- | --- |
| 0.25 | 0.003 | 0.001 | 0.001 | 0.002 | 0.003 | 0.005 |
| 0.75 | 0.005 | 0.006 | 0.007 | 0.009 | 0.012 | 0.019 |
| 1.25 | 0.013 | 0.019 | 0.020 | 0.022 | 0.026 | 0.036 |
| 1.75 | 0.030 | 0.036 | 0.035 | 0.038 | 0.039 | 0.047 |
| 2.25 | 0.048 | 0.050 | 0.044 | 0.050 | 0.051 | 0.055 |
| 2.75 | 0.059 | 0.055 | 0.051 | 0.057 | 0.062 | 0.066 |
| 3.25 | 0.070 | 0.064 | 0.065 | 0.069 | 0.075 | 0.085 |
| 3.75 | 0.092 | 0.088 | 0.087 | 0.093 | 0.097 | 0.115 |
| 4.25 | 0.133 | 0.142 | 0.134 | 0.137 | 0.138 | 0.153 |
| 4.75 | 0.211 | 0.228 | 0.208 | 0.206 | 0.195 | 0.189 |
| 5.25 | 0.307 | 0.269 | 0.257 | 0.244 | 0.223 | 0.201 |
| 5.75 | 0.268 | 0.216 | 0.210 | 0.193 | 0.189 | 0.174 |
| 6.25 | 0.118 | 0.127 | 0.121 | 0.123 | 0.133 | 0.128 |
| 6.75 | 0.044 | 0.072 | 0.071 | 0.081 | 0.098 | 0.104 |
| 7.25 | 0.028 | 0.048 | 0.050 | 0.062 | 0.087 | 0.097 |
| 7.75 | 0.020 | 0.031 | 0.036 | 0.052 | 0.086 | 0.085 |
| 8.25 | 0.012 | 0.022 | 0.032 | 0.054 | 0.089 | 0.078 |
| 8.75 | 0.005 | 0.023 | 0.047 | 0.073 | 0.086 | 0.071 |
| 9.25 | 0.004 | 0.049 | 0.080 | 0.094 | 0.070 | 0.061 |
| 9.75 | 0.032 | 0.098 | 0.109 | 0.099 | 0.061 | 0.049 |
| 10.25 | 0.139 | 0.112 | 0.116 | 0.077 | 0.046 | 0.038 |
| 10.75 | 0.139 | 0.101 | 0.078 | 0.050 | 0.030 | 0.030 |
| 11.25 | 0.108 | 0.065 | 0.049 | 0.030 | 0.023 | 0.023 |
| 11.75 | 0.077 | 0.033 | 0.027 | 0.019 | 0.017 | 0.016 |
| 12.25 | 0.020 | 0.013 | 0.014 | 0.013 | 0.012 | 0.013 |
| 12.75 | 0.002 | 0.006 | 0.009 | 0.010 | 0.009 | 0.010 |
| 13.25 | 0.001 | 0.005 | 0.008 | 0.008 | 0.007 | 0.008 |
| 13.75 | 0.002 | 0.005 | 0.007 | 0.007 | 0.006 | 0.006 |
| 14.25 | 0.002 | 0.004 | 0.005 | 0.005 | 0.004 | 0.005 |
| 14.75 | 0.001 | 0.002 | 0.003 | 0.004 | 0.004 | 0.004 |
| 15.25 | 0.000 | 0.002 | 0.002 | 0.003 | 0.003 | 0.003 |
| 15.75 | 0.000 | 0.001 | 0.002 | 0.002 | 0.003 | 0.003 |
| 16.25 | 0.000 | 0.001 | 0.002 | 0.002 | 0.002 | 0.003 |
| 16.75 | 0.000 | 0.001 | 0.001 | 0.002 | 0.002 | 0.002 |
| 17.25 | 0.000 | 0.001 | 0.001 | 0.001 | 0.002 | 0.002 |
| 17.75 | 0.000 | 0.001 | 0.001 | 0.001 | 0.001 | 0.002 |
| 18.25 | 0.000 | 0.000 | 0.001 | 0.001 | 0.001 | 0.002 |
| 18.75 | 0.000 | 0.000 | 0.001 | 0.001 | 0.001 | 0.001 |
| 19.25 | 0.000 | 0.000 | 0.001 | 0.001 | 0.001 | 0.001 |
| 19.75 | 0.000 | 0.000 | 0.001 | 0.001 | 0.001 | 0.001 |
| 20.25 | 0.000 | 0.000 | 0.001 | 0.001 | 0.001 | 0.001 |
| 20.75 | 0.000 | 0.000 | 0.001 | 0.001 | 0.001 | 0.001 |
| 21.25 | 0.000 | 0.000 | 0.001 | 0.001 | 0.001 | 0.001 |
| 21.75 | 0.000 | 0.000 | 0.000 | 0.001 | 0.001 | 0.001 |
| 22.25 | 0.000 | 0.000 | 0.000 | 0.000 | 0.001 | 0.001 |
| 22.75 | 0.000 | 0.000 | 0.000 | 0.000 | 0.001 | 0.001 |
| 23.25 | 0.000 | 0.000 | 0.000 | 0.000 | 0.000 | 0.001 |

The spectrum of K in 1/THz, smoothed by a Gaussian of σ = 0.30 THz, up to 29.8 THz and without the empty rows:

| THz | Harmonic | 300 K | 525 K | 750 K | 1000 K | 1225 K |
| --- | --- | --- | --- | --- | --- | --- |
| 0.25 | 0.014 | 0.004 | 0.003 | 0.004 | 0.007 | 0.012 |
| 0.75 | 0.021 | 0.022 | 0.023 | 0.024 | 0.036 | 0.052 |
| 1.25 | 0.046 | 0.060 | 0.063 | 0.069 | 0.083 | 0.110 |
| 1.75 | 0.110 | 0.120 | 0.114 | 0.127 | 0.140 | 0.172 |
| 2.25 | 0.186 | 0.200 | 0.188 | 0.200 | 0.216 | 0.230 |
| 2.75 | 0.229 | 0.247 | 0.263 | 0.271 | 0.283 | 0.263 |
| 3.25 | 0.270 | 0.288 | 0.310 | 0.313 | 0.306 | 0.265 |
| 3.75 | 0.297 | 0.305 | 0.303 | 0.298 | 0.270 | 0.237 |
| 4.25 | 0.301 | 0.248 | 0.237 | 0.213 | 0.201 | 0.193 |
| 4.75 | 0.193 | 0.158 | 0.152 | 0.142 | 0.139 | 0.136 |
| 5.25 | 0.112 | 0.110 | 0.104 | 0.100 | 0.093 | 0.092 |
| 5.75 | 0.079 | 0.074 | 0.074 | 0.071 | 0.064 | 0.063 |
| 6.25 | 0.051 | 0.055 | 0.052 | 0.049 | 0.044 | 0.044 |
| 6.75 | 0.033 | 0.039 | 0.035 | 0.034 | 0.030 | 0.032 |
| 7.25 | 0.023 | 0.027 | 0.024 | 0.023 | 0.021 | 0.023 |
| 7.75 | 0.012 | 0.014 | 0.014 | 0.015 | 0.015 | 0.016 |
| 8.25 | 0.004 | 0.007 | 0.009 | 0.010 | 0.011 | 0.012 |
| 8.75 | 0.001 | 0.004 | 0.006 | 0.007 | 0.008 | 0.009 |
| 9.25 | 0.001 | 0.003 | 0.005 | 0.006 | 0.006 | 0.007 |
| 9.75 | 0.001 | 0.003 | 0.004 | 0.004 | 0.005 | 0.005 |
| 10.25 | 0.002 | 0.003 | 0.003 | 0.003 | 0.004 | 0.004 |
| 10.75 | 0.003 | 0.003 | 0.003 | 0.003 | 0.003 | 0.004 |
| 11.25 | 0.002 | 0.002 | 0.002 | 0.003 | 0.003 | 0.003 |
| 11.75 | 0.001 | 0.001 | 0.002 | 0.002 | 0.002 | 0.002 |
| 12.25 | 0.000 | 0.001 | 0.001 | 0.001 | 0.002 | 0.002 |
| 12.75 | 0.000 | 0.001 | 0.001 | 0.001 | 0.001 | 0.002 |
| 13.25 | 0.000 | 0.001 | 0.001 | 0.001 | 0.001 | 0.001 |
| 13.75 | 0.000 | 0.001 | 0.001 | 0.001 | 0.001 | 0.001 |
| 14.25 | 0.000 | 0.000 | 0.000 | 0.001 | 0.001 | 0.001 |
| 14.75 | 0.000 | 0.000 | 0.000 | 0.000 | 0.001 | 0.001 |
| 15.25 | 0.000 | 0.000 | 0.000 | 0.000 | 0.000 | 0.001 |
| 15.75 | 0.000 | 0.000 | 0.000 | 0.000 | 0.000 | 0.001 |

The spectrum of Ca in 1/THz, smoothed by a Gaussian of σ = 0.30 THz, up to 29.8 THz and without the empty rows:

| THz | Harmonic | 300 K | 525 K | 750 K | 1000 K | 1225 K |
| --- | --- | --- | --- | --- | --- | --- |
| 0.25 | 0.007 | 0.001 | 0.001 | 0.001 | 0.003 | 0.008 |
| 0.75 | 0.010 | 0.011 | 0.009 | 0.011 | 0.016 | 0.032 |
| 1.25 | 0.024 | 0.033 | 0.027 | 0.029 | 0.036 | 0.054 |
| 1.75 | 0.036 | 0.049 | 0.041 | 0.045 | 0.051 | 0.062 |
| 2.25 | 0.054 | 0.068 | 0.052 | 0.056 | 0.062 | 0.068 |
| 2.75 | 0.063 | 0.072 | 0.064 | 0.063 | 0.067 | 0.077 |
| 3.25 | 0.065 | 0.062 | 0.063 | 0.067 | 0.066 | 0.082 |
| 3.75 | 0.060 | 0.054 | 0.056 | 0.065 | 0.065 | 0.082 |
| 4.25 | 0.056 | 0.048 | 0.052 | 0.052 | 0.068 | 0.083 |
| 4.75 | 0.038 | 0.035 | 0.042 | 0.053 | 0.079 | 0.093 |
| 5.25 | 0.019 | 0.036 | 0.054 | 0.082 | 0.102 | 0.113 |
| 5.75 | 0.034 | 0.069 | 0.098 | 0.124 | 0.134 | 0.134 |
| 6.25 | 0.101 | 0.106 | 0.137 | 0.154 | 0.164 | 0.157 |
| 6.75 | 0.069 | 0.148 | 0.198 | 0.205 | 0.197 | 0.187 |
| 7.25 | 0.128 | 0.266 | 0.264 | 0.233 | 0.192 | 0.167 |
| 7.75 | 0.386 | 0.298 | 0.233 | 0.170 | 0.151 | 0.115 |
| 8.25 | 0.384 | 0.168 | 0.124 | 0.108 | 0.107 | 0.081 |
| 8.75 | 0.093 | 0.071 | 0.061 | 0.074 | 0.087 | 0.067 |
| 9.25 | 0.031 | 0.034 | 0.040 | 0.062 | 0.070 | 0.064 |
| 9.75 | 0.003 | 0.024 | 0.051 | 0.077 | 0.059 | 0.054 |
| 10.25 | 0.004 | 0.057 | 0.073 | 0.070 | 0.050 | 0.043 |
| 10.75 | 0.047 | 0.093 | 0.077 | 0.059 | 0.038 | 0.036 |
| 11.25 | 0.115 | 0.083 | 0.065 | 0.039 | 0.030 | 0.029 |
| 11.75 | 0.114 | 0.049 | 0.040 | 0.023 | 0.022 | 0.020 |
| 12.25 | 0.033 | 0.019 | 0.019 | 0.015 | 0.015 | 0.015 |
| 12.75 | 0.003 | 0.009 | 0.012 | 0.012 | 0.013 | 0.012 |
| 13.25 | 0.002 | 0.007 | 0.011 | 0.011 | 0.011 | 0.010 |
| 13.75 | 0.006 | 0.009 | 0.008 | 0.008 | 0.008 | 0.008 |
| 14.25 | 0.007 | 0.006 | 0.005 | 0.005 | 0.005 | 0.006 |
| 14.75 | 0.001 | 0.002 | 0.003 | 0.004 | 0.004 | 0.005 |
| 15.25 | 0.000 | 0.001 | 0.002 | 0.003 | 0.004 | 0.004 |
| 15.75 | 0.000 | 0.001 | 0.002 | 0.002 | 0.003 | 0.003 |
| 16.25 | 0.000 | 0.001 | 0.002 | 0.002 | 0.003 | 0.003 |
| 16.75 | 0.000 | 0.001 | 0.001 | 0.002 | 0.002 | 0.003 |
| 17.25 | 0.000 | 0.001 | 0.001 | 0.001 | 0.002 | 0.003 |
| 17.75 | 0.000 | 0.000 | 0.001 | 0.001 | 0.002 | 0.002 |
| 18.25 | 0.000 | 0.000 | 0.001 | 0.001 | 0.001 | 0.002 |
| 18.75 | 0.000 | 0.000 | 0.001 | 0.001 | 0.001 | 0.002 |
| 19.25 | 0.000 | 0.000 | 0.001 | 0.001 | 0.001 | 0.001 |
| 19.75 | 0.000 | 0.000 | 0.001 | 0.001 | 0.001 | 0.001 |
| 20.25 | 0.000 | 0.001 | 0.001 | 0.001 | 0.001 | 0.001 |
| 20.75 | 0.000 | 0.001 | 0.001 | 0.001 | 0.001 | 0.001 |
| 21.25 | 0.000 | 0.001 | 0.001 | 0.001 | 0.001 | 0.001 |
| 21.75 | 0.000 | 0.000 | 0.000 | 0.001 | 0.001 | 0.001 |
| 22.25 | 0.000 | 0.000 | 0.000 | 0.000 | 0.001 | 0.001 |
| 22.75 | 0.000 | 0.000 | 0.000 | 0.000 | 0.000 | 0.001 |
| 23.25 | 0.000 | 0.000 | 0.000 | 0.000 | 0.000 | 0.001 |
| 23.75 | 0.000 | 0.000 | 0.000 | 0.000 | 0.000 | 0.001 |
| 24.25 | 0.000 | 0.000 | 0.000 | 0.001 | 0.001 | 0.001 |
| 24.75 | 0.000 | 0.001 | 0.001 | 0.001 | 0.001 | 0.001 |
| 25.25 | 0.001 | 0.001 | 0.001 | 0.001 | 0.001 | 0.000 |
| 25.75 | 0.001 | 0.001 | 0.000 | 0.000 | 0.000 | 0.000 |

The spectrum of Se in 1/THz, smoothed by a Gaussian of σ = 0.30 THz, up to 29.8 THz and without the empty rows:

| THz | Harmonic | 300 K | 525 K | 750 K | 1000 K | 1225 K |
| --- | --- | --- | --- | --- | --- | --- |
| 0.25 | 0.018 | 0.005 | 0.004 | 0.005 | 0.011 | 0.019 |
| 0.75 | 0.031 | 0.032 | 0.030 | 0.034 | 0.055 | 0.081 |
| 1.25 | 0.063 | 0.087 | 0.087 | 0.097 | 0.134 | 0.165 |
| 1.75 | 0.123 | 0.152 | 0.153 | 0.176 | 0.203 | 0.215 |
| 2.25 | 0.197 | 0.218 | 0.202 | 0.227 | 0.225 | 0.219 |
| 2.75 | 0.221 | 0.225 | 0.215 | 0.220 | 0.196 | 0.182 |
| 3.25 | 0.189 | 0.194 | 0.191 | 0.184 | 0.158 | 0.136 |
| 3.75 | 0.153 | 0.160 | 0.153 | 0.142 | 0.126 | 0.099 |
| 4.25 | 0.113 | 0.123 | 0.118 | 0.100 | 0.085 | 0.075 |
| 4.75 | 0.093 | 0.091 | 0.077 | 0.067 | 0.057 | 0.055 |
| 5.25 | 0.079 | 0.055 | 0.048 | 0.044 | 0.041 | 0.039 |
| 5.75 | 0.045 | 0.033 | 0.030 | 0.029 | 0.027 | 0.028 |
| 6.25 | 0.021 | 0.021 | 0.019 | 0.020 | 0.019 | 0.021 |
| 6.75 | 0.012 | 0.014 | 0.014 | 0.016 | 0.015 | 0.017 |
| 7.25 | 0.010 | 0.011 | 0.011 | 0.013 | 0.012 | 0.014 |
| 7.75 | 0.009 | 0.009 | 0.010 | 0.010 | 0.011 | 0.012 |
| 8.25 | 0.007 | 0.006 | 0.007 | 0.008 | 0.009 | 0.011 |
| 8.75 | 0.002 | 0.005 | 0.006 | 0.007 | 0.009 | 0.010 |
| 9.25 | 0.001 | 0.004 | 0.006 | 0.007 | 0.009 | 0.010 |
| 9.75 | 0.001 | 0.005 | 0.008 | 0.009 | 0.012 | 0.014 |
| 10.25 | 0.012 | 0.015 | 0.018 | 0.019 | 0.022 | 0.024 |
| 10.75 | 0.038 | 0.040 | 0.043 | 0.038 | 0.034 | 0.034 |
| 11.25 | 0.057 | 0.048 | 0.047 | 0.040 | 0.033 | 0.033 |
| 11.75 | 0.031 | 0.025 | 0.026 | 0.023 | 0.025 | 0.027 |
| 12.25 | 0.009 | 0.012 | 0.018 | 0.020 | 0.029 | 0.032 |
| 12.75 | 0.018 | 0.024 | 0.035 | 0.037 | 0.047 | 0.041 |
| 13.25 | 0.026 | 0.038 | 0.051 | 0.043 | 0.043 | 0.034 |
| 13.75 | 0.049 | 0.050 | 0.038 | 0.027 | 0.023 | 0.018 |
| 14.25 | 0.043 | 0.023 | 0.013 | 0.010 | 0.010 | 0.009 |
| 14.75 | 0.007 | 0.005 | 0.004 | 0.004 | 0.005 | 0.005 |
| 15.25 | 0.000 | 0.002 | 0.002 | 0.003 | 0.004 | 0.004 |
| 15.75 | 0.000 | 0.001 | 0.002 | 0.003 | 0.003 | 0.004 |
| 16.25 | 0.000 | 0.001 | 0.002 | 0.002 | 0.003 | 0.004 |
| 16.75 | 0.000 | 0.001 | 0.002 | 0.002 | 0.003 | 0.003 |
| 17.25 | 0.000 | 0.001 | 0.001 | 0.002 | 0.003 | 0.004 |
| 17.75 | 0.000 | 0.001 | 0.002 | 0.002 | 0.003 | 0.004 |
| 18.25 | 0.000 | 0.001 | 0.002 | 0.002 | 0.003 | 0.005 |
| 18.75 | 0.000 | 0.001 | 0.002 | 0.003 | 0.004 | 0.006 |
| 19.25 | 0.000 | 0.001 | 0.003 | 0.004 | 0.006 | 0.008 |
| 19.75 | 0.000 | 0.002 | 0.004 | 0.006 | 0.009 | 0.012 |
| 20.25 | 0.001 | 0.004 | 0.007 | 0.011 | 0.013 | 0.014 |
| 20.75 | 0.014 | 0.010 | 0.014 | 0.019 | 0.017 | 0.017 |
| 21.25 | 0.012 | 0.017 | 0.022 | 0.023 | 0.018 | 0.019 |
| 21.75 | 0.016 | 0.020 | 0.025 | 0.023 | 0.020 | 0.021 |
| 22.25 | 0.032 | 0.021 | 0.023 | 0.023 | 0.023 | 0.025 |
| 22.75 | 0.019 | 0.020 | 0.025 | 0.027 | 0.028 | 0.028 |
| 23.25 | 0.026 | 0.027 | 0.037 | 0.034 | 0.030 | 0.029 |
| 23.75 | 0.052 | 0.031 | 0.035 | 0.031 | 0.028 | 0.028 |
| 24.25 | 0.033 | 0.026 | 0.028 | 0.029 | 0.028 | 0.026 |
| 24.75 | 0.027 | 0.027 | 0.029 | 0.030 | 0.028 | 0.020 |
| 25.25 | 0.036 | 0.030 | 0.026 | 0.022 | 0.017 | 0.013 |
| 25.75 | 0.031 | 0.018 | 0.014 | 0.009 | 0.008 | 0.007 |
| 26.25 | 0.008 | 0.005 | 0.005 | 0.004 | 0.004 | 0.004 |
| 26.75 | 0.000 | 0.001 | 0.002 | 0.002 | 0.002 | 0.003 |
| 27.25 | 0.000 | 0.001 | 0.001 | 0.001 | 0.002 | 0.002 |
| 27.75 | 0.000 | 0.001 | 0.001 | 0.001 | 0.001 | 0.001 |
| 28.25 | 0.000 | 0.000 | 0.001 | 0.001 | 0.001 | 0.001 |
| 28.75 | 0.000 | 0.000 | 0.000 | 0.000 | 0.001 | 0.001 |

The spectrum of Pb in 1/THz, smoothed by a Gaussian of σ = 0.30 THz, up to 29.8 THz and without the empty rows:

| THz | Harmonic | 300 K | 525 K | 750 K | 1000 K | 1225 K |
| --- | --- | --- | --- | --- | --- | --- |
| 0.25 | 0.036 | 0.010 | 0.015 | 0.025 | 0.057 | 0.089 |
| 0.75 | 0.080 | 0.120 | 0.157 | 0.201 | 0.294 | 0.365 |
| 1.25 | 0.366 | 0.449 | 0.504 | 0.522 | 0.515 | 0.501 |
| 1.75 | 0.533 | 0.509 | 0.491 | 0.463 | 0.367 | 0.328 |
| 2.25 | 0.302 | 0.289 | 0.246 | 0.242 | 0.207 | 0.181 |
| 2.75 | 0.167 | 0.176 | 0.148 | 0.149 | 0.132 | 0.119 |
| 3.25 | 0.133 | 0.123 | 0.121 | 0.106 | 0.107 | 0.095 |
| 3.75 | 0.102 | 0.104 | 0.094 | 0.080 | 0.090 | 0.075 |
| 4.25 | 0.084 | 0.068 | 0.066 | 0.060 | 0.061 | 0.058 |
| 4.75 | 0.045 | 0.040 | 0.042 | 0.040 | 0.041 | 0.043 |
| 5.25 | 0.030 | 0.027 | 0.030 | 0.027 | 0.029 | 0.034 |
| 5.75 | 0.026 | 0.022 | 0.023 | 0.022 | 0.022 | 0.024 |
| 6.25 | 0.022 | 0.017 | 0.015 | 0.014 | 0.017 | 0.017 |
| 6.75 | 0.014 | 0.011 | 0.010 | 0.009 | 0.012 | 0.013 |
| 7.25 | 0.010 | 0.007 | 0.006 | 0.006 | 0.008 | 0.009 |
| 7.75 | 0.005 | 0.004 | 0.005 | 0.005 | 0.005 | 0.006 |
| 8.25 | 0.002 | 0.003 | 0.003 | 0.003 | 0.004 | 0.005 |
| 8.75 | 0.001 | 0.001 | 0.002 | 0.002 | 0.003 | 0.003 |
| 9.25 | 0.000 | 0.001 | 0.001 | 0.002 | 0.002 | 0.003 |
| 9.75 | 0.000 | 0.001 | 0.001 | 0.001 | 0.002 | 0.002 |
| 10.25 | 0.001 | 0.001 | 0.001 | 0.001 | 0.001 | 0.002 |
| 10.75 | 0.002 | 0.001 | 0.002 | 0.002 | 0.002 | 0.002 |
| 11.25 | 0.002 | 0.002 | 0.003 | 0.002 | 0.002 | 0.002 |
| 11.75 | 0.002 | 0.002 | 0.002 | 0.002 | 0.002 | 0.002 |
| 12.25 | 0.001 | 0.001 | 0.001 | 0.001 | 0.002 | 0.002 |
| 12.75 | 0.000 | 0.000 | 0.001 | 0.001 | 0.002 | 0.002 |
| 13.25 | 0.000 | 0.001 | 0.002 | 0.002 | 0.002 | 0.002 |
| 13.75 | 0.003 | 0.003 | 0.003 | 0.002 | 0.002 | 0.001 |
| 14.25 | 0.004 | 0.002 | 0.001 | 0.001 | 0.001 | 0.001 |
| 14.75 | 0.001 | 0.001 | 0.001 | 0.001 | 0.001 | 0.001 |
| 15.25 | 0.000 | 0.000 | 0.000 | 0.000 | 0.001 | 0.001 |
| 15.75 | 0.000 | 0.000 | 0.000 | 0.000 | 0.000 | 0.001 |

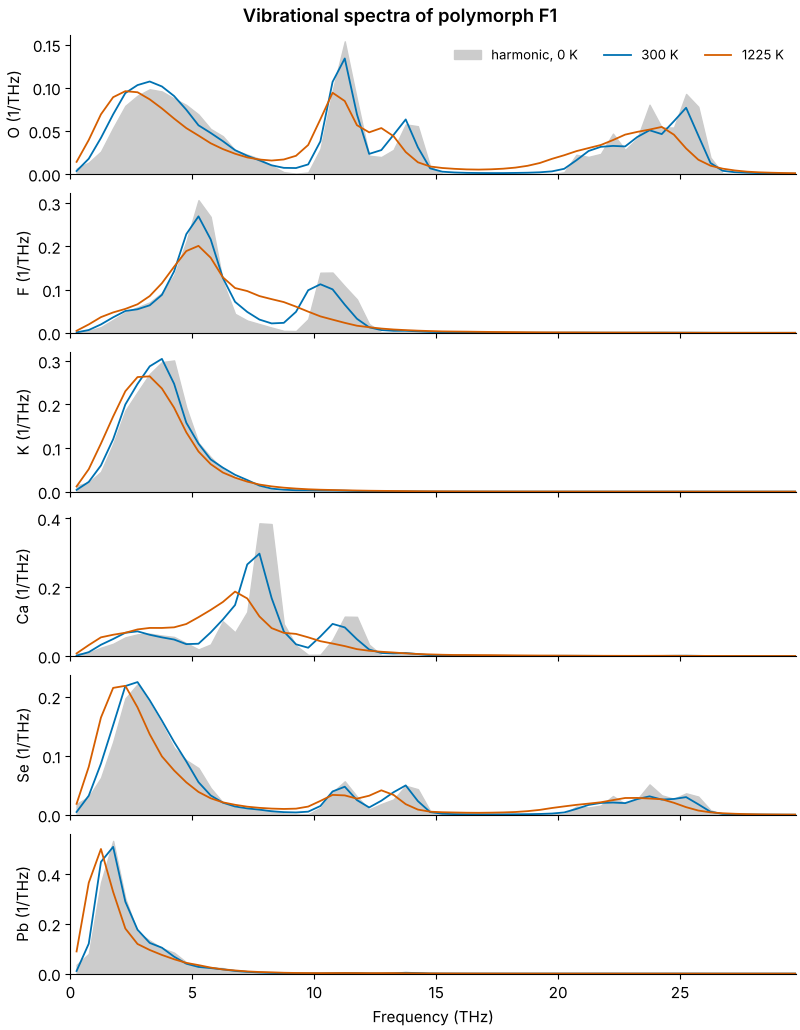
Each element's vibrational spectrum in polymorph F1, from its velocities at 300 and 1225 K, over the harmonic spectrum of the same box at 0 K (grey). Each curve has an area of 1.

Each element's mean frequency is the first moment of its spectrum before smoothing, from 0.2 THz to a quarter above the highest harmonic mode. Broad tails count in it, so it can rise while the peaks fall. The table has it in THz, with the error from the scatter between parts of the run, and its change from the harmonic one.

| Element | Harmonic | 300 K | 525 K | 750 K | 1000 K | 1225 K |
| --- | --- | --- | --- | --- | --- | --- |
| O | 11.86 | 11.15 ± 0.12 (−6.0%) | 11.54 ± 0.03 (−2.7%) | 11.39 ± 0.13 (−4.0%) | 11.26 ± 0.19 (−5.1%) | 11.12 ± 0.12 (−6.2%) |
| F | 6.49 | 6.45 ± 0.12 (−0.7%) | 6.59 ± 0.09 (+1.5%) | 6.43 ± 0.06 (−0.9%) | 6.27 ± 0.07 (−3.4%) | 6.11 ± 0.05 (−5.9%) |
| K | 3.77 | 3.77 ± 0.01 (−0.0%) | 3.78 ± 0.02 (+0.3%) | 3.74 ± 0.03 (−0.8%) | 3.66 ± 0.03 (−3.0%) | 3.60 ± 0.01 (−4.5%) |
| Ca | 7.40 | 7.17 ± 0.11 (−3.1%) | 7.18 ± 0.04 (−3.0%) | 6.97 ± 0.04 (−5.7%) | 6.74 ± 0.06 (−8.9%) | 6.40 ± 0.04 (−13.5%) |
| Se | 7.78 | 7.25 ± 0.08 (−6.7%) | 7.72 ± 0.02 (−0.8%) | 7.53 ± 0.05 (−3.1%) | 7.35 ± 0.20 (−5.4%) | 7.21 ± 0.09 (−7.3%) |
| Pb | 2.44 | 2.38 ± 0.02 (−2.6%) | 2.33 ± 0.07 (−4.7%) | 2.24 ± 0.03 (−8.2%) | 2.22 ± 0.07 (−9.4%) | 2.16 ± 0.04 (−11.6%) |

## Ion migration in K6CaPbSe4O12F2, polymorph F1

Barriers to a vacancy's hops by the climbing-image nudged elastic band, and its diffusion by molecular dynamics, in a learned interatomic potential that is given the cell's charge. It asks whether any ion moves easily enough to conduct. Only single vacancies are followed. Interstitials, the cost of making a vacancy, its trapping by dopants, grain boundaries and electronic conduction are left out, and the nuclei are classical. Runs with vacancies were made only for K, which needn't be the most mobile ion. One hop of K was checked in DFT.

Polymorph F1 has several orderings. Only F1-1 was run, and it stands for orderings that have 97% of the weight at 300 K. No run is long enough for the orderings to come to equilibrium, so each keeps the one that it began with unless atoms are seen to move.

### The cell

The hops below are between the numbered atoms of the cell as the potential relaxed it.

Relaxed again in the learned potential, the cell has 52 atoms, with a = 7.325, b = 8.778 and c = 14.689 Å, α = 77.0°, β = 80.9° and γ = 75.2°. Its volume is 17.012 Å³ per atom, 0.3% more than in r²SCAN+rVV10. This is the smallest cell with its shortest edges, and all directions below refer to it.

(This table is printed above, under “Molecular dynamics of K6CaPbSe4O12F2, polymorph F1”.)

### Hops of a K vacancy

Taking out one K ion leaves a cell of charge -1, by the nominal charges, and that was given to the potential. The box was 2×2×1 cells, with 208 sites and a width of 14.1 Å. All energies are differences at one charge. In P1 the cell's 12 K sites are of 12 kinds, with 86 distinct hops of up to 6.5 Å. The shortest, and any others needed to join the sites, were calculated, 36 in all. A longer hop, or a way through another element's sites, can be easier, so the barriers below are upper bounds in that respect.

For each hop both ends were relaxed, and a band of seven images between them was relaxed with its highest image climbing to the saddle, until no nudged force was over 0.03 eV/Å. Each band follows, with the moving ion's fractional coordinates. Energies are measured from the lowest point of all the bands, which is the vacancy's lowest form and can lie between two sites. A band can settle on a ridge or fail to converge, so those that failed, and those within 0.25 eV of the highest crossing, were tried twice more from other starts. The lowest is kept.

Hop 1 takes the ion from the site of atom 34 in cell [0 0 0] to that of atom 33. At the highest image its neighbours are F at 2.38, O at 2.52, O at 2.56, O at 3.21, O at 3.24, K at 3.29 Å. The tries that converged had saddles at 0.715, 0.719 and 0.711 eV.

| Path (Å) | x | y | z | Energy (eV) |
| --- | --- | --- | --- | --- |
| 0.00 | 0.370 | 0.682 | 0.889 | 0.002 |
| 0.58 | 0.372 | 0.691 | 0.883 | 0.020 |
| 1.17 | 0.377 | 0.712 | 0.870 | 0.124 |
| 1.75 | 0.385 | 0.747 | 0.849 | 0.333 |
| 2.34 | 0.394 | 0.792 | 0.821 | 0.578 |
| 2.92 | 0.405 | 0.841 | 0.792 | 0.711 |
| 3.76 | 0.442 | 0.913 | 0.758 | 0.470 |
| 4.60 | 0.484 | 0.960 | 0.745 | 0.262 |
| 5.45 | 0.506 | 0.968 | 0.751 | 0.263 |

Hop 2 takes the ion from the site of atom 40 in cell [0 0 0] to that of atom 37. At the highest image its neighbours are F at 2.38, O at 2.52, O at 2.57, O at 3.13, O at 3.22, K at 3.26 Å. The tries that converged had saddles at 0.709, 0.709 and 0.708 eV.

| Path (Å) | x | y | z | Energy (eV) |
| --- | --- | --- | --- | --- |
| 0.00 | 0.529 | 0.029 | 0.234 | 0.260 |
| 0.73 | 0.553 | 0.049 | 0.235 | 0.289 |
| 1.46 | 0.594 | 0.097 | 0.220 | 0.518 |
| 2.19 | 0.626 | 0.159 | 0.190 | 0.708 |
| 2.75 | 0.638 | 0.206 | 0.161 | 0.588 |
| 3.32 | 0.646 | 0.250 | 0.134 | 0.354 |
| 3.88 | 0.652 | 0.285 | 0.110 | 0.138 |
| 4.45 | 0.656 | 0.307 | 0.096 | 0.027 |
| 5.01 | 0.659 | 0.316 | 0.089 | 0.008 |

Hop 3 takes the ion from the site of atom 40 in cell [0 1 0] to that of atom 39. At the highest image its neighbours are F at 2.38, O at 2.47, O at 2.58, K at 3.32, Se at 3.39, O at 3.42 Å. The tries that converged had saddles at 0.730, 0.732 and 0.732 eV.

| Path (Å) | x | y | z | Energy (eV) |
| --- | --- | --- | --- | --- |
| 0.00 | 0.522 | 1.004 | 0.235 | 0.182 |
| 0.97 | 0.521 | 0.987 | 0.231 | 0.192 |
| 1.94 | 0.538 | 0.933 | 0.218 | 0.384 |
| 2.89 | 0.609 | 0.843 | 0.197 | 0.730 |
| 3.52 | 0.663 | 0.791 | 0.184 | 0.574 |
| 4.14 | 0.717 | 0.750 | 0.175 | 0.337 |
| 4.77 | 0.763 | 0.721 | 0.170 | 0.135 |
| 5.41 | 0.794 | 0.705 | 0.167 | 0.022 |
| 6.04 | 0.807 | 0.697 | 0.164 | 0.007 |

Hop 4 takes the ion from the site of atom 33 in cell [0 −1 0] to that of atom 32. At the highest image its neighbours are F at 2.38, O at 2.48, O at 2.59, K at 3.32, Se at 3.36, O at 3.40 Å. The tries that converged had saddles at 0.727, 0.721 and 0.729 eV.

| Path (Å) | x | y | z | Energy (eV) |
| --- | --- | --- | --- | --- |
| 0.00 | 0.507 | -0.009 | 0.745 | 0.176 |
| 1.01 | 0.507 | 0.008 | 0.748 | 0.183 |
| 2.01 | 0.493 | 0.061 | 0.761 | 0.363 |
| 3.00 | 0.419 | 0.155 | 0.783 | 0.721 |
| 3.65 | 0.362 | 0.209 | 0.796 | 0.557 |
| 4.31 | 0.305 | 0.251 | 0.805 | 0.314 |
| 4.97 | 0.258 | 0.278 | 0.810 | 0.113 |
| 5.63 | 0.229 | 0.293 | 0.813 | 0.010 |
| 6.29 | 0.216 | 0.300 | 0.815 | 0.001 |

Hop 5 takes the ion from the site of atom 33 in cell [0 −1 0] to that of atom 30. At the highest image its neighbours are F at 2.39, O at 2.45, O at 2.47, K at 3.40, K at 3.47, O at 3.48 Å. The tries that converged had saddles at 0.723, 0.722 and 0.718 eV.

| Path (Å) | x | y | z | Energy (eV) |
| --- | --- | --- | --- | --- |
| 0.00 | 0.520 | 0.001 | 0.738 | 0.169 |
| 0.67 | 0.523 | 0.023 | 0.731 | 0.205 |
| 1.33 | 0.543 | 0.073 | 0.711 | 0.481 |
| 1.97 | 0.566 | 0.133 | 0.687 | 0.718 |
| 2.50 | 0.584 | 0.181 | 0.666 | 0.564 |
| 3.03 | 0.602 | 0.223 | 0.646 | 0.342 |
| 3.55 | 0.621 | 0.257 | 0.627 | 0.152 |
| 4.08 | 0.637 | 0.284 | 0.610 | 0.029 |
| 4.62 | 0.647 | 0.299 | 0.599 | 0.002 |

Hop 6 takes the ion from the site of atom 40 in cell [0 1 0] to that of atom 36. At the highest image its neighbours are F at 2.39, O at 2.45, O at 2.47, K at 3.38, K at 3.46, O at 3.48 Å. The tries that converged had saddles at 0.736, 0.727 and 0.731 eV.

| Path (Å) | x | y | z | Energy (eV) |
| --- | --- | --- | --- | --- |
| 0.00 | 0.510 | 0.995 | 0.242 | 0.169 |
| 0.67 | 0.505 | 0.978 | 0.246 | 0.188 |
| 1.36 | 0.485 | 0.928 | 0.266 | 0.452 |
| 2.06 | 0.460 | 0.862 | 0.292 | 0.727 |
| 2.59 | 0.441 | 0.814 | 0.313 | 0.571 |
| 3.13 | 0.422 | 0.771 | 0.334 | 0.339 |
| 3.68 | 0.403 | 0.737 | 0.354 | 0.141 |
| 4.23 | 0.387 | 0.709 | 0.371 | 0.023 |
| 4.78 | 0.379 | 0.695 | 0.380 | 0.008 |

Hop 7 takes the ion from the site of atom 40 in cell [−1 1 0] to that of atom 38. At the highest image its neighbours are F at 2.47, O at 2.52, O at 2.67, O at 2.79, Se at 3.33, F at 3.36 Å. The tries that converged had saddles at 0.357, 0.355 and 0.352 eV.

| Path (Å) | x | y | z | Energy (eV) |
| --- | --- | --- | --- | --- |
| 0.00 | -0.458 | 1.011 | 0.242 | 0.104 |
| 0.58 | -0.430 | 1.014 | 0.251 | 0.128 |
| 1.16 | -0.371 | 1.019 | 0.262 | 0.249 |
| 1.76 | -0.297 | 1.016 | 0.266 | 0.352 |
| 2.25 | -0.236 | 1.011 | 0.266 | 0.311 |
| 2.75 | -0.176 | 1.008 | 0.262 | 0.215 |
| 3.27 | -0.120 | 1.005 | 0.256 | 0.102 |
| 3.79 | -0.066 | 0.999 | 0.250 | 0.019 |
| 4.32 | -0.022 | 0.986 | 0.246 | 0.007 |

Hop 8 takes the ion from the site of atom 33 in cell [0 −1 0] to that of atom 31. At the highest image its neighbours are F at 2.47, O at 2.52, O at 2.66, O at 2.80, Se at 3.33, O at 3.35 Å. The tries that converged had saddles at 0.360, 0.354 and 0.355 eV.

| Path (Å) | x | y | z | Energy (eV) |
| --- | --- | --- | --- | --- |
| 0.00 | 0.492 | -0.015 | 0.740 | 0.099 |
| 0.65 | 0.464 | -0.017 | 0.730 | 0.113 |
| 1.30 | 0.404 | -0.022 | 0.718 | 0.237 |
| 1.94 | 0.324 | -0.020 | 0.712 | 0.354 |
| 2.42 | 0.265 | -0.015 | 0.712 | 0.313 |
| 2.91 | 0.207 | -0.012 | 0.716 | 0.221 |
| 3.41 | 0.152 | -0.010 | 0.722 | 0.110 |
| 3.92 | 0.101 | -0.006 | 0.728 | 0.024 |
| 4.44 | 0.054 | 0.007 | 0.732 | 0.000 |

Hop 9 takes the ion from the site of atom 40 in cell [0 1 0] to that of atom 35. At the highest image its neighbours are F at 2.45, O at 2.52, O at 2.65, O at 2.68, Se at 3.37, F at 3.39 Å. The tries that converged had saddles at 0.539, 0.537 and 0.573 eV.

| Path (Å) | x | y | z | Energy (eV) |
| --- | --- | --- | --- | --- |
| 0.00 | 0.539 | 1.009 | 0.255 | 0.182 |
| 0.50 | 0.554 | 1.012 | 0.273 | 0.229 |
| 1.00 | 0.565 | 1.012 | 0.301 | 0.409 |
| 1.50 | 0.568 | 1.008 | 0.333 | 0.537 |
| 2.04 | 0.566 | 0.999 | 0.365 | 0.443 |
| 2.57 | 0.559 | 0.993 | 0.398 | 0.290 |
| 3.11 | 0.548 | 0.990 | 0.428 | 0.127 |
| 3.66 | 0.536 | 0.990 | 0.455 | 0.019 |
| 4.23 | 0.527 | 0.992 | 0.470 | 0.007 |

Hop 10 takes the ion from the site of atom 33 in cell [0 0 0] to that of atom 29. At the highest image its neighbours are F at 2.48, O at 2.59, O at 2.67, O at 2.79, O at 2.86, Se at 3.30 Å. The tries that converged had saddles at 0.307, 0.308 and 0.308 eV.

| Path (Å) | x | y | z | Energy (eV) |
| --- | --- | --- | --- | --- |
| 0.00 | 0.520 | 0.984 | 0.753 | 0.104 |
| 0.89 | 0.541 | 0.985 | 0.768 | 0.111 |
| 1.78 | 0.573 | 0.987 | 0.803 | 0.231 |
| 2.66 | 0.581 | 0.993 | 0.855 | 0.307 |
| 3.20 | 0.571 | 0.994 | 0.886 | 0.266 |
| 3.74 | 0.557 | 0.996 | 0.915 | 0.169 |
| 4.28 | 0.542 | 1.001 | 0.940 | 0.076 |
| 4.84 | 0.528 | 1.001 | 0.962 | 0.011 |
| 5.40 | 0.518 | 0.998 | 0.973 | 0.003 |

Hop 11 takes the ion from the site of atom 35 in cell [0 0 0] to that of atom 33. At the highest image its neighbours are F at 2.45, O at 2.53, O at 2.65, O at 2.67, F at 3.36, Se at 3.37 Å. The tries that converged had saddles at 0.553, 0.545 and 0.540 eV.

| Path (Å) | x | y | z | Energy (eV) |
| --- | --- | --- | --- | --- |
| 0.00 | 0.498 | 1.002 | 0.511 | 0.002 |
| 0.56 | 0.490 | 1.005 | 0.522 | 0.011 |
| 1.13 | 0.478 | 1.008 | 0.547 | 0.109 |
| 1.70 | 0.466 | 1.005 | 0.578 | 0.280 |
| 2.27 | 0.458 | 0.999 | 0.613 | 0.442 |
| 2.84 | 0.457 | 0.990 | 0.648 | 0.540 |
| 3.36 | 0.460 | 0.986 | 0.680 | 0.392 |
| 3.89 | 0.473 | 0.985 | 0.709 | 0.210 |
| 4.43 | 0.490 | 0.988 | 0.725 | 0.183 |

Hop 12 takes the ion from the site of atom 40 in cell [0 1 1] to that of atom 29. At the highest image its neighbours are F at 2.48, O at 2.60, O at 2.67, O at 2.78, O at 2.85, Se at 3.30 Å. The tries that converged had saddles at 0.311, 0.306 and 0.307 eV.

| Path (Å) | x | y | z | Energy (eV) |
| --- | --- | --- | --- | --- |
| 0.00 | 0.512 | 1.012 | 1.230 | 0.106 |
| 0.77 | 0.497 | 1.011 | 1.219 | 0.099 |
| 1.55 | 0.477 | 1.010 | 1.204 | 0.131 |
| 2.33 | 0.449 | 1.007 | 1.170 | 0.245 |
| 3.11 | 0.446 | 1.003 | 1.123 | 0.306 |
| 3.83 | 0.460 | 1.002 | 1.082 | 0.233 |
| 4.54 | 0.479 | 0.996 | 1.047 | 0.105 |
| 5.26 | 0.498 | 0.995 | 1.018 | 0.015 |
| 5.99 | 0.506 | 1.000 | 1.006 | 0.008 |

Hop 13 takes the ion from the site of atom 33 in cell [−1 −1 0] to that of atom 31. At the highest image its neighbours are F at 2.45, O at 2.50, O at 2.61, O at 2.63, Se at 3.33, K at 3.38 Å. The tries that converged had saddles at 0.502, 0.511 and 0.500 eV.

| Path (Å) | x | y | z | Energy (eV) |
| --- | --- | --- | --- | --- |
| 0.00 | -0.462 | -0.012 | 0.748 | 0.095 |
| 0.67 | -0.431 | -0.013 | 0.758 | 0.099 |
| 1.36 | -0.356 | -0.015 | 0.766 | 0.297 |
| 2.06 | -0.268 | -0.010 | 0.764 | 0.500 |
| 2.54 | -0.209 | -0.006 | 0.761 | 0.404 |
| 3.02 | -0.153 | -0.003 | 0.757 | 0.242 |
| 3.51 | -0.102 | -0.001 | 0.752 | 0.106 |
| 4.00 | -0.059 | -0.001 | 0.746 | 0.021 |
| 4.50 | -0.022 | 0.007 | 0.739 | 0.002 |

Hop 14 takes the ion from the site of atom 40 in cell [0 1 0] to that of atom 38. At the highest image its neighbours are F at 2.45, O at 2.52, O at 2.63, O at 2.64, Se at 3.34, K at 3.40 Å. The tries that converged had saddles at 0.488, 0.479 and 0.505 eV.

| Path (Å) | x | y | z | Energy (eV) |
| --- | --- | --- | --- | --- |
| 0.00 | 0.495 | 1.007 | 0.234 | 0.109 |
| 0.84 | 0.471 | 1.008 | 0.224 | 0.083 |
| 1.70 | 0.400 | 1.010 | 0.213 | 0.236 |
| 2.54 | 0.296 | 1.004 | 0.213 | 0.479 |
| 3.06 | 0.232 | 1.000 | 0.217 | 0.379 |
| 3.58 | 0.173 | 0.998 | 0.222 | 0.219 |
| 4.10 | 0.120 | 0.998 | 0.228 | 0.087 |
| 4.64 | 0.077 | 0.998 | 0.234 | 0.013 |
| 5.19 | 0.054 | 0.991 | 0.239 | 0.009 |

Hop 15 takes the ion from the site of atom 31 in cell [1 0 0] to that of atom 30. At the highest image its neighbours are F at 2.47, O at 2.54, O at 2.63, O at 2.64, K at 3.18, Se at 3.25 Å. The tries that converged had saddles at 0.761, 0.771 and 0.769 eV.

| Path (Å) | x | y | z | Energy (eV) |
| --- | --- | --- | --- | --- |
| 0.00 | 0.991 | 0.036 | 0.726 | 0.170 |
| 0.56 | 0.969 | 0.061 | 0.719 | 0.191 |
| 1.11 | 0.931 | 0.100 | 0.703 | 0.353 |
| 1.65 | 0.888 | 0.141 | 0.684 | 0.605 |
| 2.18 | 0.841 | 0.181 | 0.664 | 0.761 |
| 2.76 | 0.787 | 0.225 | 0.643 | 0.559 |
| 3.35 | 0.737 | 0.266 | 0.622 | 0.288 |
| 3.94 | 0.692 | 0.296 | 0.605 | 0.114 |
| 4.54 | 0.672 | 0.305 | 0.596 | 0.105 |

Hop 16 takes the ion from the site of atom 38 in cell [0 0 0] to that of atom 36. At the highest image its neighbours are F at 2.47, O at 2.54, O at 2.63, O at 2.63, K at 3.19, Se at 3.26 Å. The tries that converged had saddles at 0.767, 0.760 and 0.769 eV.

| Path (Å) | x | y | z | Energy (eV) |
| --- | --- | --- | --- | --- |
| 0.00 | 0.038 | 0.961 | 0.252 | 0.169 |
| 0.54 | 0.058 | 0.935 | 0.261 | 0.191 |
| 1.08 | 0.095 | 0.897 | 0.277 | 0.352 |
| 1.62 | 0.139 | 0.856 | 0.295 | 0.599 |
| 2.15 | 0.187 | 0.815 | 0.315 | 0.760 |
| 2.70 | 0.238 | 0.774 | 0.335 | 0.578 |
| 3.25 | 0.286 | 0.736 | 0.354 | 0.321 |
| 3.82 | 0.329 | 0.704 | 0.371 | 0.133 |
| 4.40 | 0.354 | 0.690 | 0.383 | 0.109 |

Hop 17 takes the ion from the site of atom 32 in cell [0 0 0] to that of atom 31. At the highest image its neighbours are F at 2.46, O at 2.54, O at 2.60, O at 2.67, K at 3.15, Se at 3.24 Å. The tries that converged had saddles at 0.788, 0.787 and 0.800 eV.

| Path (Å) | x | y | z | Energy (eV) |
| --- | --- | --- | --- | --- |
| 0.00 | 0.191 | 0.306 | 0.815 | 0.099 |
| 0.72 | 0.174 | 0.284 | 0.802 | 0.196 |
| 1.42 | 0.141 | 0.239 | 0.787 | 0.549 |
| 2.10 | 0.105 | 0.188 | 0.773 | 0.787 |
| 2.57 | 0.080 | 0.152 | 0.764 | 0.691 |
| 3.04 | 0.056 | 0.117 | 0.757 | 0.489 |
| 3.51 | 0.034 | 0.084 | 0.750 | 0.298 |
| 3.99 | 0.022 | 0.054 | 0.742 | 0.193 |
| 4.46 | 0.017 | 0.035 | 0.738 | 0.176 |

Hop 18 takes the ion from the site of atom 39 in cell [−1 0 0] to that of atom 38. At the highest image its neighbours are F at 2.46, O at 2.54, O at 2.60, O at 2.66, K at 3.14, Se at 3.24 Å. The tries that converged had saddles at 0.792, 0.786 and 0.798 eV.

| Path (Å) | x | y | z | Energy (eV) |
| --- | --- | --- | --- | --- |
| 0.00 | -0.166 | 0.690 | 0.164 | 0.109 |
| 0.66 | -0.164 | 0.694 | 0.167 | 0.094 |
| 1.29 | -0.141 | 0.721 | 0.180 | 0.258 |
| 1.91 | -0.111 | 0.761 | 0.193 | 0.584 |
| 2.52 | -0.079 | 0.807 | 0.206 | 0.786 |
| 3.15 | -0.046 | 0.855 | 0.217 | 0.633 |
| 3.79 | -0.015 | 0.902 | 0.227 | 0.353 |
| 4.43 | 0.004 | 0.943 | 0.238 | 0.191 |
| 5.08 | 0.012 | 0.960 | 0.240 | 0.181 |

Hop 19 takes the ion from the site of atom 35 in cell [0 −1 0] to that of atom 30. At the highest image its neighbours are F at 2.47, O at 2.54, O at 2.61, O at 2.70, K at 3.17, Se at 3.18 Å. The tries that converged had saddles at 0.946, 0.942 and 0.939 eV.

| Path (Å) | x | y | z | Energy (eV) |
| --- | --- | --- | --- | --- |
| 0.00 | 0.503 | 0.012 | 0.499 | 0.171 |
| 0.62 | 0.496 | 0.036 | 0.504 | 0.190 |
| 1.23 | 0.506 | 0.079 | 0.511 | 0.369 |
| 1.82 | 0.531 | 0.124 | 0.519 | 0.694 |
| 2.41 | 0.558 | 0.170 | 0.529 | 0.939 |
| 3.00 | 0.587 | 0.214 | 0.540 | 0.755 |
| 3.58 | 0.613 | 0.256 | 0.553 | 0.451 |
| 4.15 | 0.632 | 0.291 | 0.567 | 0.242 |
| 4.71 | 0.640 | 0.309 | 0.579 | 0.182 |

Hop 20 takes the ion from the site of atom 32 in cell [0 1 0] to that of atom 29. At the highest image its neighbours are F at 2.45, O at 2.52, O at 2.60, O at 2.66, K at 3.14, Se at 3.20 Å. The tries that converged had saddles at 0.895, 0.894 and 0.888 eV.

| Path (Å) | x | y | z | Energy (eV) |
| --- | --- | --- | --- | --- |
| 0.00 | 0.208 | 1.307 | 0.826 | 0.107 |
| 0.49 | 0.223 | 1.298 | 0.835 | 0.143 |
| 0.97 | 0.255 | 1.273 | 0.850 | 0.293 |
| 1.44 | 0.293 | 1.241 | 0.867 | 0.531 |
| 1.91 | 0.333 | 1.206 | 0.886 | 0.769 |
| 2.39 | 0.373 | 1.168 | 0.906 | 0.888 |
| 3.12 | 0.431 | 1.110 | 0.936 | 0.660 |
| 3.87 | 0.483 | 1.054 | 0.962 | 0.309 |
| 4.64 | 0.509 | 1.005 | 0.984 | 0.176 |

Hop 21 takes the ion from the site of atom 39 in cell [0 0 1] to that of atom 29. At the highest image its neighbours are F at 2.45, O at 2.52, O at 2.60, O at 2.67, K at 3.14, Se at 3.20 Å. The tries that converged had saddles at 0.895, 0.893 and 0.893 eV.

| Path (Å) | x | y | z | Energy (eV) |
| --- | --- | --- | --- | --- |
| 0.00 | 0.818 | 0.689 | 1.155 | 0.108 |
| 0.60 | 0.799 | 0.702 | 1.143 | 0.154 |
| 1.21 | 0.756 | 0.737 | 1.122 | 0.383 |
| 1.81 | 0.706 | 0.780 | 1.099 | 0.703 |
| 2.42 | 0.654 | 0.827 | 1.074 | 0.893 |
| 2.98 | 0.609 | 0.872 | 1.051 | 0.757 |
| 3.56 | 0.566 | 0.917 | 1.029 | 0.472 |
| 4.16 | 0.531 | 0.960 | 1.010 | 0.244 |
| 4.76 | 0.515 | 0.995 | 0.997 | 0.181 |

Hop 22 takes the ion from the site of atom 36 in cell [0 0 0] to that of atom 35. At the highest image its neighbours are F at 2.47, O at 2.54, O at 2.61, O at 2.70, Se at 3.17, K at 3.18 Å. The tries that converged had saddles at 0.939, 0.932 and 0.939 eV.

| Path (Å) | x | y | z | Energy (eV) |
| --- | --- | --- | --- | --- |
| 0.00 | 0.386 | 0.686 | 0.400 | 0.184 |
| 0.56 | 0.396 | 0.704 | 0.413 | 0.245 |
| 1.12 | 0.415 | 0.739 | 0.426 | 0.448 |
| 1.68 | 0.439 | 0.779 | 0.439 | 0.738 |
| 2.24 | 0.467 | 0.822 | 0.450 | 0.932 |
| 2.85 | 0.495 | 0.870 | 0.460 | 0.700 |
| 3.46 | 0.521 | 0.917 | 0.468 | 0.366 |
| 4.08 | 0.531 | 0.960 | 0.475 | 0.188 |
| 4.69 | 0.522 | 0.982 | 0.481 | 0.169 |

Hop 23 takes the ion from the site of atom 37 in cell [0 1 1] to that of atom 29. At the highest image its neighbours are F at 2.47, O at 2.54, O at 2.68, O at 2.73, K at 3.16, Se at 3.22 Å. The tries that converged had saddles at 0.797, 0.810 and 0.804 eV.

| Path (Å) | x | y | z | Energy (eV) |
| --- | --- | --- | --- | --- |
| 0.00 | 0.655 | 1.325 | 1.078 | 0.107 |
| 0.64 | 0.642 | 1.315 | 1.073 | 0.121 |
| 1.27 | 0.617 | 1.282 | 1.061 | 0.312 |
| 1.89 | 0.593 | 1.236 | 1.048 | 0.635 |
| 2.51 | 0.567 | 1.187 | 1.034 | 0.797 |
| 3.16 | 0.542 | 1.134 | 1.021 | 0.640 |
| 3.82 | 0.526 | 1.082 | 1.009 | 0.392 |
| 4.49 | 0.516 | 1.033 | 0.999 | 0.252 |
| 5.19 | 0.515 | 1.016 | 0.993 | 0.266 |

Hop 24 takes the ion from the site of atom 34 in cell [0 0 0] to that of atom 29. At the highest image its neighbours are F at 2.47, O at 2.54, O at 2.68, O at 2.73, K at 3.15, Se at 3.22 Å. The tries that converged had saddles at 0.822, 0.807 and 0.799 eV.

| Path (Å) | x | y | z | Energy (eV) |
| --- | --- | --- | --- | --- |
| 0.00 | 0.372 | 0.672 | 0.900 | 0.106 |
| 0.66 | 0.382 | 0.679 | 0.904 | 0.112 |
| 1.32 | 0.408 | 0.710 | 0.917 | 0.285 |
| 1.98 | 0.433 | 0.757 | 0.931 | 0.622 |
| 2.62 | 0.460 | 0.809 | 0.945 | 0.799 |
| 3.30 | 0.485 | 0.865 | 0.959 | 0.631 |
| 3.99 | 0.501 | 0.920 | 0.972 | 0.372 |
| 4.70 | 0.510 | 0.969 | 0.983 | 0.247 |
| 5.43 | 0.508 | 0.983 | 0.988 | 0.262 |

Hop 25 takes the ion from the site of atom 39 in cell [0 0 0] to that of atom 37. At the highest image its neighbours are O at 2.53, O at 2.55, O at 2.73, Se at 3.12, Se at 3.27, Se at 3.32 Å. The tries that converged had saddles at 0.860, 0.861 and 0.859 eV.

| Path (Å) | x | y | z | Energy (eV) |
| --- | --- | --- | --- | --- |
| 0.00 | 0.819 | 0.672 | 0.159 | 0.262 |
| 0.72 | 0.813 | 0.660 | 0.158 | 0.259 |
| 1.43 | 0.783 | 0.617 | 0.156 | 0.428 |
| 2.13 | 0.754 | 0.561 | 0.147 | 0.707 |
| 2.83 | 0.737 | 0.501 | 0.131 | 0.859 |
| 3.51 | 0.719 | 0.445 | 0.116 | 0.702 |
| 4.19 | 0.698 | 0.395 | 0.101 | 0.402 |
| 4.89 | 0.676 | 0.357 | 0.089 | 0.208 |
| 5.60 | 0.668 | 0.344 | 0.086 | 0.182 |

Hop 26 takes the ion from the site of atom 34 in cell [0 0 0] to that of atom 32. At the highest image its neighbours are O at 2.53, O at 2.55, O at 2.75, Se at 3.12, Se at 3.28, Se at 3.33 Å. The tries that converged had saddles at 0.858, 0.855 and 0.859 eV.

| Path (Å) | x | y | z | Energy (eV) |
| --- | --- | --- | --- | --- |
| 0.00 | 0.361 | 0.654 | 0.894 | 0.173 |
| 0.76 | 0.355 | 0.644 | 0.891 | 0.189 |
| 1.52 | 0.334 | 0.609 | 0.880 | 0.353 |
| 2.26 | 0.310 | 0.555 | 0.865 | 0.677 |
| 3.00 | 0.290 | 0.494 | 0.848 | 0.855 |
| 3.77 | 0.269 | 0.428 | 0.833 | 0.678 |
| 4.55 | 0.235 | 0.367 | 0.824 | 0.372 |
| 5.35 | 0.209 | 0.330 | 0.822 | 0.249 |
| 6.14 | 0.205 | 0.324 | 0.821 | 0.262 |

Hop 27 takes the ion from the site of atom 37 in cell [0 0 1] to that of atom 34. At the highest image its neighbours are O at 2.56, O at 2.57, O at 3.06, O at 3.09, Se at 3.11, Se at 3.12 Å. The tries that converged had saddles at 0.837, 0.831 and 0.839 eV.

| Path (Å) | x | y | z | Energy (eV) |
| --- | --- | --- | --- | --- |
| 0.00 | 0.652 | 0.342 | 1.076 | 0.262 |
| 0.60 | 0.630 | 0.361 | 1.064 | 0.306 |
| 1.21 | 0.597 | 0.398 | 1.042 | 0.478 |
| 1.83 | 0.558 | 0.444 | 1.015 | 0.709 |
| 2.46 | 0.513 | 0.498 | 0.989 | 0.831 |
| 3.07 | 0.470 | 0.550 | 0.965 | 0.725 |
| 3.68 | 0.430 | 0.596 | 0.939 | 0.500 |
| 4.30 | 0.398 | 0.633 | 0.916 | 0.317 |
| 4.93 | 0.374 | 0.655 | 0.903 | 0.264 |

Hop 28 takes the ion from the site of atom 34 in cell [0 −1 0] to that of atom 31. At the highest image its neighbours are F at 2.47, O at 2.56, O at 2.68, O at 2.70, K at 3.11, Se at 3.18 Å. The tries that converged had saddles at 0.844, 0.845 and 0.845 eV.

| Path (Å) | x | y | z | Energy (eV) |
| --- | --- | --- | --- | --- |
| 0.00 | 0.352 | -0.328 | 0.892 | 0.098 |
| 0.56 | 0.317 | -0.312 | 0.879 | 0.157 |
| 1.11 | 0.276 | -0.279 | 0.859 | 0.384 |
| 1.65 | 0.236 | -0.239 | 0.836 | 0.688 |
| 2.19 | 0.196 | -0.197 | 0.812 | 0.844 |
| 2.84 | 0.150 | -0.142 | 0.783 | 0.725 |
| 3.50 | 0.106 | -0.088 | 0.758 | 0.467 |
| 4.16 | 0.061 | -0.034 | 0.740 | 0.287 |
| 4.84 | 0.024 | 0.006 | 0.735 | 0.265 |

Hop 29 takes the ion from the site of atom 38 in cell [1 −1 0] to that of atom 37. At the highest image its neighbours are F at 2.47, O at 2.56, O at 2.68, O at 2.69, K at 3.12, Se at 3.18 Å. The tries that converged had saddles at 0.860, 0.849 and 0.858 eV.

| Path (Å) | x | y | z | Energy (eV) |
| --- | --- | --- | --- | --- |
| 0.00 | 1.013 | -0.015 | 0.242 | 0.263 |
| 0.76 | 0.987 | 0.011 | 0.242 | 0.267 |
| 1.50 | 0.938 | 0.071 | 0.226 | 0.411 |
| 2.23 | 0.887 | 0.131 | 0.201 | 0.687 |
| 2.96 | 0.835 | 0.192 | 0.169 | 0.849 |
| 3.55 | 0.792 | 0.238 | 0.143 | 0.693 |
| 4.14 | 0.748 | 0.281 | 0.118 | 0.360 |
| 4.74 | 0.701 | 0.314 | 0.097 | 0.134 |
| 5.34 | 0.675 | 0.326 | 0.087 | 0.108 |

Hop 30 takes the ion from the site of atom 36 in cell [0 0 0] to that of atom 30. At the highest image its neighbours are O at 2.54, O at 2.54, Se at 3.15, Se at 3.15, Se at 3.35, Se at 3.35 Å. The tries that converged had saddles at 0.899, 0.900 and 0.896 eV.

| Path (Å) | x | y | z | Energy (eV) |
| --- | --- | --- | --- | --- |
| 0.00 | 0.379 | 0.667 | 0.400 | 0.171 |
| 0.67 | 0.392 | 0.645 | 0.416 | 0.221 |
| 1.33 | 0.421 | 0.601 | 0.439 | 0.452 |
| 1.99 | 0.464 | 0.550 | 0.464 | 0.787 |
| 2.65 | 0.515 | 0.497 | 0.490 | 0.896 |
| 3.30 | 0.565 | 0.445 | 0.515 | 0.789 |
| 3.96 | 0.608 | 0.394 | 0.540 | 0.451 |
| 4.62 | 0.638 | 0.349 | 0.564 | 0.216 |
| 5.31 | 0.648 | 0.327 | 0.580 | 0.169 |

Hop 31 takes the ion from the site of atom 32 in cell [0 0 0] to that of atom 30. At the highest image its neighbours are O at 2.56, O at 2.60, O at 2.82, Se at 2.95, K at 3.08, Se at 3.10 Å.

| Path (Å) | x | y | z | Energy (eV) |
| --- | --- | --- | --- | --- |
| 0.00 | 0.202 | 0.313 | 0.819 | 0.169 |
| 0.66 | 0.240 | 0.316 | 0.803 | 0.257 |
| 1.32 | 0.298 | 0.330 | 0.774 | 0.636 |
| 1.99 | 0.357 | 0.344 | 0.741 | 1.120 |
| 2.64 | 0.420 | 0.350 | 0.707 | 1.346 |
| 3.40 | 0.497 | 0.346 | 0.671 | 1.143 |
| 4.15 | 0.567 | 0.337 | 0.635 | 0.642 |
| 4.90 | 0.629 | 0.322 | 0.605 | 0.258 |
| 5.66 | 0.655 | 0.313 | 0.589 | 0.175 |

Hop 32 takes the ion from the site of atom 39 in cell [0 0 0] to that of atom 36. At the highest image its neighbours are O at 2.56, O at 2.60, O at 2.81, Se at 2.95, Se at 3.10, K at 3.10 Å.

| Path (Å) | x | y | z | Energy (eV) |
| --- | --- | --- | --- | --- |
| 0.00 | 0.823 | 0.683 | 0.161 | 0.171 |
| 0.68 | 0.788 | 0.679 | 0.175 | 0.247 |
| 1.34 | 0.730 | 0.663 | 0.202 | 0.600 |
| 1.99 | 0.671 | 0.649 | 0.234 | 1.065 |
| 2.64 | 0.609 | 0.642 | 0.268 | 1.323 |
| 3.42 | 0.531 | 0.646 | 0.306 | 1.140 |
| 4.20 | 0.458 | 0.655 | 0.343 | 0.640 |
| 4.97 | 0.395 | 0.671 | 0.375 | 0.255 |
| 5.75 | 0.371 | 0.680 | 0.390 | 0.184 |

Hop 33 takes the ion from the site of atom 35 in cell [0 −1 0] to that of atom 31. At the highest image its neighbours are O at 2.50, O at 2.59, O at 2.60, O at 2.66, K at 3.02, F at 3.20 Å.

| Path (Å) | x | y | z | Energy (eV) |
| --- | --- | --- | --- | --- |
| 0.00 | 0.506 | -0.004 | 0.494 | 0.099 |
| 0.96 | 0.487 | -0.002 | 0.511 | 0.133 |
| 1.91 | 0.447 | 0.005 | 0.549 | 0.465 |
| 2.87 | 0.393 | 0.006 | 0.599 | 1.032 |
| 3.82 | 0.311 | 0.002 | 0.651 | 1.337 |
| 4.85 | 0.201 | -0.004 | 0.690 | 0.997 |
| 5.87 | 0.102 | -0.003 | 0.714 | 0.490 |
| 6.88 | 0.027 | 0.015 | 0.728 | 0.259 |
| 7.87 | -0.006 | 0.033 | 0.734 | 0.185 |

Hop 34 takes the ion from the site of atom 38 in cell [0 0 1] to that of atom 29. At the highest image its neighbours are O at 2.50, O at 2.56, O at 2.58, O at 2.65, K at 3.05, Se at 3.20 Å.

| Path (Å) | x | y | z | Energy (eV) |
| --- | --- | --- | --- | --- |
| 0.00 | 0.022 | 0.984 | 1.241 | 0.106 |
| 0.92 | 0.054 | 1.001 | 1.230 | 0.140 |
| 1.84 | 0.128 | 0.997 | 1.212 | 0.416 |
| 2.76 | 0.222 | 0.993 | 1.188 | 0.910 |
| 3.68 | 0.323 | 0.994 | 1.148 | 1.244 |
| 4.64 | 0.402 | 0.997 | 1.096 | 0.942 |
| 5.61 | 0.451 | 0.996 | 1.047 | 0.465 |
| 6.58 | 0.490 | 0.992 | 1.009 | 0.183 |
| 7.56 | 0.513 | 0.989 | 0.990 | 0.107 |

Hop 35 takes the ion from the site of atom 38 in cell [1 0 0] to that of atom 35. At the highest image its neighbours are O at 2.50, O at 2.59, O at 2.60, O at 2.64, K at 3.01, Se at 3.21 Å.

| Path (Å) | x | y | z | Energy (eV) |
| --- | --- | --- | --- | --- |
| 0.00 | 1.037 | 0.965 | 0.243 | 0.184 |
| 1.01 | 1.003 | 0.981 | 0.250 | 0.251 |
| 2.03 | 0.926 | 1.000 | 0.264 | 0.485 |
| 3.05 | 0.826 | 1.000 | 0.289 | 0.996 |
| 4.08 | 0.717 | 0.994 | 0.328 | 1.342 |
| 5.09 | 0.631 | 0.991 | 0.383 | 0.991 |
| 6.10 | 0.575 | 0.992 | 0.435 | 0.393 |
| 7.11 | 0.535 | 0.999 | 0.472 | 0.117 |
| 8.12 | 0.517 | 0.998 | 0.490 | 0.108 |

Hop 36 takes the ion from the site of atom 31 in cell [1 1 0] to that of atom 29. At the highest image its neighbours are O at 2.50, O at 2.56, O at 2.58, O at 2.63, K at 3.04, Se at 3.19 Å.

| Path (Å) | x | y | z | Energy (eV) |
| --- | --- | --- | --- | --- |
| 0.00 | 1.011 | 1.013 | 0.736 | 0.108 |
| 0.98 | 0.983 | 0.997 | 0.746 | 0.126 |
| 1.96 | 0.907 | 0.998 | 0.765 | 0.379 |
| 2.92 | 0.810 | 1.003 | 0.790 | 0.899 |
| 3.88 | 0.705 | 1.002 | 0.831 | 1.262 |
| 4.88 | 0.623 | 0.998 | 0.885 | 0.923 |
| 5.89 | 0.572 | 1.001 | 0.936 | 0.421 |
| 6.90 | 0.531 | 1.005 | 0.974 | 0.157 |
| 7.90 | 0.510 | 1.009 | 0.991 | 0.100 |

A hop's forward barrier is its saddle less its start, and its backward one the saddle less its end. The last column is the furthest that any other atom ends from where it began, which is large when the hop rearranges its surroundings.

| Hop | Length (Å) | Start (eV) | Saddle (eV) | End (eV) | Forward (eV) | Back (eV) | Steps | Others move (Å) |
| --- | --- | --- | --- | --- | --- | --- | --- | --- |
| 1 | 3.48 | 0.002 | 0.711 | 0.263 | 0.710 | 0.448 | 127 | 0.35 |
| 2 | 3.50 | 0.260 | 0.708 | 0.008 | 0.448 | 0.700 | 101 | 0.36 |
| 3 | 3.50 | 0.182 | 0.730 | 0.007 | 0.548 | 0.723 | 185 | 0.43 |
| 4 | 3.52 | 0.176 | 0.721 | 0.001 | 0.545 | 0.720 | 183 | 0.43 |
| 5 | 3.55 | 0.169 | 0.718 | 0.002 | 0.549 | 0.716 | 109 | 0.36 |
| 6 | 3.57 | 0.169 | 0.727 | 0.008 | 0.558 | 0.720 | 116 | 0.36 |
| 7 | 3.64 | 0.104 | 0.352 | 0.007 | 0.248 | 0.346 | 66 | 0.31 |
| 8 | 3.66 | 0.099 | 0.354 | 0.000 | 0.254 | 0.354 | 73 | 0.28 |
| 9 | 3.66 | 0.182 | 0.537 | 0.007 | 0.356 | 0.531 | 65 | 0.43 |
| 10 | 3.68 | 0.104 | 0.307 | 0.003 | 0.203 | 0.304 | 145 | 0.32 |
| 11 | 3.68 | 0.002 | 0.540 | 0.183 | 0.538 | 0.356 | 91 | 0.46 |
| 12 | 3.68 | 0.106 | 0.306 | 0.008 | 0.200 | 0.298 | 182 | 0.33 |
| 13 | 3.70 | 0.095 | 0.500 | 0.002 | 0.404 | 0.498 | 92 | 0.38 |
| 14 | 3.70 | 0.109 | 0.479 | 0.009 | 0.370 | 0.470 | 117 | 0.37 |
| 15 | 3.75 | 0.170 | 0.761 | 0.105 | 0.591 | 0.656 | 101 | 0.40 |
| 16 | 3.76 | 0.169 | 0.760 | 0.109 | 0.591 | 0.652 | 94 | 0.39 |
| 17 | 3.77 | 0.099 | 0.787 | 0.176 | 0.688 | 0.612 | 96 | 0.43 |
| 18 | 3.79 | 0.109 | 0.786 | 0.181 | 0.677 | 0.605 | 126 | 0.43 |
| 19 | 3.83 | 0.171 | 0.939 | 0.182 | 0.768 | 0.757 | 96 | 0.42 |
| 20 | 3.84 | 0.107 | 0.888 | 0.176 | 0.781 | 0.712 | 88 | 0.45 |
| 21 | 3.84 | 0.108 | 0.893 | 0.181 | 0.785 | 0.712 | 96 | 0.44 |
| 22 | 3.85 | 0.184 | 0.932 | 0.169 | 0.748 | 0.763 | 118 | 0.41 |
| 23 | 3.95 | 0.107 | 0.797 | 0.266 | 0.690 | 0.531 | 105 | 0.36 |
| 24 | 3.96 | 0.106 | 0.799 | 0.262 | 0.693 | 0.537 | 140 | 0.35 |
| 25 | 3.99 | 0.262 | 0.859 | 0.182 | 0.597 | 0.677 | 98 | 0.46 |
| 26 | 3.99 | 0.173 | 0.855 | 0.262 | 0.683 | 0.593 | 107 | 0.46 |
| 27 | 4.00 | 0.262 | 0.831 | 0.264 | 0.569 | 0.567 | 88 | 0.40 |
| 28 | 4.06 | 0.098 | 0.844 | 0.265 | 0.746 | 0.579 | 87 | 0.34 |
| 29 | 4.07 | 0.263 | 0.849 | 0.108 | 0.586 | 0.741 | 115 | 0.39 |
| 30 | 4.10 | 0.171 | 0.896 | 0.169 | 0.725 | 0.727 | 81 | 0.31 |
| 31 | 4.39 | 0.169 | 1.346 | 0.175 | 1.177 | 1.170 | 60 | 0.45 |
| 32 | 4.39 | 0.171 | 1.323 | 0.184 | 1.152 | 1.140 | 76 | 0.44 |
| 33 | 4.65 | 0.099 | 1.337 | 0.185 | 1.238 | 1.151 | 110 | 0.70 |
| 34 | 4.68 | 0.106 | 1.244 | 0.107 | 1.137 | 1.136 | 139 | 0.46 |
| 35 | 4.81 | 0.184 | 1.342 | 0.108 | 1.158 | 1.234 | 140 | 0.67 |
| 36 | 4.89 | 0.108 | 1.262 | 0.100 | 1.154 | 1.162 | 134 | 0.46 |

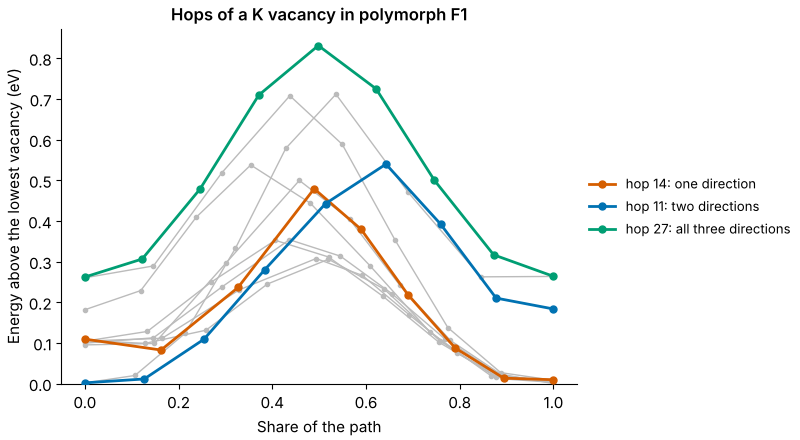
The energy along the ten lowest hops of a K vacancy in polymorph F1, and 1 more that opens a way across, with a point for each image of the band. The coloured ones are those that first open a way across the crystal.

The ends also give a vacancy's energy on each kind of site. Where the lowest and highest differ, the vacancy can relax in more than one way.

| Atoms | Lowest end (eV) | Highest end (eV) |
| --- | --- | --- |
| 33 | 0.000 | 0.003 |
| 40 | 0.007 | 0.009 |
| 31 | 0.095 | 0.105 |
| 38 | 0.104 | 0.109 |
| 29 | 0.104 | 0.108 |
| 30 | 0.169 | 0.171 |
| 36 | 0.169 | 0.171 |
| 32 | 0.173 | 0.176 |
| 39 | 0.181 | 0.184 |
| 35 | 0.182 | 0.185 |
| 37 | 0.260 | 0.266 |
| 34 | 0.262 | 0.265 |

An easy hop may only rattle a vacancy between two sites. So the hops and their copies under the symmetry were added in order of their saddles, until they joined a site to its own image in another cell. That saddle, measured from the lowest vacancy, is the barrier to crossing the crystal.

| Crosses | Barrier (eV) | Set by hop |
| --- | --- | --- |
| along [1 0 0] | 0.479 | 14 |
| within the (0 1 0) planes | 0.540 | 11 |
| in all three directions | 0.831 | 27 |

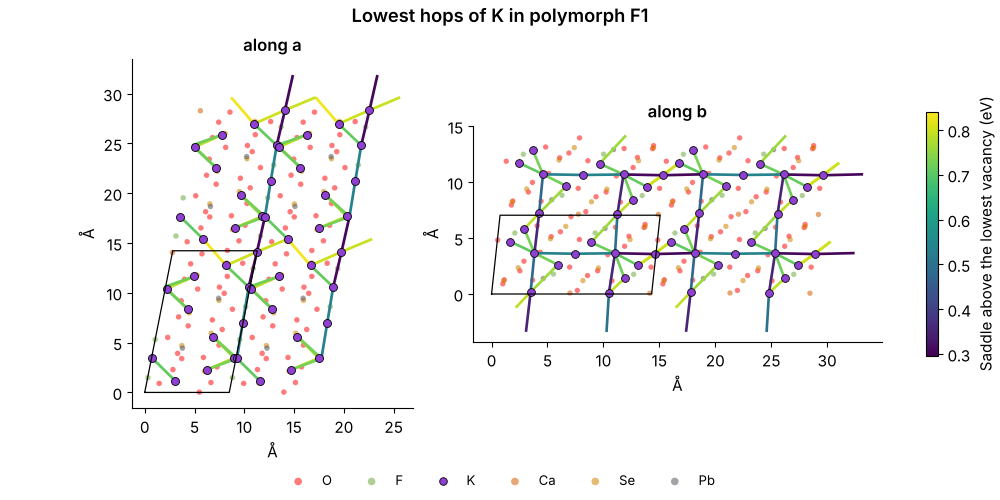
The K sites of polymorph F1 (outlined) and the hops between them whose saddles lie at most 0.83 eV above the lowest vacancy, drawn as straight lines and coloured by that height. They cross the crystal in all three directions. The black outline is the smallest cell (a, b, c = 7.33, 8.78, 14.69 Å; α, β, γ = 77°, 81°, 75°), whose axes needn't be the conventional cell's. Hops that overlap in projection may lie at different depths.

A vacancy's strain and charge reach its images, so the limiting hops were found again in 3×2×2 cells (624 sites, 16.7 Å wide). The largest of the changes in a hop's forward barrier, its backward barrier and its saddle's height above the band's lowest point is taken as the error, or 0.01 eV if it's less.

| Hop | The band's energies in the larger box (eV) | Forward and back there (eV) | In the first box (eV) |
| --- | --- | --- | --- |
| 14 | 0.000, -0.022, 0.026, 0.262, 0.597, 0.154, -0.083, -0.195, -0.195 | 0.597, 0.792 | 0.370, 0.470 |
| 27 | 0.000, 0.024, 0.203, 0.520, 0.932, 0.511, 0.200, 0.039, 0.026 | 0.932, 0.906 | 0.569, 0.567 |

A K vacancy crosses the crystal along [1 0 0] over 0.48 ± 0.32 eV, within the (0 1 0) planes over 0.54 eV and in all three directions over 0.83 ± 0.36 eV. The error is the change in the limiting hop's own barrier in a larger box,
  though a way in more directions may need an earlier row's hop too, and share its error. It leaves out any change in that hop's height above the lowest vacancy, and the potential's own error.

With no vacancies put in, no diffusion of K through the framework was resolved in 40 ps at up to 1225 K.

### A check in DFT

Hop 14, which sets a crossing, was found again in 2×1×1 cells (103 atoms, 8.3 Å wide). VASP then gave the energies of its lower end and its saddle in r²SCAN+rVV10, at 600 eV on a 1×2×1 mesh, with the same charge and without relaxing again. The forces that DFT finds there show how far the geometries are from its own.

| Point | Energy (eV) | Gap (eV) | Largest force (eV/Å) | Root mean square (eV/Å) | On the ion (eV/Å) |
| --- | --- | --- | --- | --- | --- |
| Lower end | -1169.4008 | 4.48 | 0.720 | 0.420 | 0.014 |
| Saddle | -1168.8958 | 4.48 | 0.726 | 0.420 | 0.015 |

In the potential, that box's band has energies of 0.000, -0.011, 0.220, 0.399, 0.304, 0.130, -0.018, -0.095, -0.104 eV, so its barrier is 0.399 − (-0.104) = 0.503 eV. DFT's is -1168.8958 − (-1169.4008) = 0.505 eV.

For one limiting hop in a box of 103 atoms, r²SCAN+rVV10 gives 0.51 eV at the potential's geometries, where the potential gives 0.50. This is the hop's own barrier, from its lower end, which in the first box was 0.47 eV.

### Hops of an F vacancy

Taking out one F ion leaves a cell of charge +1, by the nominal charges, and that was given to the potential. The box was 2×2×1 cells, with 208 sites and a width of 14.1 Å. All energies are differences at one charge. In P1 the cell's 4 F sites are of 4 kinds, with 8 distinct hops of up to 6.5 Å. All were calculated. A longer hop, or a way through another element's sites, can be easier, so the barriers below are upper bounds in that respect.

For each hop both ends were relaxed, and a band of seven images between them was relaxed with its highest image climbing to the saddle, until no nudged force was over 0.03 eV/Å. Each band follows, with the moving ion's fractional coordinates. Energies are measured from the lowest point of all the bands, which is the vacancy's lowest form and can lie between two sites. A band can settle on a ridge or fail to converge, so those that failed, and those within 0.25 eV of the highest crossing, were tried twice more from other starts. The lowest is kept.

Hop 2 takes the ion from the site of atom 27 in cell [1 1 0] to that of atom 26. At the highest image its neighbours are Ca at 2.10, Se at 2.58, K at 2.81, O at 2.84, O at 2.94, O at 2.98 Å. The tries that converged had saddles at 2.537, 2.536 and 2.127 eV.

| Path (Å) | x | y | z | Energy (eV) |
| --- | --- | --- | --- | --- |
| 0.00 | 1.265 | 0.996 | 0.371 | 0.004 |
| 1.67 | 1.251 | 1.005 | 0.364 | 0.204 |
| 3.35 | 1.220 | 1.020 | 0.361 | 0.992 |
| 5.02 | 1.110 | 1.065 | 0.376 | 1.628 |
| 6.70 | 0.918 | 1.112 | 0.422 | 2.127 |
| 8.38 | 0.777 | 1.089 | 0.512 | 1.480 |
| 10.07 | 0.742 | 1.019 | 0.592 | 0.739 |
| 11.76 | 0.753 | 1.006 | 0.600 | 0.309 |
| 13.44 | 0.763 | 0.999 | 0.608 | 0.000 |

Hop 3 takes the ion from the site of atom 28 in cell [0 0 0] to that of atom 27. At the highest image its neighbours are K at 2.29, K at 2.47, K at 2.51, O at 2.73, O at 2.83, O at 3.12 Å.

| Path (Å) | x | y | z | Energy (eV) |
| --- | --- | --- | --- | --- |
| 0.00 | 0.773 | 0.004 | 0.106 | 0.000 |
| 1.20 | 0.752 | 0.001 | 0.106 | 0.124 |
| 2.40 | 0.686 | -0.005 | 0.114 | 0.944 |
| 3.59 | 0.555 | -0.020 | 0.145 | 2.488 |
| 4.77 | 0.422 | -0.020 | 0.182 | 2.883 |
| 5.99 | 0.352 | -0.023 | 0.254 | 2.511 |
| 7.21 | 0.290 | -0.009 | 0.322 | 1.150 |
| 8.43 | 0.263 | -0.004 | 0.365 | 0.198 |
| 9.65 | 0.258 | -0.004 | 0.372 | 0.066 |

Hop 4 takes the ion from the site of atom 26 in cell [0 0 0] to that of atom 25. At the highest image its neighbours are K at 2.37, K at 2.61, Pb at 2.74, K at 2.76, O at 2.79, O at 2.81 Å. The tries that converged had saddles at 2.569 and 2.583 eV.

| Path (Å) | x | y | z | Energy (eV) |
| --- | --- | --- | --- | --- |
| 0.00 | 0.769 | 1.000 | 0.606 | 0.056 |
| 1.40 | 0.761 | 0.993 | 0.613 | 0.244 |
| 2.80 | 0.706 | 0.960 | 0.628 | 1.145 |
| 4.18 | 0.567 | 0.914 | 0.668 | 2.258 |
| 5.56 | 0.432 | 0.888 | 0.723 | 2.569 |
| 6.86 | 0.341 | 0.928 | 0.789 | 2.138 |
| 8.16 | 0.271 | 0.975 | 0.851 | 0.725 |
| 9.47 | 0.258 | 0.992 | 0.869 | 0.147 |
| 10.79 | 0.253 | 0.993 | 0.874 | 0.005 |

Hop 5 takes the ion from the site of atom 27 in cell [0 1 0] to that of atom 26. At the highest image its neighbours are K at 2.33, K at 2.57, Se at 2.59, O at 2.59, Pb at 2.67, O at 2.74 Å. The tries that converged had saddles at 2.821, 2.937 and 2.810 eV.

| Path (Å) | x | y | z | Energy (eV) |
| --- | --- | --- | --- | --- |
| 0.00 | 0.246 | 0.996 | 0.370 | 0.005 |
| 1.36 | 0.268 | 1.012 | 0.379 | 0.171 |
| 2.71 | 0.318 | 1.064 | 0.406 | 0.913 |
| 4.04 | 0.416 | 1.132 | 0.428 | 2.385 |
| 5.37 | 0.511 | 1.184 | 0.465 | 2.810 |
| 6.54 | 0.620 | 1.134 | 0.506 | 2.166 |
| 7.71 | 0.707 | 1.064 | 0.555 | 0.760 |
| 8.88 | 0.759 | 1.016 | 0.593 | 0.130 |
| 10.06 | 0.781 | 0.999 | 0.609 | 0.001 |

Hop 6 takes the ion from the site of atom 28 in cell [0 1 1] to that of atom 25. At the highest image its neighbours are K at 2.28, K at 2.42, O at 2.89, O at 2.92, O at 2.98, O at 3.08 Å. The tries that converged had saddles at 3.013, 2.931 and 2.937 eV.

| Path (Å) | x | y | z | Energy (eV) |
| --- | --- | --- | --- | --- |
| 0.00 | 0.783 | 1.002 | 1.109 | 0.056 |
| 1.38 | 0.760 | 0.996 | 1.098 | 0.286 |
| 2.76 | 0.731 | 0.966 | 1.059 | 1.215 |
| 4.13 | 0.705 | 0.947 | 0.983 | 2.411 |
| 5.48 | 0.605 | 0.951 | 0.922 | 2.931 |
| 6.79 | 0.443 | 0.956 | 0.915 | 2.095 |
| 8.09 | 0.305 | 0.992 | 0.899 | 0.585 |
| 9.38 | 0.261 | 0.997 | 0.880 | 0.167 |
| 10.67 | 0.243 | 0.995 | 0.870 | 0.064 |

Hop 7 takes the ion from the site of atom 26 in cell [−1 0 0] to that of atom 25. At the highest image its neighbours are K at 2.33, Pb at 2.33, O at 2.58, O at 2.74, Se at 2.81, O at 2.82 Å.

| Path (Å) | x | y | z | Energy (eV) |
| --- | --- | --- | --- | --- |
| 0.00 | -0.235 | 0.998 | 0.601 | 0.056 |
| 1.02 | -0.219 | 0.990 | 0.610 | 0.138 |
| 2.04 | -0.183 | 0.972 | 0.626 | 0.415 |
| 3.08 | -0.112 | 0.932 | 0.654 | 1.062 |
| 4.12 | -0.039 | 0.880 | 0.700 | 2.271 |
| 5.18 | 0.028 | 0.827 | 0.752 | 2.797 |
| 6.93 | 0.141 | 0.877 | 0.817 | 1.988 |
| 8.68 | 0.217 | 0.964 | 0.861 | 0.309 |
| 10.44 | 0.254 | 0.993 | 0.876 | 0.006 |

Hop 8 takes the ion from the site of atom 28 in cell [−1 0 0] to that of atom 27. At the highest image its neighbours are Pb at 2.32, K at 2.32, O at 2.58, O at 2.75, O at 2.85, Se at 2.86 Å.

| Path (Å) | x | y | z | Energy (eV) |
| --- | --- | --- | --- | --- |
| 0.00 | -0.228 | 0.003 | 0.104 | 0.001 |
| 1.88 | -0.197 | 0.025 | 0.116 | 0.253 |
| 3.74 | -0.120 | 0.115 | 0.162 | 1.950 |
| 5.60 | -0.003 | 0.166 | 0.234 | 2.793 |
| 6.65 | 0.062 | 0.113 | 0.286 | 2.173 |
| 7.71 | 0.144 | 0.061 | 0.329 | 0.994 |
| 8.79 | 0.215 | 0.022 | 0.356 | 0.369 |
| 9.88 | 0.249 | 0.006 | 0.371 | 0.110 |
| 10.98 | 0.261 | -0.002 | 0.377 | 0.065 |

A hop's forward barrier is its saddle less its start, and its backward one the saddle less its end. The last column is the furthest that any other atom ends from where it began, which is large when the hop rearranges its surroundings.

| Hop | Length (Å) | Start (eV) | Saddle (eV) | End (eV) | Forward (eV) | Back (eV) | Steps | Others move (Å) |
| --- | --- | --- | --- | --- | --- | --- | --- | --- |
| 1 | 4.45 | did not converge |  |  |  |  |  |  |
| 2 | 4.48 | 0.004 | 2.127 | 0.000 | 2.123 | 2.127 | 326 | 0.54 |
| 3 | 5.04 | 0.000 | 2.883 | 0.066 | 2.883 | 2.818 | 197 | 0.39 |
| 4 | 5.06 | 0.056 | 2.569 | 0.005 | 2.513 | 2.564 | 238 | 0.43 |
| 5 | 5.50 | 0.005 | 2.810 | 0.001 | 2.805 | 2.809 | 159 | 0.53 |
| 6 | 5.53 | 0.056 | 2.931 | 0.064 | 2.875 | 2.867 | 253 | 0.49 |
| 7 | 5.65 | 0.056 | 2.797 | 0.006 | 2.741 | 2.792 | 228 | 0.49 |
| 8 | 5.68 | 0.001 | 2.793 | 0.065 | 2.792 | 2.728 | 251 | 0.48 |

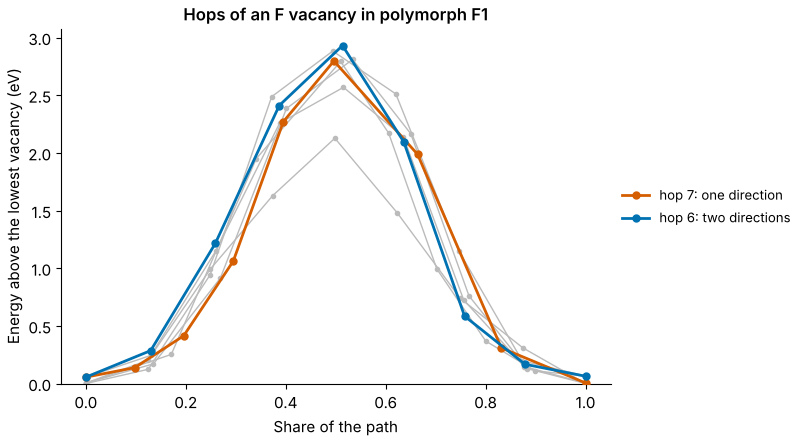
The energy along 7 hops of an F vacancy in polymorph F1, with a point for each image of the band. The coloured ones are those that first open a way across the crystal.

The ends also give a vacancy's energy on each kind of site. Where the lowest and highest differ, the vacancy can relax in more than one way.

| Atoms | Lowest end (eV) | Highest end (eV) |
| --- | --- | --- |
| 27 | 0.000 | 0.001 |
| 26 | 0.004 | 0.006 |
| 25 | 0.056 | 0.056 |
| 28 | 0.064 | 0.066 |

An easy hop may only rattle a vacancy between two sites. So the hops and their copies under the symmetry were added in order of their saddles, until they joined a site to its own image in another cell. That saddle, measured from the lowest vacancy, is the barrier to crossing the crystal.

| Crosses | Barrier (eV) | Set by hop |
| --- | --- | --- |
| along [1 0 0] | 2.797 | 7 |
| within the (0 1 0) planes | 2.931 | 6 |

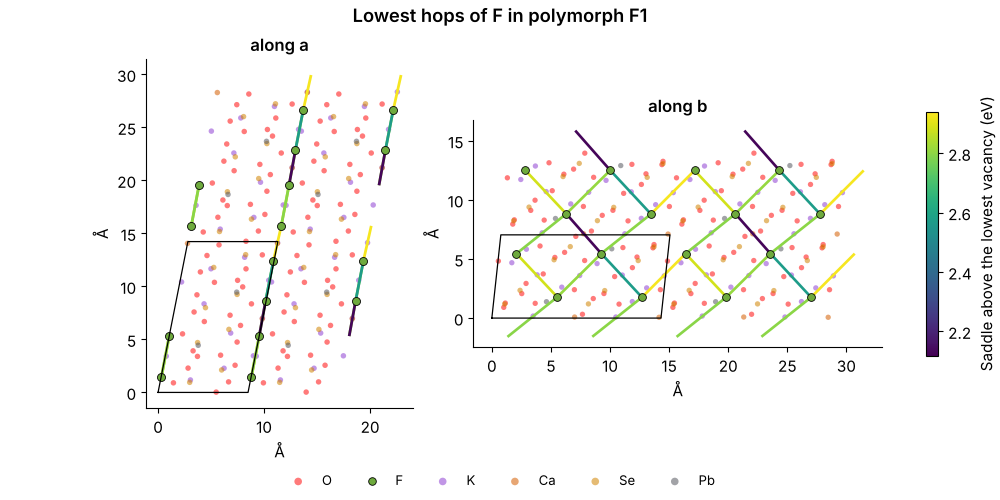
The F sites of polymorph F1 (outlined) and the hops between them whose saddles lie at most 2.93 eV above the lowest vacancy, drawn as straight lines and coloured by that height. They cross the crystal within the (0 1 0) planes. The black outline is the smallest cell (a, b, c = 7.33, 8.78, 14.69 Å; α, β, γ = 77°, 81°, 75°), whose axes needn't be the conventional cell's. Hops that overlap in projection may lie at different depths.

A vacancy's strain and charge reach its images, so the limiting hops were found again in 3×2×2 cells (624 sites, 16.7 Å wide). The largest of the changes in a hop's forward barrier, its backward barrier and its saddle's height above the band's lowest point is taken as the error, or 0.01 eV if it's less.

| Hop | The band's energies in the larger box (eV) | Forward and back there (eV) | In the first box (eV) |
| --- | --- | --- | --- |
| 6 | 0.000, 0.219, 1.244, 2.205, 2.686, 2.298, 0.910, 0.059, -0.006 | 2.686, 2.692 | 2.875, 2.867 |
| 7 | 0.000, 0.047, 0.124, 0.504, 1.680, 2.596, 1.773, 0.314, 0.077 | 2.596, 2.518 | 2.741, 2.792 |

In hop 7 the difference between the ends, or the band's dip below its start, changes by over 0.1 eV, so the vacancy relaxed differently in the larger box.

An F vacancy crosses the crystal along [1 0 0] over 2.80 ± 0.27 eV and within the (0 1 0) planes over 2.93 ± 0.19 eV. The error is the change in the limiting hop's own barrier in a larger box,
  though a way in more directions may need an earlier row's hop too, and share its error. It leaves out any change in that hop's height above the lowest vacancy, and the potential's own error. No chain of the hops tried crosses it in the third direction. Of the 8 bands, 1 did not converge and is left out, so an easier way may exist.

With no vacancies put in, no diffusion of F through the framework was resolved in 40 ps at up to 1225 K.

### Diffusion of K with vacancies

A perfect crystal this small has no vacancies, so 1 of its 48 K ions was taken out, at random, and the cell was given a charge of -1. That stands for a doped sample whose dopants don't trap the vacancies. Each run had the lattice of the perfect crystal at its temperature, settled for 10 ps and was followed for 120 ps. D is a sixth of the slope of the mean squared displacement, between a tenth and four tenths of the run, with an error from resampling the ions. A hop is a move of over 1.8 Å in 2 ps. A run counts if under a tenth of the other atoms ended over 2 Å from where they began, and either D is over three times its error with ten ions beyond 2 Å, or over twice its error with five beyond 6 Å.

| Time (ps) | 650 K (Å²) | 800 K (Å²) | 940 K (Å²) | 1080 K (Å²) | 1220 K (Å²) |
| --- | --- | --- | --- | --- | --- |
| 0.1 | 0.262 | 0.328 | 0.389 | 0.455 | 0.509 |
| 0.2 | 0.372 | 0.479 | 0.594 | 0.726 | 0.858 |
| 0.3 | 0.320 | 0.425 | 0.548 | 0.704 | 0.889 |
| 0.6 | 0.309 | 0.411 | 0.536 | 0.713 | 0.935 |
| 1.1 | 0.302 | 0.398 | 0.520 | 0.693 | 0.933 |
| 2.0 | 0.305 | 0.410 | 0.542 | 0.736 | 1.007 |
| 3.6 | 0.319 | 0.432 | 0.559 | 0.768 | 1.079 |
| 6.6 | 0.335 | 0.452 | 0.609 | 0.802 | 1.241 |
| 12.0 | 0.361 | 0.508 | 0.674 | 0.886 | 1.465 |
| 18.0 | 0.410 | 0.543 | 0.736 | 0.928 | 1.557 |
| 24.0 | 0.441 | 0.590 | 0.770 | 1.080 | 1.709 |
| 30.0 | 0.473 | 0.663 | 0.845 | 1.158 | 1.725 |
| 36.0 | 0.539 | 0.662 | 0.929 | 1.261 | 1.831 |
| 42.0 | 0.547 | 0.663 | 0.979 | 1.503 | 2.070 |
| 48.0 | 0.643 | 0.709 | 1.093 | 1.546 | 2.166 |

| T (K) | Hops | Ions beyond 2 Å | Beyond 6 Å | Other atoms moved (%) | D (cm²/s) |
| --- | --- | --- | --- | --- | --- |
| 650 | 2 | 2 | 0 | 2 | not resolved |
| 800 | 4 | 2 | 0 | 6 | not resolved |
| 940 | 6 | 5 | 0 | 18 | not given |
| 1080 | 14 | 4 | 0 | 42 | not given |
| 1220 | 25 | 9 | 0 | 32 | not given |

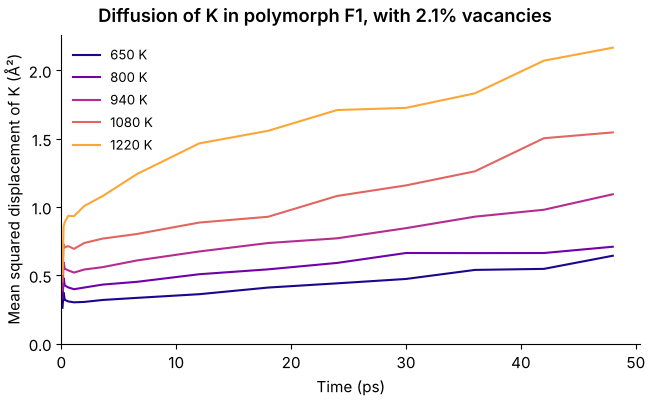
The mean squared displacement of K in polymorph F1 with 2.1% of its sites empty.

With 1 vacancy on 48 K sites (2.1%), no run gave a diffusion coefficient. At 650 and 800 K too little motion was seen in 120 ps. At 940, 1080 and 1220 K a tenth or more of the other atoms moved too. The number of vacancies was chosen and not calculated, and an undoped crystal would usually have far fewer and conduct less.

## NMR shieldings of K6CaPbSe4O12F2, polymorph F1

A magnetic field drives currents in the electrons, whose own field at a nucleus is −σB. The shielding tensor σ has principal values σ₁₁ ≤ σ₂₂ ≤ σ₃₃. Their mean is the isotropic shielding, which places a line under fast spinning. The span σ₃₃ − σ₁₁ and the skew, 3(mean − σ₂₂)/span, give the shape of a powder's line at rest. A spectrum shows shifts and not shieldings, δ = σ(reference) − σ, so each reference here is calculated too.

VASP finds the currents by linear response with gauge-including projectors (GIPAW), at a cutoff of 600 eV and with scalar relativity. It has that response neither for hybrids nor with the kinetic-energy density, so the functional is r²SCAN-L, the form of r²SCAN that takes the density's Laplacian in its place, on the structures as r²SCAN+rVV10 relaxed them. Its gaps are too narrow, which tends to stretch the differences between sites. The k-meshes are moved off Γ, which makes them converge faster, and each crystal is run on two. Their difference is the error bar, which leaves out the functional's error, vibrations and spin–orbit coupling. That last omission matters at and beside Se, Pb.

VASP lists each atom's tensor without and with the field of the sample's own magnetisation. The first is used here, and that field is added for a sphere from the valence electrons' susceptibility, since spherical cores add nothing to another nucleus's isotropic shielding. VASP has two approximations to that susceptibility, and this is the one called vGv, whereas its own second column takes pGv. The tensors are then averaged over the crystal's symmetry, of which VASP may use only a part.

Orderings of polymorph F1: F1-3, P1, 52 atoms, standing for orderings with 70% of the polymorph's weight at 300 K; F1-1, P1, 52 atoms, standing for orderings with 26% of the polymorph's weight at 300 K.

For reference, K2SeO3, PbSeO3 and CaF2 are relaxed in the same way and put through the same calculation. They made up the lowest mixture of competing phases at 0 K in the learned potential of the structure search. DFT may favour another mixture, so a sample that split could hold other phases, with other spectra.

### K6CaPbSe4O12F2, polymorph F1, ordering F1-3

Within 0.02 Å its space group is P1, and its cell of 52 atoms has these vectors in Å, which fix x, y and z: a₁ = (7.3380, 0.0000, 0.0000); a₂ = (2.2684, 8.4364, 0.0000); a₃ = (2.4248, 2.7710, 14.2371). Each atom's number in VASP's tables for this cell (a supercell has its own), its site and its fractional coordinates are:

```
  1 O1    0.11259 0.19499 0.54826
  2 O2    0.34439 0.23526 0.65923
  3 O3    0.36003 0.35706 0.98553
  4 O4    0.68585 0.75548 0.82088
  5 O5    0.18238 0.64227 0.75102
  6 O6    0.92194 0.79311 0.93076
  7 O7    0.63399 0.14464 0.81654
  8 O8    0.79213 0.28963 0.91058
  9 O9    0.84560 0.34844 0.72686
 10 O10   0.23108 0.71760 0.56720
 11 O11   0.67649 0.61588 0.00005
 12 O12   0.40476 0.84009 0.66663
 13 O13   0.02864 0.28410 0.03120
 14 O14   0.29086 0.16056 0.14665
 15 O15   0.35187 0.37963 0.48095
 16 O16   0.73614 0.85134 0.33870
 17 O17   0.18709 0.63537 0.25923
 18 O18   0.99621 0.69938 0.45212
 19 O19   0.54718 0.22521 0.28625
 20 O20   0.79848 0.22977 0.39642
 21 O21   0.83722 0.36560 0.21748
 22 O22   0.22855 0.78089 0.08213
 23 O23   0.66095 0.63525 0.48980
 24 O24   0.48031 0.77500 0.19444
 25 F1    0.27663 0.00139 0.85464
 26 F2    0.75180 0.99302 0.62440
 27 F3    0.27449 0.99139 0.35646
 28 F4    0.75004 0.00588 0.12218
 29 K1    0.51603 0.98033 0.99475
 30 K2    0.69729 0.31499 0.57055
 31 K3    0.01681 0.99476 0.73759
 32 K4    0.16640 0.32903 0.83292
 33 K5    0.33148 0.67995 0.90742
 34 K6    0.50084 0.01610 0.48690
 35 K7    0.01503 0.00188 0.23578
 36 K8    0.87180 0.68230 0.14162
 37 K9    0.01073 0.01407 0.98457
 38 K10   0.00498 0.98357 0.48866
 39 K11   0.85881 0.66468 0.64608
 40 K12   0.15605 0.31706 0.33558
 41 Ca1   0.51596 0.99596 0.74033
 42 Ca2   0.51383 0.00034 0.24049
 43 Se1   0.83732 0.65181 0.90133
 44 Se2   0.19182 0.33841 0.57896
 45 Se3   0.35777 0.66176 0.66190
 46 Se4   0.66917 0.32991 0.81553
 47 Se5   0.19311 0.33847 0.07926
 48 Se6   0.35727 0.65512 0.16566
 49 Se7   0.66794 0.34916 0.31205
 50 Se8   0.82863 0.66318 0.39733
 51 Pb1   0.33475 0.65505 0.41336
 52 Pb2   0.68907 0.34140 0.06688
```

| Site | Atoms in the cell | Neighbours (within 1.2 times either atom's nearest, as they are or scaled by covalent radii, with no atom but hydrogen between; a cation among anions lists only those) |
| --- | --- | --- |
| O1 | 1 | 1 Se at 1.68 Å; 1 K at 2.55 Å; 4 K at 2.94–3.06 Å |
| O2 | 1 | 1 Se at 1.70 Å; 1 Ca at 2.32 Å; 2 K at 2.86–2.88 Å |
| O3 | 1 | 1 Se at 1.69 Å; 3 K at 2.76–3.17 Å; 1 Pb at 2.83 Å |
| O4 | 1 | 1 Se at 1.70 Å; 1 Ca at 2.32 Å; 2 K at 2.86–2.87 Å |
| O5 | 1 | 1 Se at 1.69 Å; 4 K at 2.76–2.98 Å |
| O6 | 1 | 1 Se at 1.68 Å; 1 K at 2.51 Å; 4 K at 2.90–3.11 Å |
| O7 | 1 | 1 Se at 1.70 Å; 1 Ca at 2.29 Å; 2 K at 2.81–2.94 Å |
| O8 | 1 | 1 Se at 1.71 Å; 1 Pb at 2.40 Å; 2 K at 2.64–2.87 Å |
| O9 | 1 | 1 Se at 1.69 Å; 4 K at 2.77–3.00 Å |
| O10 | 1 | 1 Se at 1.71 Å; 1 Pb at 2.40 Å; 2 K at 2.63–2.90 Å |
| O11 | 1 | 1 Se at 1.74 Å; 1 Pb at 2.36 Å; 3 K at 2.94–3.08 Å |
| O12 | 1 | 1 Se at 1.70 Å; 1 Ca at 2.29 Å; 2 K at 2.82–2.95 Å |
| O13 | 1 | 1 Se at 1.71 Å; 1 Pb at 2.40 Å; 2 K at 2.64–2.90 Å |
| O14 | 1 | 1 Se at 1.70 Å; 1 Ca at 2.29 Å; 2 K at 2.74–3.04 Å |
| O15 | 1 | 1 Se at 1.74 Å; 1 Pb at 2.37 Å; 3 K at 2.92–3.06 Å |
| O16 | 1 | 1 Se at 1.70 Å; 1 Ca at 2.30 Å; 2 K at 2.77–2.95 Å |
| O17 | 1 | 1 Se at 1.71 Å; 1 Pb at 2.72 Å; 3 K at 2.81–3.08 Å |
| O18 | 1 | 1 Se at 1.70 Å; 1 Pb at 2.40 Å; 2 K at 2.67–2.84 Å |
| O19 | 1 | 1 Se at 1.70 Å; 1 Ca at 2.30 Å; 2 K at 2.79–3.12 Å |
| O20 | 1 | 1 Se at 1.68 Å; 4 K at 2.54–3.17 Å |
| O21 | 1 | 1 Se at 1.71 Å; 1 Pb at 2.69 Å; 3 K at 2.80–3.07 Å |
| O22 | 1 | 1 Se at 1.69 Å; 5 K at 2.55–3.24 Å |
| O23 | 1 | 1 Se at 1.70 Å; 3 K at 2.74–3.22 Å; 1 Pb at 2.76 Å |
| O24 | 1 | 1 Se at 1.71 Å; 1 Ca at 2.30 Å; 2 K at 2.80–3.09 Å |
| F1 | 1 | 1 Ca at 2.22 Å; 5 K at 2.49–2.87 Å |
| F2 | 1 | 1 Ca at 2.22 Å; 5 K at 2.49–2.89 Å |
| F3 | 1 | 1 Ca at 2.24 Å; 4 K at 2.54–2.81 Å; 1 Pb at 2.81 Å |
| F4 | 1 | 1 Ca at 2.25 Å; 4 K at 2.55–2.82 Å; 1 Pb at 2.80 Å |
| K1 | 1 | 7 O at 2.81–3.17 Å; 2 F at 2.82–2.87 Å |
| K2 | 1 | 1 F at 2.69 Å; 6 O at 2.74–2.94 Å |
| K3 | 1 | 2 F at 2.77–2.79 Å; 6 O at 2.94–3.06 Å |
| K4 | 1 | 1 F at 2.72 Å; 6 O at 2.76–2.98 Å |
| K5 | 1 | 1 F at 2.68 Å; 6 O at 2.76–2.94 Å |
| K6 | 1 | 2 F at 2.81–2.89 Å; 7 O at 2.82–3.22 Å |
| K7 | 1 | 5 O at 2.74–3.24 Å; 2 F at 2.75–2.78 Å |
| K8 | 1 | 1 F at 2.70 Å; 6 O at 2.80–3.02 Å |
| K9 | 1 | 2 F at 2.49–2.55 Å; 4 O at 2.51–2.64 Å |
| K10 | 1 | 2 F at 2.49–2.54 Å; 4 O at 2.54–2.67 Å |
| K11 | 1 | 1 F at 2.73 Å; 6 O at 2.77–3.00 Å |
| K12 | 1 | 1 F at 2.71 Å; 6 O at 2.79–3.06 Å |
| Ca1 | 1 | 2 F at 2.22 Å; 4 O at 2.29–2.32 Å |
| Ca2 | 1 | 2 F at 2.24–2.25 Å; 4 O at 2.29–2.30 Å |
| Se1 | 1 | 3 O at 1.68–1.74 Å |
| Se2 | 1 | 3 O at 1.68–1.74 Å |
| Se3 | 1 | 3 O at 1.69–1.71 Å |
| Se4 | 1 | 3 O at 1.69–1.71 Å |
| Se5 | 1 | 3 O at 1.69–1.71 Å |
| Se6 | 1 | 3 O at 1.69–1.71 Å |
| Se7 | 1 | 3 O at 1.68–1.71 Å |
| Se8 | 1 | 3 O at 1.70–1.70 Å |
| Pb1 | 1 | 5 O at 2.37–2.76 Å; 1 F at 2.81 Å |
| Pb2 | 1 | 5 O at 2.36–2.83 Å; 1 F at 2.80 Å |

The main mesh makes the crystal repeat after at least 17.5 Å, with 12 k-points. On it r²SCAN-L's least direct gap is 4.31 eV. VASP's susceptibility, in 10⁻⁶ cm³ per mole of cells, and its tensors, in ppm, are:

```
Approximate magnetic susceptibility, vGv (10^-6 cm^3/mole)
     1       -463.268778         -5.882138         -0.509239
     2         -5.366056       -450.091227          3.286510
     3         -0.365378          2.964830       -465.489166

CSA tensor (J. Mason, Solid State Nucl. Magn. Reson. 2, 285 (1993))
  for chemical shielding  (including the isotropic core contribution)
  BDIR labels direction of applied magnetic field (i.e. B0)
  For BDIR==1, B0 along x-axis, etc.
  Induced field listed along cartesian directions for each BDIR
 ------------------------------------------------------------------------------------------
                 EXCLUDING G=0 CONTRIBUTION              INCLUDING G=0 CONTRIBUTION
 ------------------------------------------------------------------------------------------
  ion  BDIR            X           Y           Z                X           Y           Z
          (   iso_shield        span        skew ) (   iso_shield        span        skew )
 ------------------------------------------------------------------------------------------
    1     1     -55.3264     31.6331     23.3205         -46.4780     31.5393     23.2522
          2      55.7388     33.4348      0.7776          55.7513     42.1560      0.7907
          3      21.4881     -1.7494     44.6536          21.4159     -1.6887     53.5236
          (       7.5873    134.7099     -0.7602 ) (      16.4005    134.5994     -0.7601 )
    2     1      48.0569     -9.1205     23.9395          56.9052     -9.2143     23.8711
          2     -20.2166      6.2531    -77.9079         -20.2042     14.9744    -77.8948
          3      15.6401    -62.0389    -16.1494          15.5678    -61.9781     -7.2794
          (      12.7202    158.7272     -0.3563 ) (      21.5334    158.6421     -0.3566 )
    3     1       3.6429    -39.9833     18.8046          12.4913    -40.0772     18.7362
          2     -59.9428    -80.5547     11.7375         -59.9303    -71.8335     11.7506
          3       5.9107      9.6313     11.9277           5.8384      9.6921     20.7977
          (     -21.6614    135.3537     -0.7246 ) (     -12.8482    135.4434     -0.7265 )
    4     1      45.5397    -11.3727     18.7229          54.3881    -11.4666     18.6545
          2     -26.2609      3.3355    -78.2821         -26.2485     12.0567    -78.2690
          3      12.5836    -62.2675     -9.9586          12.5114    -62.2067     -1.0886
          (      12.9722    157.0798     -0.3187 ) (      21.7854    157.0069     -0.3193 )
    5     1      41.2870     19.9638    -22.3734          50.1354     19.8700    -22.4418
          2      21.7434    -43.7953     61.4743          21.7558    -35.0741     61.4875
          3      -3.0734     49.1786      5.4362          -3.1457     49.2393     14.3063
          (       0.9760    130.6013     -0.9258 ) (       9.7892    130.6894     -0.9268 )
    6     1     -51.9062     33.2287     23.9546         -43.0579     33.1349     23.8862
          2      58.4865     34.3663      1.3296          58.4990     43.0875      1.3427
          3      20.7826     -0.6170     47.2176          20.7104     -0.5562     56.0877
          (       9.8926    136.8067     -0.7295 ) (      18.7058    136.6969     -0.7294 )
    7     1     -73.6710     41.4309     22.3898         -64.8227     41.3370     22.3214
          2      50.1849     64.3154      3.2715          50.1974     73.0366      3.2846
          3      16.8611     18.1241     23.2123          16.7888     18.1849     32.0823
          (       4.6189    172.2192     -0.2862 ) (      13.4321    172.0648     -0.2867 )
    8     1      13.9244      4.3060     54.7670          22.7727      4.2122     54.6986
          2       5.2590    -34.2442    -50.6515           5.2714    -25.5229    -50.6384
          3      41.9143    -45.4566      5.1358          41.8420    -45.3958     14.0059
          (      -5.0613    145.9664     -0.0145 ) (       3.7519    145.8738     -0.0138 )
    9     1      39.0516     21.9882    -25.8175          47.8999     21.8944    -25.8858
          2      23.7806    -36.8217     61.9660          23.7930    -28.1004     61.9791
          3      -7.9305     50.0686     -0.1783          -8.0028     50.1293      8.6918
          (       0.6839    129.6366     -0.9197 ) (       9.4971    129.7531     -0.9196 )
   10     1      15.2533     -1.3080     53.4267          24.1017     -1.4018     53.3583
          2       1.6016    -30.9197    -53.4191           1.6141    -22.1985    -53.4060
          3      41.3357    -47.2351      1.5928          41.2634    -47.1743     10.4629
          (      -4.6912    146.1494      0.0168 ) (       4.1220    146.0543      0.0175 )
   11     1      22.4144      9.0158    -27.0102          31.2627      8.9220    -27.0786
          2       5.5749    -68.4111     15.3213           5.5874    -59.6899     15.3344
          3     -18.5628     11.5290     29.7780         -18.6351     11.5897     38.6481
          (      -5.4062    120.8376     -0.2765 ) (       3.4070    121.0508     -0.2752 )
   12     1     -68.1388     46.3192     25.5361         -59.2905     46.2253     25.4678
          2      56.7467     61.9504      4.7478          56.7592     70.6717      4.7609
          3      20.4370     18.5531     24.2408          20.3647     18.6139     33.1109
          (       6.0175    174.6275     -0.2631 ) (      14.8307    174.4724     -0.2636 )
   13     1      -9.9372     56.5383     32.9259          -1.0889     56.4444     32.8576
          2      68.0924     -5.6498     -1.9218          68.1049      3.0714     -1.9087
          3      47.0767      5.5483     -3.3636          47.0044      5.6090      5.5065
          (      -6.3169    148.2893     -0.0128 ) (       2.4964    148.1469     -0.0125 )
   14     1      30.4162    -28.6630     15.1739          39.2646    -28.7568     15.1055
          2     -16.3112     34.5818    -66.5240         -16.2988     43.3030    -66.5109
          3      14.4935    -60.4169    -60.2615          14.4212    -60.3562    -51.3915
          (       1.5788    172.8060     -0.2545 ) (      10.3920    172.6853     -0.2547 )
   15     1      24.7185     11.5463    -28.2167          33.5668     11.4524    -28.2851
          2      10.2057    -68.5770     15.8902          10.2182    -59.8557     15.9033
          3     -14.8708      9.4957     29.4450         -14.9431      9.5564     38.3151
          (      -4.8045    120.9549     -0.3410 ) (       4.0087    121.1627     -0.3397 )
   16     1      30.6131    -28.7751     12.0818          39.4615    -28.8690     12.0134
          2     -14.3584     40.9921    -56.4735         -14.3460     49.7134    -56.4604
          3      10.8484    -52.3415    -68.2818          10.7761    -52.2807    -59.4117
          (       1.1078    167.1815     -0.2984 ) (       9.9210    167.0584     -0.2986 )
   17     1       1.5608    -20.2213     -1.6544          10.4092    -20.3151     -1.7227
          2      -4.7988    -75.4223     43.9244          -4.7863    -66.7010     43.9375
          3      -7.7998     40.5339     11.2524          -7.8721     40.5947     20.1224
          (     -20.8697    124.8931     -0.4947 ) (     -12.0565    125.0952     -0.4937 )
   18     1     -10.8216     53.4816     33.4517          -1.9732     53.3877     33.3833
          2      65.9584     -9.0644     -7.8768          65.9709     -0.3432     -7.8637
          3      48.9658     -1.5268     -1.4778          48.8935     -1.4661      7.3922
          (      -7.1213    145.1656     -0.1567 ) (       1.6919    145.0230     -0.1564 )
   19     1     -31.5000     70.7585     11.0329         -22.6516     70.6646     10.9646
          2      68.0346     37.3689     22.6623          68.0470     46.0902     22.6754
          3      22.2165     13.3891      5.4336          22.1442     13.4498     14.3036
          (       3.7675    162.2990      0.0949 ) (      12.5807    162.1684      0.0943 )
   20     1      30.9605    -12.5473     18.7496          39.8089    -12.6411     18.6812
          2     -21.6480     -8.9739    -70.6290         -21.6356     -0.2527    -70.6159
          3      12.4378    -57.0795    -15.0168          12.3655    -57.0188     -6.1467
          (       2.3233    142.7696     -0.2884 ) (      11.1365    142.6998     -0.2891 )
   21     1      -0.7119    -18.9119     -6.2985           8.1364    -19.0058     -6.3669
          2      -3.6901    -74.2194     48.8990          -3.6777    -65.4981     48.9121
          3      -9.9221     44.1823      9.0210          -9.9944     44.2430     17.8910
          (     -21.9701    129.5979     -0.4069 ) (     -13.1569    129.7999     -0.4061 )
   22     1      32.4245    -12.5938     20.7676          41.2729    -12.6876     20.6992
          2     -18.8236     -4.3862    -69.5808         -18.8111      4.3351    -69.5677
          3      15.6941    -57.0193    -22.0673          15.6218    -56.9586    -13.1973
          (       1.9903    144.3443     -0.2940 ) (      10.8036    144.2626     -0.2944 )
   23     1       0.9552    -42.4221     12.9058           9.8036    -42.5160     12.8374
          2     -63.4966    -78.7061     -1.4468         -63.4842    -69.9849     -1.4337
          3       0.4643     -2.1827     14.9542           0.3920     -2.1220     23.8242
          (     -20.9322    135.5398     -0.7284 ) (     -12.1190    135.6254     -0.7304 )
   24     1     -30.4386     71.4767     15.1989         -21.5902     71.3828     15.1305
          2      66.7368     38.7346     21.4744          66.7492     47.4558     21.4875
          3      27.4304     13.9244      2.1636          27.3581     13.9852     11.0337
          (       3.4865    163.5917      0.1502 ) (      12.2998    163.4511      0.1498 )
   25     1     249.4586    -14.7622    -55.0386         258.3070    -14.8560    -55.1070
          2     -16.5880    212.4103     11.2082         -16.5755    221.1315     11.2213
          3     -54.2446     14.0077    260.9212         -54.3169     14.0685    269.7913
          (     240.9300    114.8330      0.8187 ) (     249.7433    114.9999      0.8200 )
   26     1     246.6174    -13.7326    -55.0134         255.4658    -13.8265    -55.0817
          2     -15.7396    210.1537     11.3752         -15.7272    218.8749     11.3883
          3     -54.0291     13.8046    264.9598         -54.1014     13.8653    273.8298
          (     240.5770    115.3537      0.8493 ) (     249.3902    115.5251      0.8504 )
   27     1     227.6170     -5.0489    -48.5338         236.4654     -5.1428    -48.6022
          2      -4.6516    217.4064      0.8632          -4.6391    226.1277      0.8763
          3     -50.4899     -1.4989    238.6437         -50.5621     -1.4381    247.5138
          (     227.8891    100.1981      0.3052 ) (     236.7023    100.3470      0.3076 )
   28     1     223.7364     -6.0445    -45.5598         232.5847     -6.1384    -45.6282
          2      -5.7753    219.7088      0.3281          -5.7629    228.4301      0.3412
          3     -46.2063     -0.5951    240.3003         -46.2786     -0.5344    249.1704
          (     227.9152     94.0935      0.2494 ) (     236.7284     94.2450      0.2520 )
   29     1    1190.2272     -1.3787     -4.8238        1199.0756     -1.4726     -4.8921
          2      -3.8897   1204.5938      4.5583          -3.8772   1213.3150      4.5715
          3      -1.7788     -0.5475   1212.6056          -1.8511     -0.4868   1221.4756
          (    1202.4755     24.3190     -0.2283 ) (    1211.2887     24.4049     -0.2160 )
   30     1    1176.9638      2.3755      3.4039        1185.8122      2.2817      3.3355
          2       6.0216   1173.7282     -7.6579           6.0340   1182.4495     -7.6448
          3       6.4796     -8.1129   1177.5892           6.4073     -8.0521   1186.4592
          (    1176.0937     19.8070     -0.5652 ) (    1184.9070     19.7003     -0.5623 )
   31     1    1201.5919    -12.9434    -11.2769        1210.4402    -13.0373    -11.3453
          2     -13.6114   1206.4812      3.5621         -13.5989   1215.2025      3.5752
          3      -8.6095      1.9893   1167.5735          -8.6818      2.0500   1176.4436
          (    1191.8822     54.1116      0.0041 ) (    1200.6954     54.1230      0.0069 )
   32     1    1181.3370      4.5577     -0.5566        1190.1853      4.4638     -0.6249
          2       9.5044   1179.1296     -5.7999           9.5169   1187.8509     -5.7868
          3       0.0456      2.8225   1195.7064          -0.0267      2.8832   1204.5764
          (    1185.3910     22.8302     -0.2368 ) (    1194.2042     22.8788     -0.2280 )
   33     1    1182.3763      2.1128      1.9565        1191.2246      2.0190      1.8881
          2       6.5602   1179.2313     -7.5788           6.5726   1187.9526     -7.5657
          3       4.7327     -8.6578   1175.8638           4.6604     -8.5970   1184.7338
          (    1179.1571     19.1245     -0.7031 ) (    1187.9703     18.9822     -0.7053 )
   34     1    1188.9060     -6.8079     -6.2104        1197.7544     -6.9017     -6.2787
          2      -8.3983   1204.2935      8.8760          -8.3858   1213.0148      8.8891
          3      -2.0343      4.0430   1209.9763          -2.1066      4.1037   1218.8464
          (    1201.0586     30.6830     -0.0038 ) (    1209.8718     30.7789      0.0026 )
   35     1    1205.6130      8.6608     -1.5814        1214.4613      8.5669     -1.6497
          2       2.7838   1195.2182     -2.7936           2.7962   1203.9394     -2.7805
          3      -6.2842     -7.0764   1182.1205          -6.3565     -7.0156   1190.9905
          (    1194.3172     29.0111      0.1025 ) (    1203.1304     28.9613      0.1081 )
   36     1    1198.4999      1.7609      2.1564        1207.3483      1.6671      2.0881
          2       5.1169   1196.6272     -4.9548           5.1294   1205.3484     -4.9417
          3       2.2437     -4.4355   1181.5154           2.1714     -4.3748   1190.3854
          (    1192.2142     21.5354     -0.4956 ) (    1201.0274     21.3938     -0.4937 )
   37     1    1138.3211     -9.6233    -12.3334        1147.1695     -9.7171    -12.4018
          2     -11.8739   1169.1627      6.8422         -11.8615   1177.8840      6.8553
          3     -11.7882      4.7661   1141.8794         -11.8605      4.8268   1150.7494
          (    1149.7877     47.8487      0.1918 ) (    1158.6010     47.8710      0.1896 )
   38     1    1139.7133    -12.8024    -12.5588        1148.5617    -12.8963    -12.6272
          2     -13.8033   1169.6254      3.5831         -13.7909   1178.3467      3.5962
          3     -11.7451      0.5398   1146.0378         -11.8174      0.6006   1154.9078
          (    1151.7922     48.0475      0.0370 ) (    1160.6054     48.0726      0.0345 )
   39     1    1181.1593      4.5679     -2.2219        1190.0077      4.4741     -2.2903
          2       9.7121   1179.2552     -5.6866           9.7245   1187.9764     -5.6735
          3      -1.4125      2.7952   1197.9402          -1.4848      2.8559   1206.8103
          (    1186.1183     25.4254     -0.0949 ) (    1194.9315     25.4873     -0.0868 )
   40     1    1201.7374      1.7647     -0.6418        1210.5857      1.6708     -0.7102
          2       5.6797   1196.1412     -5.2557           5.6921   1204.8625     -5.2426
          3       0.0949     -5.3443   1182.0377           0.0226     -5.2836   1190.9078
          (    1193.3054     23.7150     -0.3088 ) (    1202.1187     23.6254     -0.3034 )
   41     1    1104.2525     -4.1666     -9.0010        1113.1009     -4.2604     -9.0694
          2       3.5736   1106.2801     15.4446           3.5860   1115.0013     15.4577
          3      -8.9097      5.3223   1112.9509          -8.9819      5.3831   1121.8209
          (    1107.8278     28.4416      0.3125 ) (    1116.6410     28.5889      0.3173 )
   42     1    1117.4384      0.6031     -1.1601        1126.2867      0.5093     -1.2285
          2     -14.5591   1107.7704      2.9202         -14.5466   1116.4916      2.9333
          3      -2.9772     10.4825   1107.9405          -3.0495     10.5433   1116.8106
          (    1111.0498     22.5945      0.1430 ) (    1119.8630     22.7420      0.1458 )
   43     1     329.8976     15.2615     34.7080         338.7459     15.1677     34.6397
          2      10.1027    448.7113     -2.8028          10.1151    457.4326     -2.7897
          3      27.5720     17.4927    352.4007          27.4997     17.5535    361.2708
          (     377.0032    143.5081      0.1052 ) (     385.8164    143.3037      0.1057 )
   44     1     328.8169     15.6969     34.0302         337.6653     15.6031     33.9618
          2       7.8887    441.0273      5.0343           7.9011    449.7486      5.0474
          3      26.9177     26.2484    346.0671          26.8454     26.3092    354.9371
          (     371.9704    140.2460      0.1679 ) (     380.7837    140.0502      0.1686 )
   45     1     406.5697     -0.2742    -62.8107         415.4180     -0.3681    -62.8790
          2     -27.1338    369.0118     41.4285         -27.1214    377.7330     41.4416
          3     -35.3263     34.0406    355.7509         -35.3986     34.1014    364.6209
          (     377.1108    136.6118      0.1767 ) (     385.9240    136.7630      0.1784 )
   46     1     400.0608     -2.3177    -64.5579         408.9091     -2.4116    -64.6262
          2     -30.1680    369.8288     39.0423         -30.1556    378.5500     39.0554
          3     -31.5426     31.7376    348.3776         -31.6149     31.7984    357.2477
          (     372.7557    133.4069      0.1836 ) (     381.5689    133.5485      0.1854 )
   47     1     356.8455    -35.9980     -6.4179         365.6938    -36.0918     -6.4863
          2     -51.1312    366.2137     45.4946         -51.1188    374.9349     45.5077
          3     -24.6539      5.9114    413.3490         -24.7262      5.9722    422.2191
          (     378.8027    121.9209     -0.0244 ) (     387.6159    122.0857     -0.0233 )
   48     1     404.4690    -36.7477     -2.2147         413.3174    -36.8415     -2.2831
          2     -28.7670    388.9904     11.7650         -28.7545    397.7117     11.7781
          3       8.3373    -12.7174    370.4484           8.2650    -12.6566    379.3185
          (     387.9693     67.7468      0.7676 ) (     396.7825     67.8367      0.7643 )
   49     1     405.9196    -36.0240      3.0363         414.7679    -36.1179      2.9680
          2     -24.9992    400.0695      1.0279         -24.9868    408.7907      1.0410
          3      11.2372    -20.5423    372.1070          11.1649    -20.4815    380.9771
          (     392.6987     67.4003      0.8413 ) (     401.5119     67.3800      0.8417 )
   50     1     348.1839    -33.6421     -8.1584         357.0323    -33.7359     -8.2268
          2     -47.1114    368.9188     37.6853         -47.0989    377.6401     37.6984
          3     -27.4137      2.5348    396.8206         -27.4860      2.5955    405.6907
          (     371.3078    108.5648     -0.0112 ) (     380.1210    108.7152     -0.0099 )
   51     1    8316.4172     87.1815    -92.4819        8325.2655     87.0876    -92.5503
          2      42.4941   8624.4460   -132.7423          42.5065   8633.1673   -132.7292
          3     -96.8647   -184.3657   8412.0060         -96.9370   -184.3050   8420.8760
          (    8450.9564    479.3997      0.5460 ) (    8459.7696    479.3477      0.5453 )
   52     1    8330.6016     82.7151    -89.1046        8339.4500     82.6212    -89.1730
          2      50.6553   8633.8901   -153.5985          50.6677   8642.6114   -153.5854
          3    -107.6137   -206.4779   8383.2197        -107.6860   -206.4171   8392.0898
          (    8449.2372    512.6600      0.5692 ) (    8458.0504    512.6043      0.5686 )
```

The susceptibility's mean is -459.6. For a cell of 881.4 Å³ that is -0.866×10⁻⁶ by volume, so the sample's own field adds −(8π/3) × (-0.866) = 7.25 ppm. Atom 1's tensor without that term has the diagonal -55.33, 33.43, 44.65, whose mean is 7.59. With the term, and averaged over like atoms, O1 has 14.84 ppm. Like atoms differ by at most 0.00 ppm before they are averaged.

| Site | σ₁₁ | σ₂₂ | σ₃₃ | Isotropic |
| --- | --- | --- | --- | --- |
| O1 | -69.6 | 49.0 | 65.1 | 14.8 |
| O2 | -68.9 | 38.9 | 89.9 | 20.0 |
| O3 | -98.5 | 18.3 | 36.9 | -14.4 |
| O4 | -66.7 | 37.0 | 90.4 | 20.2 |
| O5 | -77.3 | 48.5 | 53.5 | 8.2 |
| O6 | -67.9 | 50.5 | 68.9 | 17.1 |
| O7 | -82.5 | 28.4 | 89.7 | 11.9 |
| O8 | -71.3 | 3.0 | 74.9 | 2.2 |
| O9 | -76.8 | 47.6 | 53.0 | 7.9 |
| O10 | -70.2 | 1.8 | 76.1 | 2.6 |
| O11 | -64.3 | 13.1 | 56.8 | 1.8 |
| O12 | -81.7 | 28.7 | 92.9 | 13.3 |
| O13 | -73.6 | 1.6 | 74.8 | 0.9 |
| O14 | -84.9 | 23.6 | 87.8 | 8.8 |
| O15 | -65.1 | 16.3 | 56.1 | 2.5 |
| O16 | -83.5 | 25.1 | 83.5 | 8.4 |
| O17 | -86.4 | 7.0 | 38.5 | -13.6 |
| O18 | -76.4 | 7.8 | 69.0 | 0.1 |
| O19 | -67.6 | 6.0 | 94.7 | 11.0 |
| O20 | -68.7 | 23.4 | 74.1 | 9.6 |
| O21 | -88.4 | 2.9 | 41.3 | -14.7 |
| O22 | -70.1 | 23.5 | 74.3 | 9.2 |
| O23 | -97.9 | 19.3 | 37.6 | -13.7 |
| O24 | -67.0 | 2.7 | 96.6 | 10.7 |
| F1 | 206.5 | 216.7 | 321.3 | 248.2 |
| F2 | 206.6 | 215.1 | 321.9 | 247.8 |
| F3 | 190.2 | 224.8 | 290.4 | 235.1 |
| F4 | 192.1 | 227.2 | 286.2 | 235.2 |
| K1 | 1196.7 | 1211.5 | 1221.0 | 1209.7 |
| K2 | 1171.5 | 1187.2 | 1191.4 | 1183.3 |
| K3 | 1172.2 | 1199.1 | 1226.1 | 1199.1 |
| K4 | 1180.2 | 1194.5 | 1203.3 | 1192.6 |
| K5 | 1174.5 | 1190.9 | 1193.8 | 1186.4 |
| K6 | 1193.0 | 1208.3 | 1223.6 | 1208.3 |
| K7 | 1187.6 | 1200.4 | 1216.7 | 1201.6 |
| K8 | 1187.0 | 1202.9 | 1208.5 | 1199.5 |
| K9 | 1134.7 | 1154.1 | 1182.3 | 1157.0 |
| K10 | 1135.4 | 1158.6 | 1183.2 | 1159.0 |
| K11 | 1180.1 | 1194.2 | 1205.8 | 1193.4 |
| K12 | 1187.5 | 1202.9 | 1211.3 | 1200.6 |
| Ca1 | 1102.3 | 1112.2 | 1130.7 | 1115.1 |
| Ca2 | 1107.6 | 1117.3 | 1130.1 | 1118.3 |
| Se1 | 315.1 | 379.3 | 458.4 | 384.3 |
| Se2 | 313.1 | 371.4 | 453.1 | 379.2 |
| Se3 | 320.1 | 376.3 | 456.7 | 384.4 |
| Se4 | 317.4 | 371.8 | 450.7 | 380.0 |
| Se5 | 324.7 | 387.1 | 446.5 | 386.1 |
| Se6 | 370.1 | 378.0 | 437.7 | 395.2 |
| Se7 | 375.7 | 381.1 | 443.0 | 400.0 |
| Se8 | 324.1 | 379.0 | 432.6 | 378.6 |
| Pb1 | 8262.2 | 8370.9 | 8741.5 | 8458.2 |
| Pb2 | 8248.9 | 8359.2 | 8761.4 | 8456.5 |

The coarser mesh makes the crystal repeat after at least 14.7 Å, with 4 k-points. On it r²SCAN-L's least direct gap is 4.33 eV. VASP's susceptibility, in 10⁻⁶ cm³ per mole of cells, and its tensors, in ppm, are:

```
Approximate magnetic susceptibility, vGv (10^-6 cm^3/mole)
     1       -464.934342         -5.661505         -0.802232
     2         -4.863106       -453.947185          4.712023
     3         -0.355918          4.252766       -462.560603

CSA tensor (J. Mason, Solid State Nucl. Magn. Reson. 2, 285 (1993))
  for chemical shielding  (including the isotropic core contribution)
  BDIR labels direction of applied magnetic field (i.e. B0)
  For BDIR==1, B0 along x-axis, etc.
  Induced field listed along cartesian directions for each BDIR
 ------------------------------------------------------------------------------------------
                 EXCLUDING G=0 CONTRIBUTION              INCLUDING G=0 CONTRIBUTION
 ------------------------------------------------------------------------------------------
  ion  BDIR            X           Y           Z                X           Y           Z
          (   iso_shield        span        skew ) (   iso_shield        span        skew )
 ------------------------------------------------------------------------------------------
    1     1     -55.6460     31.1683     23.0768         -46.7700     31.0718     23.0178
          2      55.5308     31.7157      1.1410          55.5579     40.5317      1.1053
          3      21.3005     -2.0412     43.9492          21.2297     -2.0160     52.7907
          (       6.6730    133.5851     -0.7607 ) (      15.5174    133.4569     -0.7614 )
    2     1      48.0166     -9.0055     23.8368          56.8926     -9.1020     23.7778
          2     -20.5810      5.8667    -78.8819         -20.5539     14.6827    -78.9175
          3      15.1689    -62.2253    -16.0132          15.0982    -62.2001     -7.1717
          (      12.6234    159.5317     -0.3592 ) (      21.4679    159.5300     -0.3597 )
    3     1       3.7756    -37.1687     20.0371          12.6516    -37.2651     19.9781
          2     -68.6539    -52.3535     17.2447         -68.6268    -43.5375     17.2090
          3       5.0067     10.9500     15.8829           4.9359     10.9752     24.7243
          (     -10.8983    123.7960     -0.7130 ) (      -2.0539    123.8491     -0.7128 )
    4     1      45.4121    -11.2709     18.5095          54.2881    -11.3674     18.4505
          2     -26.6906      2.8328    -78.7968         -26.6634     11.6488    -78.8325
          3      12.0317    -62.3193     -9.8098          11.9610    -62.2941     -0.9683
          (      12.8117    157.4089     -0.3224 ) (      21.6562    157.4155     -0.3230 )
    5     1      40.3454     20.4145    -22.1849          49.2214     20.3180    -22.2439
          2      23.9458    -43.5436     60.5110          23.9729    -34.7276     60.4754
          3      -3.4423     49.5437      5.5524          -3.5131     49.5689     14.3939
          (       0.7848    130.4392     -0.9226 ) (       9.6292    130.4473     -0.9232 )
    6     1     -52.1342     32.9598     23.6691         -43.2582     32.8633     23.6101
          2      58.2253     32.6013      1.8847          58.2525     41.4173      1.8490
          3      20.6074     -1.0035     46.5835          20.5367     -0.9783     55.4250
          (       9.0169    135.7569     -0.7284 ) (      17.8613    135.6286     -0.7291 )
    7     1     -74.0272     42.2586     22.2564         -65.1512     42.1621     22.1974
          2      50.1203     62.7118      3.0964          50.1475     71.5278      3.0607
          3      17.0408     18.1235     23.2126          16.9701     18.1487     32.0540
          (       3.9657    171.6749     -0.2967 ) (      12.8102    171.5601     -0.2968 )
    8     1      13.8531      5.1092     54.4868          22.7291      5.0127     54.4278
          2       5.1046    -36.3608    -50.4867           5.1317    -27.5448    -50.5224
          3      42.6666    -44.6656      5.1877          42.5958    -44.6404     14.0291
          (      -5.7733    146.5543     -0.0104 ) (       3.0711    146.4901     -0.0105 )
    9     1      38.5264     22.5234    -25.7784          47.4023     22.4269    -25.8374
          2      25.6905    -37.0628     61.0430          25.7176    -28.2468     61.0073
          3      -8.2689     50.5092     -0.0504          -8.3396     50.5344      8.7910
          (       0.4710    130.0334     -0.9164 ) (       9.3155    130.0764     -0.9159 )
   10     1      15.0707     -0.3752     53.1927          23.9467     -0.4717     53.1337
          2       1.4365    -33.4797    -52.8092           1.4636    -24.6637    -52.8449
          3      42.0865    -46.2587      1.3523          42.0157    -46.2335     10.1938
          (      -5.6855    146.2743      0.0214 ) (       3.1589    146.2161      0.0213 )
   11     1      22.0441      8.6152    -26.5815          30.9201      8.5187    -26.6405
          2       5.0887    -66.6990     13.7122           5.1158    -57.8830     13.6765
          3     -19.4628     11.2665     31.0544         -19.5335     11.2917     39.8958
          (      -4.5335    119.6036     -0.2515 ) (       4.3110    119.6991     -0.2499 )
   12     1     -68.6433     46.8972     25.4113         -59.7673     46.8007     25.3523
          2      56.6321     60.4924      4.6443          56.6592     69.3084      4.6086
          3      20.6041     18.6561     24.2409          20.5333     18.6813     33.0823
          (       5.3633    174.2839     -0.2720 ) (      14.2078    174.1635     -0.2720 )
   13     1     -11.2327     56.2533     32.5530          -2.3567     56.1568     32.4940
          2      70.4386     -5.6834      0.6875          70.4657      3.1326      0.6518
          3      48.9230      9.1023     -3.6513          48.8523      9.1275      5.1901
          (      -6.8558    151.1171      0.0367 ) (       1.9887    150.9858      0.0368 )
   14     1      31.0292    -27.6707     15.5800          39.9052    -27.7672     15.5210
          2     -17.3854     42.4105    -68.1736         -17.3583     51.2265    -68.2092
          3      14.0957    -53.8197    -61.6853          14.0249    -53.7945    -52.8439
          (       3.9181    173.9624     -0.2379 ) (      12.7626    173.9621     -0.2382 )
   15     1      24.3799     11.1264    -27.6379          33.2559     11.0299    -27.6969
          2       9.7254    -66.7638     14.1926           9.7525    -57.9478     14.1569
          3     -15.6398      9.4174     30.3400         -15.7106      9.4426     39.1814
          (      -4.0146    119.2680     -0.3209 ) (       4.8298    119.3628     -0.3192 )
   16     1      31.2958    -27.9367     12.6698          40.1718    -28.0332     12.6108
          2     -14.8014     47.1938    -57.9676         -14.7743     56.0098    -58.0032
          3      10.8491    -45.5183    -69.9710          10.7784    -45.4931    -61.1296
          (       2.8395    168.6624     -0.2903 ) (      11.6840    168.6641     -0.2904 )
   17     1       0.6196    -20.1510     -0.1814           9.4956    -20.2474     -0.2405
          2       1.7600    -81.3053     42.1116           1.7871    -72.4893     42.0759
          3      -9.7590     41.3365     11.4625          -9.8298     41.3616     20.3040
          (     -23.0744    127.4456     -0.5172 ) (     -14.2299    127.4990     -0.5168 )
   18     1     -11.8890     53.4210     33.0787          -3.0130     53.3245     33.0197
          2      68.5145     -9.8965     -4.6555          68.5416     -1.0805     -4.6911
          3      50.9637      2.1277     -0.7032          50.8930      2.1529      8.1383
          (      -7.4962    148.3427     -0.1009 ) (       1.3483    148.2114     -0.1009 )
   19     1     -31.8358     71.6541     10.8300         -22.9598     71.5576     10.7709
          2      69.8694     37.1723     24.5811          69.8965     45.9883     24.5454
          3      22.7486     13.1093      5.2630          22.6778     13.1345     14.1045
          (       3.5332    165.1023      0.0991 ) (      12.3777    164.9899      0.0990 )
   20     1      28.6574    -12.7340     17.9776          37.5334    -12.8305     17.9186
          2     -24.0275     -8.4920    -71.4971         -24.0004      0.3240    -71.5328
          3      13.0143    -56.5616    -15.5380          12.9436    -56.5364     -6.6966
          (       1.5425    143.2614     -0.2543 ) (      10.3869    143.2673     -0.2551 )
   21     1      -1.6581    -18.5125     -4.4397           7.2179    -18.6090     -4.4987
          2       3.4120    -80.3961     47.0191           3.4391    -71.5801     46.9834
          3     -12.1569     44.9989      9.2518         -12.2277     45.0241     18.0933
          (     -24.2675    131.9477     -0.4414 ) (     -15.4230    132.0043     -0.4409 )
   22     1      29.8579    -12.8966     19.9511          38.7339    -12.9931     19.8921
          2     -21.3098     -3.5120    -70.5666         -21.2827      5.3040    -70.6023
          3      16.1162    -56.5484    -22.3883          16.0454    -56.5232    -13.5469
          (       1.3192    144.8134     -0.2560 ) (      10.1637    144.8144     -0.2566 )
   23     1       1.0568    -39.7280     13.9644           9.9328    -39.8245     13.9054
          2     -71.7486    -48.0629      4.4883         -71.7214    -39.2469      4.4526
          3      -0.9311      0.6822     20.0653          -1.0018      0.7073     28.9067
          (      -8.9803    123.0422     -0.6936 ) (      -0.1358    123.1012     -0.6937 )
   24     1     -30.5388     72.1542     14.9073         -21.6628     72.0577     14.8483
          2      69.2576     38.3764     23.0627          69.2847     47.1924     23.0270
          3      28.0282     13.6521      2.0268          27.9574     13.6773     10.8682
          (       3.2882    166.5115      0.1531 ) (      12.1326    166.3926      0.1532 )
   25     1     249.3511    -14.7869    -55.1605         258.2271    -14.8833    -55.2195
          2     -16.6946    212.2082     11.3344         -16.6675    221.0242     11.2987
          3     -54.2150     14.2675    261.0053         -54.2858     14.2927    269.8467
          (     240.8549    114.9869      0.8230 ) (     249.6994    115.1292      0.8225 )
   26     1     246.3854    -13.7644    -55.1186         255.2614    -13.8609    -55.1776
          2     -15.8372    209.9247     11.4959         -15.8101    218.7407     11.4602
          3     -53.9715     14.0822    265.0081         -54.0423     14.1074    273.8496
          (     240.4394    115.4920      0.8527 ) (     249.2839    115.6328      0.8521 )
   27     1     226.8888     -5.1440    -48.6673         235.7648     -5.2405    -48.7263
          2      -4.7394    217.4310      2.0234          -4.7123    226.2469      1.9877
          3     -50.5163     -1.0488    241.1639         -50.5871     -1.0236    250.0053
          (     228.4946    100.7462      0.3249 ) (     237.3390    100.8771      0.3253 )
   28     1     222.9744     -6.0991    -45.6833         231.8504     -6.1956    -45.7423
          2      -5.8234    219.7452      1.3574          -5.7963    228.5612      1.3217
          3     -46.2571     -0.1720    242.4311         -46.3279     -0.1468    251.2726
          (     228.3836     94.7998      0.2660 ) (     237.2281     94.9286      0.2664 )
   29     1    1189.8870     -1.0993     -4.8571        1198.7629     -1.1958     -4.9161
          2      -3.7215   1204.4012      4.4661          -3.6944   1213.2171      4.4304
          3      -1.6975     -0.5793   1212.9482          -1.7682     -0.5541   1221.7896
          (    1202.4121     24.8170     -0.2107 ) (    1211.2566     24.8288     -0.2082 )
   30     1    1176.5264      2.3813      3.6273        1185.4024      2.2849      3.5683
          2       6.2741   1172.1380     -6.9026           6.3012   1180.9540     -6.9383
          3       6.9200     -7.8400   1176.8319           6.8492     -7.8149   1185.6733
          (    1175.1654     19.6011     -0.6051 ) (    1184.0099     19.5290     -0.6055 )
   31     1    1201.6613    -12.9773    -11.1952        1210.5373    -13.0738    -11.2542
          2     -13.7097   1206.5491      3.6293         -13.6826   1215.3651      3.5936
          3      -8.5132      1.8421   1167.6989          -8.5839      1.8673   1176.5403
          (    1191.9698     54.0517      0.0094 ) (    1200.8142     54.1309      0.0099 )
   32     1    1181.7222      4.2481     -0.0644        1190.5982      4.1516     -0.1234
          2       9.4040   1178.8877     -5.6184           9.4312   1187.7037     -5.6540
          3      -0.0428      2.8407   1195.6865          -0.1136      2.8659   1204.5280
          (    1185.4322     22.5488     -0.2323 ) (    1194.2766     22.5212     -0.2277 )
   33     1    1181.9404      2.0820      2.2125        1190.8164      1.9855      2.1535
          2       6.7186   1178.0555     -6.8713           6.7457   1186.8715     -6.9070
          3       5.0418     -8.4051   1175.3659           4.9710     -8.3799   1184.2073
          (    1178.4539     18.3873     -0.7828 ) (    1187.2984     18.3488     -0.7797 )
   34     1    1188.5565     -6.4782     -6.1793        1197.4325     -6.5747     -6.2383
          2      -8.2022   1204.0362      8.7158          -8.1751   1212.8522      8.6801
          3      -2.0288      3.9754   1210.2531          -2.0996      4.0006   1219.0945
          (    1200.9486     30.7124     -0.0116 ) (    1209.7931     30.7435     -0.0099 )
   35     1    1205.2681      8.7263     -1.3306        1214.1441      8.6298     -1.3896
          2       2.5556   1195.7521     -2.2218           2.5827   1204.5681     -2.2575
          3      -5.8656     -6.1201   1183.1370          -5.9364     -6.0949   1191.9784
          (    1194.7191     27.1580      0.1289 ) (    1203.5635     27.1928      0.1282 )
   36     1    1198.6758      1.9088      2.0476        1207.5518      1.8123      1.9886
          2       5.8526   1196.7652     -5.8329           5.8797   1205.5812     -5.8686
          3       2.2079     -4.7042   1181.9485           2.1372     -4.6790   1190.7899
          (    1192.4631     22.1604     -0.4532 ) (    1201.3076     22.1249     -0.4543 )
   37     1    1138.3434     -9.3920    -12.0286        1147.2194     -9.4884    -12.0876
          2     -11.9283   1169.2555      6.7639         -11.9012   1178.0715      6.7282
          3     -11.9340      4.7014   1142.0545         -12.0048      4.7266   1150.8959
          (    1149.8845     47.6709      0.1894 ) (    1158.7289     47.7347      0.1868 )
   38     1    1139.7640    -12.5439    -12.2916        1148.6400    -12.6404    -12.3506
          2     -13.8120   1169.7568      3.4550         -13.7849   1178.5728      3.4193
          3     -11.8999      0.4286   1146.3617         -11.9707      0.4538   1155.2032
          (    1151.9609     47.8330      0.0273 ) (    1160.8053     47.9006      0.0250 )
   39     1    1181.6103      4.2220     -1.7460        1190.4863      4.1255     -1.8050
          2       9.3734   1179.8931     -5.7908           9.4005   1188.7091     -5.8265
          3      -1.4365      2.5934   1197.9896          -1.5073      2.6186   1206.8311
          (    1186.4977     24.5583     -0.0781 ) (    1195.3421     24.5421     -0.0721 )
   40     1    1201.8193      1.9035     -0.7159        1210.6953      1.8070     -0.7749
          2       6.4424   1196.2373     -6.1157           6.4695   1205.0533     -6.1514
          3       0.0966     -5.5385   1182.3606           0.0258     -5.5133   1191.2020
          (    1193.4724     24.3335     -0.2786 ) (    1202.3169     24.3362     -0.2786 )
   41     1    1104.7161     -4.3630     -8.9945        1113.5921     -4.4595     -9.0535
          2       3.3085   1106.5330     16.0217           3.3357   1115.3490     15.9860
          3      -8.8204      5.4602   1113.1654          -8.8911      5.4853   1122.0068
          (    1108.1382     28.7905      0.3305 ) (    1116.9826     28.8528      0.3322 )
   42     1    1117.1053      0.8529     -1.4913        1125.9813      0.7564     -1.5503
          2     -15.6542   1107.5464      4.0955         -15.6270   1116.3624      4.0598
          3      -4.0915     10.2922   1109.7026          -4.1623     10.3174   1118.5440
          (    1111.4514     23.5218      0.1567 ) (    1120.2959     23.6047      0.1644 )
   43     1     329.1677     14.9355     33.7509         338.0437     14.8390     33.6919
          2       8.1356    445.8713     -3.5764           8.1627    454.6873     -3.6120
          3      28.4766     18.1986    351.9070          28.4059     18.2237    360.7484
          (     375.6487    140.9908      0.0874 ) (     384.4932    140.8692      0.0885 )
   44     1     328.1333     15.4530     33.2769         337.0093     15.3565     33.2179
          2       6.4201    438.4991      4.1399           6.4472    447.3151      4.1042
          3      27.6168     26.7333    345.5254          27.5461     26.7585    354.3669
          (     370.7193    138.1201      0.1522 ) (     379.5638    137.9973      0.1532 )
   45     1     406.3397     -0.5206    -63.3241         415.2157     -0.6171    -63.3831
          2     -27.3818    367.9237     40.6725         -27.3547    376.7397     40.6369
          3     -35.4721     33.9331    355.2804         -35.5428     33.9583    364.1219
          (     376.5146    136.7751      0.1905 ) (     385.3591    136.8848      0.1916 )
   46     1     399.9063     -2.4442    -65.1091         408.7823     -2.5407    -65.1681
          2     -30.3426    368.9828     38.2958         -30.3155    377.7988     38.2601
          3     -31.6933     31.5487    347.9072         -31.7641     31.5739    356.7486
          (     372.2654    133.5617      0.1930 ) (     381.1099    133.6729      0.1940 )
   47     1     356.8651    -36.5988     -4.7206         365.7411    -36.6952     -4.7796
          2     -46.3712    363.0647     44.8068         -46.3441    371.8807     44.7711
          3     -20.6536      6.0350    411.2066         -20.7244      6.0602    420.0480
          (     377.0455    116.7866     -0.0535 ) (     385.8899    116.8549     -0.0529 )
   48     1     405.1184    -36.4454     -2.5820         413.9944    -36.5418     -2.6410
          2     -26.4864    388.0374     13.7572         -26.4593    396.8534     13.7215
          3       8.0271    -12.0070    369.6814           7.9563    -11.9818    378.5228
          (     387.6124     66.1004      0.7774 ) (     396.4569     66.1482      0.7783 )
   49     1     406.8600    -35.5343      2.8545         415.7360    -35.6308      2.7955
          2     -22.2150    399.3697      3.7593         -22.1879    408.1857      3.7236
          3      10.7530    -19.8330    370.9796          10.6822    -19.8078    379.8211
          (     392.4031     65.1469      0.8269 ) (     401.2476     65.1900      0.8266 )
   50     1     348.1403    -34.3920     -6.4713         357.0163    -34.4885     -6.5304
          2     -43.1844    365.9835     36.7467         -43.1573    374.7995     36.7110
          3     -23.0492      2.6058    394.8204         -23.1200      2.6310    403.6619
          (     369.6481    103.1984     -0.0462 ) (     378.4926    103.2723     -0.0455 )
   51     1    8323.1434     89.7914    -92.0797        8332.0194     89.6949    -92.1387
          2      41.7385   8618.9830   -138.5623          41.7657   8627.7990   -138.5980
          3     -98.2823   -170.9167   8414.4341         -98.3531   -170.8915   8423.2756
          (    8452.1868    468.6883      0.5412 ) (    8461.0313    468.7258      0.5407 )
   52     1    8336.4971     85.1646    -88.9391        8345.3731     85.0681    -88.9981
          2      51.3228   8630.5918   -160.0364          51.3499   8639.4078   -160.0721
          3    -109.0859   -195.3339   8386.1008        -109.1566   -195.3087   8394.9422
          (    8451.0632    505.8273      0.5670 ) (    8459.9077    505.8766      0.5665 )
```

The susceptibility's mean is -460.5. For a cell of 881.4 Å³ that is -0.868×10⁻⁶ by volume, so the sample's own field adds −(8π/3) × (-0.868) = 7.27 ppm. Atom 1's tensor without that term has the diagonal -55.65, 31.72, 43.95, whose mean is 6.67. With the term, and averaged over like atoms, O1 has 13.94 ppm. Like atoms differ by at most 0.00 ppm before they are averaged.

| Site | σ₁₁ | σ₂₂ | σ₃₃ | Isotropic |
| --- | --- | --- | --- | --- |
| O1 | -69.8 | 47.9 | 63.8 | 13.9 |
| O2 | -69.5 | 39.1 | 90.1 | 19.9 |
| O3 | -80.2 | 25.8 | 43.5 | -3.6 |
| O4 | -67.2 | 37.1 | 90.3 | 20.1 |
| O5 | -77.2 | 48.1 | 53.3 | 8.1 |
| O6 | -68.1 | 49.3 | 67.6 | 16.3 |
| O7 | -83.1 | 28.3 | 88.5 | 11.2 |
| O8 | -72.2 | 2.1 | 74.6 | 1.5 |
| O9 | -77.2 | 47.4 | 53.0 | 7.7 |
| O10 | -71.2 | 0.6 | 75.3 | 1.6 |
| O11 | -62.2 | 12.8 | 57.6 | 2.7 |
| O12 | -82.4 | 28.5 | 91.8 | 12.6 |
| O13 | -74.3 | -1.4 | 76.9 | 0.4 |
| O14 | -82.7 | 25.1 | 91.2 | 11.2 |
| O15 | -62.9 | 16.1 | 56.5 | 3.3 |
| O16 | -82.4 | 26.5 | 86.2 | 10.1 |
| O17 | -90.5 | 6.2 | 36.9 | -15.8 |
| O18 | -77.0 | 4.8 | 71.5 | -0.2 |
| O19 | -69.1 | 5.4 | 96.1 | 10.8 |
| O20 | -69.0 | 21.1 | 74.4 | 8.8 |
| O21 | -92.7 | 2.5 | 39.2 | -17.0 |
| O22 | -70.1 | 21.1 | 74.8 | 8.6 |
| O23 | -77.4 | 26.7 | 45.6 | -1.7 |
| O24 | -68.5 | 2.1 | 98.1 | 10.6 |
| F1 | 206.5 | 216.5 | 321.4 | 248.1 |
| F2 | 206.4 | 214.8 | 321.9 | 247.7 |
| F3 | 190.9 | 224.8 | 291.6 | 235.8 |
| F4 | 192.5 | 227.2 | 287.3 | 235.7 |
| K1 | 1196.5 | 1211.3 | 1221.2 | 1209.7 |
| K2 | 1170.5 | 1186.5 | 1190.3 | 1182.4 |
| K3 | 1172.3 | 1199.2 | 1226.2 | 1199.2 |
| K4 | 1180.4 | 1194.5 | 1203.1 | 1192.7 |
| K5 | 1174.0 | 1190.6 | 1192.6 | 1185.7 |
| K6 | 1192.9 | 1208.3 | 1223.4 | 1208.2 |
| K7 | 1189.0 | 1200.7 | 1216.3 | 1202.0 |
| K8 | 1186.9 | 1203.0 | 1209.2 | 1199.7 |
| K9 | 1134.9 | 1154.2 | 1182.3 | 1157.2 |
| K10 | 1135.6 | 1158.9 | 1183.2 | 1159.2 |
| K11 | 1181.1 | 1194.5 | 1205.8 | 1193.8 |
| K12 | 1187.4 | 1202.9 | 1211.9 | 1200.7 |
| Ca1 | 1102.6 | 1112.3 | 1131.3 | 1115.4 |
| Ca2 | 1107.6 | 1117.5 | 1131.0 | 1118.7 |
| Se1 | 314.5 | 378.9 | 455.4 | 382.9 |
| Se2 | 312.5 | 371.0 | 450.5 | 378.0 |
| Se3 | 319.8 | 375.1 | 456.5 | 383.8 |
| Se4 | 317.1 | 371.0 | 450.6 | 379.5 |
| Se5 | 325.0 | 386.4 | 441.6 | 384.3 |
| Se6 | 370.5 | 377.7 | 436.4 | 394.9 |
| Se7 | 376.1 | 381.8 | 441.2 | 399.7 |
| Se8 | 324.6 | 378.5 | 427.6 | 376.9 |
| Pb1 | 8267.5 | 8374.8 | 8736.1 | 8459.5 |
| Pb2 | 8253.3 | 8362.6 | 8759.1 | 8458.3 |

| Site | Atoms | Isotropic shielding (ppm) | Span (ppm) | Skew |
| --- | --- | --- | --- | --- |
| O1 | 1 | 14.8 ± 0.9 | 134.7 ± 1.2 | -0.76 |
| O2 | 1 | 20.0 ± 0.1 | 158.8 ± 0.9 | -0.36 |
| O3 | 1 | -14.4 ± 10.8 | 135.4 ± 11.7 | -0.73 |
| O4 | 1 | 20.2 ± 0.1 | 157.1 ± 0.4 | -0.32 |
| O5 | 1 | 8.2 ± 0.2 | 130.7 ± 0.2 | -0.92 |
| O6 | 1 | 17.1 ± 0.9 | 136.8 ± 1.1 | -0.73 |
| O7 | 1 | 11.9 ± 0.6 | 172.1 ± 0.5 | -0.29 |
| O8 | 1 | 2.2 ± 0.7 | 146.1 ± 0.6 | -0.02 |
| O9 | 1 | 7.9 ± 0.2 | 129.8 ± 0.4 | -0.92 |
| O10 | 1 | 2.6 ± 1.0 | 146.3 ± 0.1 | +0.02 |
| O11 | 1 | 1.8 ± 0.9 | 121.0 ± 1.3 | -0.28 |
| O12 | 1 | 13.3 ± 0.6 | 174.6 ± 0.3 | -0.26 |
| O13 | 1 | 0.9 ± 0.5 | 148.4 ± 2.8 | -0.01 |
| O14 | 1 | 8.8 ± 2.4 | 172.7 ± 1.2 | -0.26 |
| O15 | 1 | 2.5 ± 0.8 | 121.2 ± 1.8 | -0.34 |
| O16 | 1 | 8.4 ± 1.7 | 167.0 ± 1.6 | -0.30 |
| O17 | 1 | -13.6 ± 2.2 | 125.0 ± 2.5 | -0.50 |
| O18 | 1 | 0.1 ± 0.4 | 145.3 ± 3.2 | -0.16 |
| O19 | 1 | 11.0 ± 0.2 | 162.4 ± 2.8 | +0.09 |
| O20 | 1 | 9.6 ± 0.8 | 142.8 ± 0.5 | -0.29 |
| O21 | 1 | -14.7 ± 2.3 | 129.6 ± 2.3 | -0.41 |
| O22 | 1 | 9.2 ± 0.7 | 144.4 ± 0.5 | -0.30 |
| O23 | 1 | -13.7 ± 12.0 | 135.6 ± 12.6 | -0.73 |
| O24 | 1 | 10.7 ± 0.2 | 163.6 ± 2.9 | +0.15 |
| F1 | 1 | 248.2 ± 0.1 | 114.8 ± 0.1 | +0.82 |
| F2 | 1 | 247.8 ± 0.1 | 115.3 ± 0.1 | +0.85 |
| F3 | 1 | 235.1 ± 0.6 | 100.2 ± 0.5 | +0.31 |
| F4 | 1 | 235.2 ± 0.5 | 94.1 ± 0.7 | +0.25 |
| K1 | 1 | 1209.7 ± <0.1 | 24.3 ± 0.4 | -0.21 |
| K2 | 1 | 1183.3 ± 0.9 | 20.0 ± 0.2 | -0.57 |
| K3 | 1 | 1199.1 ± 0.1 | 53.9 ± <0.1 | +0.00 |
| K4 | 1 | 1192.6 ± 0.1 | 23.1 ± 0.4 | -0.24 |
| K5 | 1 | 1186.4 ± 0.7 | 19.2 ± 0.7 | -0.71 |
| K6 | 1 | 1208.3 ± 0.1 | 30.5 ± <0.1 | +0.00 |
| K7 | 1 | 1201.6 ± 0.4 | 29.1 ± 1.8 | +0.12 |
| K8 | 1 | 1199.5 ± 0.3 | 21.6 ± 0.7 | -0.48 |
| K9 | 1 | 1157.0 ± 0.1 | 47.6 ± 0.1 | +0.19 |
| K10 | 1 | 1159.0 ± 0.2 | 47.8 ± 0.2 | +0.03 |
| K11 | 1 | 1193.4 ± 0.4 | 25.7 ± 1.0 | -0.10 |
| K12 | 1 | 1200.6 ± 0.2 | 23.8 ± 0.7 | -0.29 |
| Ca1 | 1 | 1115.1 ± 0.3 | 28.4 ± 0.3 | +0.31 |
| Ca2 | 1 | 1118.3 ± 0.4 | 22.5 ± 0.9 | +0.14 |
| Se1 | 1 | 384.3 ± 1.3 | 143.3 ± 2.5 | +0.10 |
| Se2 | 1 | 379.2 ± 1.2 | 140.1 ± 2.1 | +0.17 |
| Se3 | 1 | 384.4 ± 0.6 | 136.5 ± 0.2 | +0.18 |
| Se4 | 1 | 380.0 ± 0.5 | 133.3 ± 0.2 | +0.18 |
| Se5 | 1 | 386.1 ± 1.7 | 121.8 ± 5.2 | -0.02 |
| Se6 | 1 | 395.2 ± 0.3 | 67.6 ± 1.7 | +0.77 |
| Se7 | 1 | 400.0 ± 0.3 | 67.3 ± 2.2 | +0.84 |
| Se8 | 1 | 378.6 ± 1.6 | 108.4 ± 5.4 | -0.01 |
| Pb1 | 1 | 8458.2 ± 1.2 | 479.3 ± 10.7 | +0.55 |
| Pb2 | 1 | 8456.5 ± 1.8 | 512.6 ± 6.8 | +0.57 |

### K6CaPbSe4O12F2, polymorph F1, ordering F1-1

Within 0.02 Å its space group is P1, and its cell of 52 atoms has these vectors in Å, which fix x, y and z: a₁ = (7.3455, 0.0000, 0.0000); a₂ = (2.2627, 8.4263, 0.0000); a₃ = (2.4375, 2.7587, 14.2495). Each atom's number in VASP's tables for this cell (a supercell has its own), its site and its fractional coordinates are:

```
  1 O1    0.04493 0.22418 0.53342
  2 O2    0.29396 0.21594 0.64758
  3 O3    0.34518 0.35485 0.97859
  4 O4    0.73406 0.71166 0.81745
  5 O5    0.16467 0.63838 0.74232
  6 O6    0.89571 0.84772 0.91480
  7 O7    0.60206 0.20364 0.79921
  8 O8    0.84113 0.23848 0.90788
  9 O9    0.84961 0.37936 0.72900
 10 O10   0.23597 0.83776 0.58287
 11 O11   0.68184 0.64410 0.00131
 12 O12   0.49670 0.71037 0.69877
 13 O13   0.12357 0.15596 0.06185
 14 O14   0.29483 0.27829 0.16225
 15 O15   0.34156 0.35934 0.47032
 16 O16   0.72934 0.77110 0.33271
 17 O17   0.17373 0.61797 0.24820
 18 O18   0.98084 0.76950 0.44432
 19 O19   0.53089 0.29732 0.27662
 20 O20   0.78763 0.14794 0.39245
 21 O21   0.86841 0.35698 0.23888
 22 O22   0.18547 0.76106 0.06968
 23 O23   0.68880 0.63069 0.51074
 24 O24   0.41829 0.79822 0.18083
 25 F1    0.25030 0.99434 0.87444
 26 F2    0.77618 0.99063 0.60688
 27 F3    0.25124 0.00522 0.37240
 28 F4    0.77583 0.00255 0.10489
 29 K1    0.51110 0.99991 0.99088
 30 K2    0.65441 0.31427 0.58692
 31 K3    0.00846 0.01545 0.73494
 32 K4    0.19489 0.31601 0.82207
 33 K5    0.51310 0.98358 0.74317
 34 K6    0.36022 0.66736 0.89590
 35 K7    0.51171 0.99537 0.49223
 36 K8    0.37129 0.67949 0.39355
 37 K9    0.66785 0.33061 0.08284
 38 K10   0.02514 0.98114 0.24231
 39 K11   0.83024 0.68078 0.15792
 40 K12   0.52067 0.01288 0.23978
 41 Ca1   0.01194 0.99942 0.98908
 42 Ca2   0.01247 0.99680 0.48881
 43 Se1   0.85770 0.66462 0.91264
 44 Se2   0.16909 0.34243 0.56307
 45 Se3   0.33266 0.65831 0.64926
 46 Se4   0.68967 0.34397 0.82804
 47 Se5   0.16940 0.33453 0.06728
 48 Se6   0.33555 0.65630 0.15048
 49 Se7   0.69837 0.33457 0.33091
 50 Se8   0.85848 0.64829 0.41655
 51 Pb1   0.83622 0.65465 0.66221
 52 Pb2   0.19243 0.34167 0.31580
```

| Site | Atoms in the cell | Neighbours (within 1.2 times either atom's nearest, as they are or scaled by covalent radii, with no atom but hydrogen between; a cation among anions lists only those) |
| --- | --- | --- |
| O1 | 1 | 1 Se at 1.71 Å; 1 Ca at 2.30 Å; 2 K at 2.80–3.12 Å |
| O2 | 1 | 1 Se at 1.69 Å; 5 K at 2.54–3.26 Å |
| O3 | 1 | 1 Se at 1.69 Å; 4 K at 2.75–3.00 Å |
| O4 | 1 | 1 Se at 1.71 Å; 1 Pb at 2.40 Å; 2 K at 2.62–2.89 Å |
| O5 | 1 | 1 Se at 1.70 Å; 3 K at 2.76–3.17 Å; 1 Pb at 2.81 Å |
| O6 | 1 | 1 Se at 1.70 Å; 1 Ca at 2.28 Å; 2 K at 2.83–2.94 Å |
| O7 | 1 | 1 Se at 1.68 Å; 1 K at 2.52 Å; 4 K at 2.88–3.12 Å |
| O8 | 1 | 1 Se at 1.70 Å; 1 Ca at 2.32 Å; 2 K at 2.86–2.87 Å |
| O9 | 1 | 1 Se at 1.74 Å; 1 Pb at 2.37 Å; 3 K at 2.95–3.07 Å |
| O10 | 1 | 1 Se at 1.70 Å; 1 Ca at 2.29 Å; 2 K at 2.74–3.03 Å |
| O11 | 1 | 1 Se at 1.69 Å; 4 K at 2.75–3.01 Å |
| O12 | 1 | 1 Se at 1.71 Å; 1 Pb at 2.41 Å; 2 K at 2.65–2.88 Å |
| O13 | 1 | 1 Se at 1.70 Å; 1 Ca at 2.28 Å; 2 K at 2.83–2.95 Å |
| O14 | 1 | 1 Se at 1.71 Å; 1 Pb at 2.40 Å; 2 K at 2.62–2.90 Å |
| O15 | 1 | 1 Se at 1.71 Å; 1 Pb at 2.73 Å; 3 K at 2.82–3.06 Å |
| O16 | 1 | 1 Se at 1.68 Å; 4 K at 2.53–3.14 Å |
| O17 | 1 | 1 Se at 1.74 Å; 1 Pb at 2.37 Å; 3 K at 2.92–3.06 Å |
| O18 | 1 | 1 Se at 1.70 Å; 1 Ca at 2.30 Å; 1 K at 2.79 Å; 1 K at 3.14 Å |
| O19 | 1 | 1 Se at 1.70 Å; 1 Pb at 2.41 Å; 2 K at 2.68–2.84 Å |
| O20 | 1 | 1 Se at 1.70 Å; 1 Ca at 2.30 Å; 2 K at 2.75–2.98 Å |
| O21 | 1 | 1 Se at 1.70 Å; 1 Pb at 2.76 Å; 3 K at 2.77–3.17 Å |
| O22 | 1 | 1 Se at 1.70 Å; 1 Ca at 2.32 Å; 2 K at 2.86–2.90 Å |
| O23 | 1 | 1 Se at 1.71 Å; 1 Pb at 2.70 Å; 3 K at 2.80–3.08 Å |
| O24 | 1 | 1 Se at 1.68 Å; 1 K at 2.55 Å; 4 K at 2.92–3.06 Å |
| F1 | 1 | 1 Ca at 2.22 Å; 5 K at 2.49–2.88 Å |
| F2 | 1 | 1 Ca at 2.25 Å; 4 K at 2.55–2.82 Å; 1 Pb at 2.80 Å |
| F3 | 1 | 1 Ca at 2.24 Å; 4 K at 2.54–2.81 Å; 1 Pb at 2.80 Å |
| F4 | 1 | 1 Ca at 2.22 Å; 5 K at 2.49–2.89 Å |
| K1 | 1 | 2 F at 2.78–2.79 Å; 6 O at 2.94–3.05 Å |
| K2 | 1 | 1 F at 2.70 Å; 6 O at 2.80–3.05 Å |
| K3 | 1 | 2 F at 2.82–2.88 Å; 7 O at 2.83–3.17 Å |
| K4 | 1 | 1 F at 2.68 Å; 6 O at 2.76–2.95 Å |
| K5 | 1 | 2 F at 2.49–2.55 Å; 4 O at 2.52–2.65 Å |
| K6 | 1 | 1 F at 2.72 Å; 6 O at 2.75–2.98 Å |
| K7 | 1 | 5 O at 2.74–3.26 Å; 2 F at 2.76–2.78 Å |
| K8 | 1 | 1 F at 2.71 Å; 6 O at 2.79–3.06 Å |
| K9 | 1 | 1 F at 2.72 Å; 6 O at 2.75–3.01 Å |
| K10 | 1 | 2 F at 2.81–2.89 Å; 7 O at 2.83–3.17 Å |
| K11 | 1 | 1 F at 2.68 Å; 6 O at 2.77–2.92 Å |
| K12 | 1 | 2 F at 2.49–2.54 Å; 4 O at 2.53–2.68 Å |
| Ca1 | 1 | 2 F at 2.22 Å; 4 O at 2.28–2.32 Å |
| Ca2 | 1 | 2 F at 2.24 Å; 4 O at 2.29–2.30 Å |
| Se1 | 1 | 3 O at 1.69–1.71 Å |
| Se2 | 1 | 3 O at 1.69–1.71 Å |
| Se3 | 1 | 3 O at 1.70–1.71 Å |
| Se4 | 1 | 3 O at 1.68–1.74 Å |
| Se5 | 1 | 3 O at 1.69–1.71 Å |
| Se6 | 1 | 3 O at 1.68–1.74 Å |
| Se7 | 1 | 3 O at 1.70–1.70 Å |
| Se8 | 1 | 3 O at 1.68–1.71 Å |
| Pb1 | 1 | 5 O at 2.37–2.81 Å; 1 F at 2.80 Å |
| Pb2 | 1 | 5 O at 2.37–2.76 Å; 1 F at 2.80 Å |

The main mesh makes the crystal repeat after at least 17.4 Å, with 12 k-points. On it r²SCAN-L's least direct gap is 4.32 eV. VASP's susceptibility, in 10⁻⁶ cm³ per mole of cells, and its tensors, in ppm, are:

```
Approximate magnetic susceptibility, vGv (10^-6 cm^3/mole)
     1       -463.615569         -4.888827         -0.445925
     2         -5.394668       -450.180463          3.372925
     3         -0.508446          3.065953       -465.031075

CSA tensor (J. Mason, Solid State Nucl. Magn. Reson. 2, 285 (1993))
  for chemical shielding  (including the isotropic core contribution)
  BDIR labels direction of applied magnetic field (i.e. B0)
  For BDIR==1, B0 along x-axis, etc.
  Induced field listed along cartesian directions for each BDIR
 ------------------------------------------------------------------------------------------
                 EXCLUDING G=0 CONTRIBUTION              INCLUDING G=0 CONTRIBUTION
 ------------------------------------------------------------------------------------------
  ion  BDIR            X           Y           Z                X           Y           Z
          (   iso_shield        span        skew ) (   iso_shield        span        skew )
 ------------------------------------------------------------------------------------------
    1     1     -30.3116     72.3965     14.1060         -21.4661     72.2832     14.0378
          2      67.6260     36.3893     23.0510          67.6401     45.1088     23.0623
          3      25.6231     13.9399      1.6359          25.5518     14.0006     10.4949
          (       2.5712    163.7123      0.1507 ) (      11.3792    163.5616      0.1504 )
    2     1      31.2991    -12.5271     20.6239          40.1446    -12.6404     20.5557
          2     -18.9126     -5.3015    -71.5048         -18.8985      3.4180    -71.4936
          3      15.5923    -57.8281    -20.3795          15.5210    -57.7674    -11.5205
          (       1.8727    145.8252     -0.2878 ) (      10.6807    145.7536     -0.2882 )
    3     1      40.8096     19.8868    -22.6983          49.6551     19.7735    -22.7666
          2      21.5216    -44.2914     61.3147          21.5357    -35.5719     61.3259
          3      -3.5795     49.0995      5.1140          -3.6509     49.1602     13.9730
          (       0.5441    130.4603     -0.9276 ) (       9.3521    130.5593     -0.9280 )
    4     1      13.2234      1.5131     56.5995          22.0689      1.3998     56.5313
          2       3.2870    -32.6972    -52.4835           3.3011    -23.9777    -52.4722
          3      43.0713    -46.9238      2.0316          42.9999    -46.8631     10.8906
          (      -5.8140    148.7652      0.0138 ) (       2.9939    148.6669      0.0147 )
    5     1       3.9420    -40.0152     16.8665          12.7875    -40.1285     16.7982
          2     -60.1700    -81.1563      9.1447         -60.1559    -72.4369      9.1559
          3       4.0627      7.3300     12.5391           3.9913      7.3907     21.3981
          (     -21.5584    134.9488     -0.7334 ) (     -12.7504    135.0534     -0.7351 )
    6     1     -71.7144     43.3728     23.3992         -62.8689     43.2595     23.3309
          2      52.3452     64.4793      4.7005          52.3593     73.1988      4.7117
          3      18.3852     19.1798     22.7666          18.3139     19.2405     31.6255
          (       5.1772    174.0541     -0.2557 ) (      13.9851    173.8901     -0.2561 )
    7     1     -50.6294     35.2923     23.6739         -41.7839     35.1791     23.6056
          2      59.9640     33.2017      0.4656          59.9781     41.9211      0.4768
          3      21.4913     -0.6987     44.5629          21.4200     -0.6380     53.4219
          (       9.0450    136.7947     -0.7177 ) (      17.8530    136.6597     -0.7179 )
    8     1      46.7347    -12.4859     18.6802          55.5802    -12.5991     18.6119
          2     -26.2705      4.7691    -78.8384         -26.2564     13.4885    -78.8271
          3      12.0219    -62.3140    -10.9911          11.9505    -62.2533     -2.1322
          (      13.5042    158.3196     -0.3217 ) (      22.3122    158.2566     -0.3222 )
    9     1      22.4891      7.7773    -26.5016          31.3346      7.6640    -26.5698
          2       5.1566    -69.4504     15.9822           5.1707    -60.7309     15.9934
          3     -17.2660     11.0002     29.1665         -17.3374     11.0609     38.0255
          (      -5.9316    120.5071     -0.3006 ) (       2.8764    120.7139     -0.2993 )
   10     1      30.3521    -28.8100     15.5576          39.1976    -28.9233     15.4893
          2     -16.1714     35.4385    -66.1864         -16.1573     44.1580    -66.1752
          3      14.6677    -60.0476    -61.4662          14.5964    -59.9869    -52.6072
          (       1.4415    173.5509     -0.2544 ) (      10.2495    173.4428     -0.2545 )
   11     1      39.0472     21.6131    -25.3660          47.8928     21.4998    -25.4343
          2      23.2353    -40.0429     61.4964          23.2494    -31.3235     61.5077
          3      -6.8519     49.6553      1.9003          -6.9233     49.7160     10.7593
          (       0.3015    129.8908     -0.9234 ) (       9.1095    130.0139     -0.9230 )
   12     1     -10.5994     56.0960     32.8487          -1.7539     55.9828     32.7804
          2      68.1661     -6.6645     -2.3978          68.1802      2.0550     -2.3866
          3      47.0335      4.4719     -3.2302          46.9621      4.5326      5.6288
          (      -6.8313    147.8944     -0.0335 ) (       1.9766    147.7379     -0.0331 )
   13     1     -67.8328     46.2470     25.0384         -58.9873     46.1337     24.9701
          2      56.4814     63.0106      5.2986          56.4955     71.7301      5.3099
          3      20.2556     19.3232     23.8840          20.1843     19.3839     32.7429
          (       6.3539    175.0307     -0.2458 ) (      15.1619    174.8656     -0.2462 )
   14     1      14.2555     -1.8819     54.9361          23.1011     -1.9952     54.8678
          2       1.2935    -30.1020    -53.7281           1.3076    -21.3825    -53.7168
          3      42.1954    -47.3586      1.1007          42.1240    -47.2979      9.9596
          (      -4.9153    147.3817      0.0336 ) (       3.8927    147.2837      0.0345 )
   15     1       0.3105    -21.6410     -1.1118           9.1560    -21.7543     -1.1800
          2      -6.7487    -75.0661     45.2862          -6.7346    -66.3466     45.2974
          3      -6.5126     41.4226     10.0342          -6.5840     41.4833     18.8932
          (     -21.5738    125.6660     -0.4911 ) (     -12.7658    125.8623     -0.4902 )
   16     1      30.9543    -13.0623     19.1736          39.7998    -13.1755     19.1053
          2     -21.7068     -6.9209    -71.8943         -21.6928      1.7985    -71.8830
          3      13.2732    -57.7986    -17.1752          13.2018    -57.7379     -8.3162
          (       2.2861    145.2837     -0.2784 ) (      11.0941    145.2193     -0.2789 )
   17     1      23.9162      9.6664    -27.5305          32.7617      9.5532    -27.5988
          2       8.9404    -70.4381     16.6756           8.9545    -61.7186     16.6868
          3     -14.4180      9.8785     28.3295         -14.4894      9.9392     37.1885
          (      -6.0641    121.0484     -0.3533 ) (       2.7439    121.2509     -0.3519 )
   18     1     -30.9435     71.7501     12.6057         -22.0980     71.6369     12.5374
          2      68.0141     35.3926     23.0930          68.0282     44.1120     23.1042
          3      23.7552     13.3011      3.6840          23.6838     13.3618     12.5430
          (       2.7110    162.6956      0.1137 ) (      11.5190    162.5483      0.1133 )
   19     1      -9.4457     54.6569     32.3228          -0.6002     54.5436     32.2545
          2      67.0933    -11.2090     -6.1414          67.1074     -2.4895     -6.1302
          3      46.9045     -0.7040     -0.7510          46.8331     -0.6433      8.1080
          (      -7.1353    145.4307     -0.1317 ) (       1.6727    145.2794     -0.1314 )
   20     1      30.0504    -28.2969     12.5865          38.8959    -28.4102     12.5182
          2     -13.9827     39.1451    -61.4265         -13.9686     47.8646    -61.4153
          3      11.5750    -55.9312    -66.4155          11.5037    -55.8705    -57.5566
          (       0.9266    170.2413     -0.2966 ) (       9.7346    170.1313     -0.2967 )
   21     1       0.2043    -42.5594     13.2863           9.0498    -42.6727     13.2181
          2     -63.3652    -79.9732      2.1010         -63.3511    -71.2537      2.1122
          3       1.0263      0.9641     14.1170           0.9549      1.0248     22.9760
          (     -21.8839    135.2771     -0.7522 ) (     -13.0760    135.3789     -0.7539 )
   22     1      47.8754    -10.3044     23.0302          56.7209    -10.4176     22.9620
          2     -21.0408      6.1715    -78.7180         -21.0267     14.8910    -78.7067
          3      15.4514    -61.9003    -14.1337          15.3800    -61.8397     -5.2748
          (      13.3044    158.9347     -0.3402 ) (      22.1124    158.8617     -0.3404 )
   23     1      -1.0755    -19.7484     -5.0765           7.7700    -19.8617     -5.1448
          2      -4.1111    -74.2343     46.0400          -4.0970    -65.5148     46.0512
          3      -9.4708     42.1617     10.6302          -9.5422     42.2224     19.4891
          (     -21.5599    126.9443     -0.4108 ) (     -12.7519    127.1436     -0.4099 )
   24     1     -52.8810     33.9702     21.6594         -44.0355     33.8569     21.5911
          2      57.6788     32.9198      1.1756          57.6929     41.6393      1.1869
          3      19.7835     -1.7692     44.2147          19.7122     -1.7085     53.0737
          (       8.0845    134.1926     -0.7512 ) (      16.8925    134.0609     -0.7514 )
   25     1     248.2280    -14.5678    -55.0395         257.0735    -14.6810    -55.1078
          2     -16.2611    212.6030     10.8888         -16.2470    221.3225     10.9000
          3     -54.3387     13.6365    261.5980         -54.4101     13.6972    270.4570
          (     240.8097    115.0259      0.8039 ) (     249.6177    115.1963      0.8050 )
   26     1     224.6604     -5.8741    -46.0585         233.5059     -5.9873    -46.1267
          2      -5.4306    219.5403      0.8409          -5.4166    228.2598      0.8521
          3     -46.8798     -0.6397    239.8833         -46.9512     -0.5790    248.7423
          (     228.0280     94.9283      0.2592 ) (     236.8360     95.0794      0.2617 )
   27     1     227.6938     -5.2133    -47.9977         236.5393     -5.3265    -48.0660
          2      -4.6302    217.7073      0.9312          -4.6161    226.4268      0.9424
          3     -49.6958     -1.5975    238.9699         -49.7671     -1.5368    247.8288
          (     228.1237     98.9311      0.3066 ) (     236.9316     99.0804      0.3088 )
   28     1     246.8184    -14.0596    -54.9931         255.6640    -14.1729    -55.0613
          2     -15.8287    211.9450     10.7231         -15.8146    220.6645     10.7343
          3     -54.1364     13.2316    264.7335         -54.2078     13.2922    273.5925
          (     241.1657    115.4088      0.8137 ) (     249.9736    115.5823      0.8147 )
   29     1    1203.6542    -12.4896    -10.7956        1212.4997    -12.6029    -10.8639
          2     -13.2672   1207.3361      3.6802         -13.2532   1216.0556      3.6915
          3      -8.0752      1.8189   1169.9121          -8.1466      1.8796   1178.7710
          (    1193.6341     52.4549      0.0042 ) (    1202.4421     52.4835      0.0076 )
   30     1    1198.6792      1.7289      2.6095        1207.5247      1.6157      2.5413
          2       4.8812   1197.2656     -4.7292           4.8952   1205.9851     -4.7180
          3       2.6402     -4.2891   1182.0479           2.5689     -4.2284   1190.9069
          (    1192.6642     21.2192     -0.5318 ) (    1201.4722     21.0693     -0.5320 )
   31     1    1191.3599     -1.8188     -4.4174        1200.2054     -1.9320     -4.4857
          2      -4.2327   1206.3116      5.0576          -4.2186   1215.0311      5.0689
          3      -1.5544     -0.0744   1213.0190          -1.6258     -0.0137   1221.8780
          (    1203.5635     23.9780     -0.2697 ) (    1212.3715     24.0587     -0.2579 )
   32     1    1182.5400      1.8562      1.5905        1191.3855      1.7430      1.5222
          2       6.0087   1180.5571     -7.9166           6.0228   1189.2766     -7.9053
          3       4.3238     -8.8645   1175.7106           4.2524     -8.8038   1184.5695
          (    1179.6025     19.5176     -0.6076 ) (    1188.4105     19.3634     -0.6107 )
   33     1    1138.2258    -10.8634    -12.1173        1147.0713    -10.9766    -12.1855
          2     -13.0427   1168.3028      6.3541         -13.0286   1177.0223      6.3654
          3     -11.3544      3.8300   1142.2958         -11.4257      3.8907   1151.1548
          (    1149.6082     47.5627      0.1960 ) (    1158.4161     47.5995      0.1941 )
   34     1    1180.2292      4.5065     -1.1652        1189.0747      4.3933     -1.2335
          2       9.3470   1179.8488     -6.6538           9.3611   1188.5683     -6.6425
          3      -0.4074      2.1671   1195.8992          -0.4788      2.2277   1204.7582
          (    1185.3257     23.3664     -0.1496 ) (    1194.1337     23.3868     -0.1397 )
   35     1    1204.5302      8.8439     -2.1477        1213.3757      8.7306     -2.2159
          2       2.9838   1194.8389     -3.2754           2.9978   1203.5584     -3.2641
          3      -7.1687     -7.7228   1181.1302          -7.2401     -7.6621   1189.9891
          (    1193.4998     29.9739      0.0848 ) (    1202.3078     29.9272      0.0886 )
   36     1    1202.0903      1.3674      0.1000        1210.9358      1.2542      0.0318
          2       5.1535   1197.4647     -5.1052           5.1676   1206.1842     -5.0939
          3       0.7169     -5.1366   1183.3004           0.6456     -5.0759   1192.1594
          (    1194.2852     22.4487     -0.4048 ) (    1203.0932     22.3506     -0.4011 )
   37     1    1180.0113      4.5870     -2.3985        1188.8568      4.4738     -2.4668
          2       9.4892   1179.5384     -6.5815           9.5032   1188.2579     -6.5703
          3      -1.3529      1.9202   1196.9186          -1.4243      1.9809   1205.7776
          (    1185.4895     25.0046     -0.0624 ) (    1194.2974     25.0342     -0.0532 )
   38     1    1189.8560     -5.6911     -5.3310        1198.7015     -5.8044     -5.3993
          2      -7.3409   1206.4872      7.8943          -7.3268   1215.2067      7.9055
          3      -1.5194      3.0262   1210.3243          -1.5908      3.0869   1219.1832
          (    1202.2225     28.3955     -0.1096 ) (    1211.0305     28.4797     -0.1027 )
   39     1    1180.4453      1.7605      3.5945        1189.2908      1.6473      3.5262
          2       5.5583   1177.9118     -7.5403           5.5724   1186.6313     -7.5291
          3       6.5230     -8.0289   1178.1124           6.4516     -7.9682   1186.9714
          (    1178.8232     18.7955     -0.6708 ) (    1187.6312     18.6641     -0.6684 )
   40     1    1139.6524    -13.3215    -12.2072        1148.4979    -13.4348    -12.2755
          2     -14.4924   1169.3171      3.4470         -14.4783   1178.0366      3.4583
          3     -11.3299      0.5003   1145.5611         -11.4013      0.5610   1154.4200
          (    1151.5102     48.2266      0.0677 ) (    1160.3182     48.2645      0.0654 )
   41     1    1105.5500     -4.1274     -9.6429        1114.3955     -4.2407     -9.7111
          2       3.6374   1106.8172     15.5602           3.6515   1115.5367     15.5715
          3      -9.4435      5.5395   1113.5197          -9.5149      5.6002   1122.3787
          (    1108.6290     29.3359      0.2800 ) (    1117.4370     29.4812      0.2857 )
   42     1    1117.8475      0.9100     -2.0198        1126.6930      0.7968     -2.0880
          2     -14.5491   1109.4275      2.8463         -14.5350   1118.1469      2.8576
          3      -3.3981     10.3876   1107.3810          -3.4695     10.4483   1116.2400
          (    1111.5520     22.4289      0.2508 ) (    1120.3600     22.5735      0.2552 )
   43     1     404.4725     -0.1303    -63.6060         413.3180     -0.2435    -63.6743
          2     -29.2877    365.7529     40.8227         -29.2736    374.4724     40.8339
          3     -32.9895     33.1514    351.1822         -33.0608     33.2121    360.0412
          (     373.8025    135.9317      0.1912 ) (     382.6105    136.0845      0.1930 )
   44     1     402.9744    -37.4463     -2.1712         411.8199    -37.5596     -2.2394
          2     -29.7304    389.5985      9.5113         -29.7163    398.3180      9.5226
          3       8.4681    -15.2910    368.7483           8.3967    -15.2303    377.6072
          (     387.1071     68.7975      0.8130 ) (     395.9151     68.9103      0.8089 )
   45     1     354.3700    -35.3589     -7.2402         363.2155    -35.4722     -7.3085
          2     -49.3217    365.9520     42.8458         -49.3076    374.6715     42.8570
          3     -24.6831      4.0536    410.9998         -24.7545      4.1143    419.8588
          (     377.1073    118.1662     -0.0373 ) (     385.9153    118.3366     -0.0362 )
   46     1     333.2889     17.8360     34.3563         342.1345     17.7228     34.2881
          2      11.9010    445.2920      0.6514          11.9151    454.0115      0.6627
          3      27.5829     18.8498    351.6308          27.5115     18.9105    360.4898
          (     376.7372    139.4239      0.1228 ) (     385.5452    139.2192      0.1235 )
   47     1     409.2556     -0.1052    -63.5794         418.1011     -0.2185    -63.6477
          2     -27.5613    367.6810     43.1297         -27.5473    376.4005     43.1409
          3     -35.7497     35.3007    356.8351         -35.8211     35.3614    365.6940
          (     377.9239    140.0952      0.1830 ) (     386.7319    140.2520      0.1847 )
   48     1     329.4008     18.0600     33.7351         338.2463     17.9468     33.6668
          2      10.2596    440.6149      4.0338          10.2737    449.3344      4.0451
          3      26.6087     24.1665    347.0619          26.5374     24.2272    355.9209
          (     372.3592    139.0812      0.1687 ) (     381.1672    138.8824      0.1695 )
   49     1     345.5424    -33.4952     -6.4802         354.3879    -33.6084     -6.5485
          2     -46.6968    371.0827     37.0503         -46.6827    379.8022     37.0615
          3     -26.2570      0.9483    396.1147         -26.3284      1.0090    404.9736
          (     370.9133    107.1835     -0.0641 ) (     379.7212    107.3346     -0.0628 )
   50     1     403.8026    -36.6876      0.3028         412.6481    -36.8009      0.2345
          2     -25.2925    397.7132      2.7800         -25.2784    406.4327      2.7912
          3       9.4009    -20.5808    369.7565           9.3295    -20.5202    378.6155
          (     390.4241     67.7387      0.8015 ) (     399.2321     67.7645      0.8007 )
   51     1    8329.5277     83.2200    -86.6028        8338.3732     83.1067    -86.6711
          2      49.2023   8635.7922   -149.7327          49.2164   8644.5117   -149.7215
          3    -104.6023   -199.6988   8394.6769        -104.6736   -199.6382   8403.5359
          (    8453.3323    501.7989      0.5829 ) (    8462.1403    501.7476      0.5822 )
   52     1    8308.9226     86.4607    -86.1731        8317.7681     86.3474    -86.2413
          2      41.8381   8629.4721   -137.0414          41.8522   8638.1916   -137.0302
          3     -93.6120   -185.7117   8409.3635         -93.6833   -185.6510   8418.2224
          (    8449.2527    484.5677      0.5727 ) (    8458.0607    484.5137      0.5721 )
```

The susceptibility's mean is -459.6. For a cell of 882.0 Å³ that is -0.865×10⁻⁶ by volume, so the sample's own field adds −(8π/3) × (-0.865) = 7.25 ppm. Atom 1's tensor without that term has the diagonal -30.31, 36.39, 1.64, whose mean is 2.57. With the term, and averaged over like atoms, O1 has 9.82 ppm. Like atoms differ by at most 0.00 ppm before they are averaged.

| Site | σ₁₁ | σ₂₂ | σ₃₃ | Isotropic |
| --- | --- | --- | --- | --- |
| O1 | -68.0 | 1.7 | 95.8 | 9.8 |
| O2 | -70.9 | 23.2 | 75.0 | 9.1 |
| O3 | -77.7 | 48.1 | 52.9 | 7.8 |
| O4 | -72.7 | 0.8 | 76.2 | 1.4 |
| O5 | -98.3 | 18.7 | 36.7 | -14.3 |
| O6 | -82.0 | 27.4 | 91.9 | 12.4 |
| O7 | -68.5 | 49.1 | 68.3 | 16.3 |
| O8 | -67.0 | 37.8 | 91.4 | 20.8 |
| O9 | -65.1 | 13.5 | 55.6 | 1.3 |
| O10 | -85.4 | 23.5 | 88.0 | 8.7 |
| O11 | -77.4 | 47.5 | 52.6 | 7.6 |
| O12 | -74.5 | 2.1 | 73.6 | 0.4 |
| O13 | -81.1 | 28.0 | 93.9 | 13.6 |
| O14 | -70.6 | 0.8 | 76.9 | 2.3 |
| O15 | -87.5 | 6.3 | 38.2 | -14.3 |
| O16 | -69.9 | 23.1 | 75.4 | 9.5 |
| O17 | -66.6 | 15.5 | 54.6 | 1.2 |
| O18 | -68.4 | 3.9 | 94.4 | 10.0 |
| O19 | -75.9 | 6.6 | 69.7 | 0.1 |
| O20 | -85.4 | 25.1 | 84.8 | 8.2 |
| O21 | -99.3 | 19.3 | 36.0 | -14.6 |
| O22 | -68.0 | 38.7 | 91.0 | 20.6 |
| O23 | -86.5 | 3.1 | 40.5 | -14.3 |
| O24 | -68.6 | 49.0 | 65.6 | 15.3 |
| F1 | 206.0 | 217.1 | 321.0 | 248.1 |
| F2 | 192.0 | 226.9 | 286.9 | 235.3 |
| F3 | 191.0 | 225.1 | 290.0 | 235.4 |
| F4 | 206.4 | 217.0 | 321.8 | 248.4 |
| K1 | 1174.8 | 1200.9 | 1227.0 | 1200.9 |
| K2 | 1187.5 | 1203.6 | 1208.7 | 1199.9 |
| K3 | 1197.8 | 1212.9 | 1221.7 | 1210.8 |
| K4 | 1175.0 | 1190.9 | 1194.7 | 1186.9 |
| K5 | 1134.7 | 1153.8 | 1182.0 | 1156.9 |
| K6 | 1180.2 | 1193.8 | 1203.8 | 1192.6 |
| K7 | 1186.2 | 1199.8 | 1216.3 | 1200.7 |
| K8 | 1188.8 | 1204.5 | 1211.3 | 1201.5 |
| K9 | 1179.8 | 1193.3 | 1205.1 | 1192.7 |
| K10 | 1194.8 | 1210.5 | 1223.1 | 1209.5 |
| K11 | 1174.5 | 1190.4 | 1193.4 | 1186.1 |
| K12 | 1135.3 | 1157.8 | 1183.2 | 1158.8 |
| Ca1 | 1102.6 | 1113.2 | 1131.9 | 1115.9 |
| Ca2 | 1108.6 | 1117.0 | 1130.9 | 1118.8 |
| Se1 | 317.5 | 372.4 | 453.3 | 381.1 |
| Se2 | 369.3 | 375.8 | 438.0 | 394.4 |
| Se3 | 324.6 | 385.8 | 442.6 | 384.4 |
| Se4 | 317.2 | 378.4 | 456.4 | 384.0 |
| Se5 | 319.4 | 376.6 | 459.5 | 385.2 |
| Se6 | 314.0 | 371.9 | 452.9 | 379.6 |
| Se7 | 323.5 | 380.5 | 430.5 | 378.2 |
| Se8 | 372.9 | 379.7 | 440.5 | 397.7 |
| Pb1 | 8258.5 | 8363.0 | 8760.2 | 8460.6 |
| Pb2 | 8260.6 | 8363.9 | 8745.0 | 8456.5 |

The coarser mesh makes the crystal repeat after at least 14.7 Å, with 4 k-points. On it r²SCAN-L's least direct gap is 4.34 eV. VASP's susceptibility, in 10⁻⁶ cm³ per mole of cells, and its tensors, in ppm, are:

```
Approximate magnetic susceptibility, vGv (10^-6 cm^3/mole)
     1       -462.568727         -4.581063         -0.514374
     2         -3.888969       -454.677863          3.621696
     3         -0.033455          3.583816       -461.458994

CSA tensor (J. Mason, Solid State Nucl. Magn. Reson. 2, 285 (1993))
  for chemical shielding  (including the isotropic core contribution)
  BDIR labels direction of applied magnetic field (i.e. B0)
  For BDIR==1, B0 along x-axis, etc.
  Induced field listed along cartesian directions for each BDIR
 ------------------------------------------------------------------------------------------
                 EXCLUDING G=0 CONTRIBUTION              INCLUDING G=0 CONTRIBUTION
 ------------------------------------------------------------------------------------------
  ion  BDIR            X           Y           Z                X           Y           Z
          (   iso_shield        span        skew ) (   iso_shield        span        skew )
 ------------------------------------------------------------------------------------------
    1     1     -30.4823     73.1003     13.8187         -21.6512     72.9838     13.7513
          2      70.1549     36.0671     24.7240          70.1559     44.8826     24.7121
          3      26.2338     13.6866      1.5084          26.1556     13.7318     10.3264
          (       2.3644    166.7791      0.1531 ) (      11.1859    166.6460      0.1533 )
    2     1      28.9190    -12.7606     19.8533          37.7500    -12.8770     19.7859
          2     -21.2555     -4.1435    -72.3592         -21.2544      4.6720    -72.3712
          3      15.9904    -57.3704    -20.7587          15.9122    -57.3252    -11.9408
          (       1.3389    146.2179     -0.2513 ) (      10.1604    146.1842     -0.2514 )
    3     1      39.8687     20.3813    -22.4917          48.6998     20.2649    -22.5592
          2      23.7909    -44.0568     60.3406          23.7920    -35.2413     60.3287
          3      -3.9479     49.4572      5.2596          -4.0261     49.5024     14.0776
          (       0.3572    130.2291     -0.9274 ) (       9.1787    130.2179     -0.9284 )
    4     1      13.1851      2.3012     56.3019          22.0162      2.1847     56.2344
          2       3.0597    -35.0829    -52.2029           3.0607    -26.2674    -52.2148
          3      43.8341    -46.0194      2.0068          43.7559    -45.9742     10.8248
          (      -6.6303    149.1789      0.0196 ) (       2.1912    149.0591      0.0201 )
    5     1       4.0030    -37.2150     18.0406          12.8340    -37.3314     17.9732
          2     -68.8387    -52.6217     14.6532         -68.8377    -43.8062     14.6412
          3       3.1116      8.8766     16.6551           3.0334      8.9218     25.4731
          (     -10.6545    123.0735     -0.7100 ) (      -1.8330    123.1488     -0.7099 )
    6     1     -72.1316     44.1690     23.2842         -63.3006     44.0526     23.2168
          2      52.3244     62.8965      4.4937          52.3255     71.7120      4.4818
          3      18.5573     19.1950     22.7626          18.4791     19.2402     31.5806
          (       4.5092    173.6218     -0.2659 ) (      13.3307    173.5190     -0.2657 )
    7     1     -50.8601     35.0464     23.3688         -42.0290     34.9299     23.3014
          2      59.6333     31.3150      1.0128          59.6344     40.1306      1.0009
          3      21.3045     -1.1157     43.8888          21.2263     -1.0705     52.7068
          (       8.1146    135.5783     -0.7194 ) (      16.9361    135.4481     -0.7197 )
    8     1      46.6445    -12.3564     18.4761          55.4755    -12.4728     18.4087
          2     -26.6462      4.2475    -79.2877         -26.6452     13.0630    -79.2997
          3      11.4468    -62.3669    -10.8622          11.3686    -62.3217     -2.0442
          (      13.3433    158.5724     -0.3263 ) (      22.1648    158.5469     -0.3265 )
    9     1      22.0973      7.3802    -26.0620          30.9284      7.2638    -26.1294
          2       4.6678    -67.6432     14.3392           4.6689    -58.8277     14.3272
          3     -18.1879     10.8540     30.5621         -18.2661     10.8992     39.3800
          (      -4.9946    119.2645     -0.2756 ) (       3.8269    119.3435     -0.2735 )
   10     1      30.9726    -27.9223     15.9711          39.8036    -28.0387     15.9037
          2     -17.0860     43.0064    -67.9008         -17.0850     51.8219    -67.9128
          3      14.4033    -53.4716    -62.9658          14.3251    -53.4264    -54.1478
          (       3.6710    174.8185     -0.2395 ) (      12.4926    174.8076     -0.2392 )
   11     1      38.3922     22.1577    -25.2383          47.2233     22.0413    -25.3057
          2      25.3109    -40.0003     60.5639          25.3120    -31.1848     60.5520
          3      -7.1842     50.0235      2.0277          -7.2624     50.0687     10.8457
          (       0.1399    129.9411     -0.9240 ) (       8.9614    129.9598     -0.9242 )
   12     1     -11.8640     55.8271     32.4020          -3.0330     55.7106     32.3345
          2      70.2954     -6.2829     -0.0951          70.2965      2.5326     -0.1071
          3      49.1235      7.6548     -2.7993          49.0453      7.7000      6.0186
          (      -6.9821    150.6446      0.0059 ) (       1.8394    150.4700      0.0063 )
   13     1     -68.3410     46.9257     24.9800         -59.5099     46.8093     24.9126
          2      56.3914     61.5119      5.1161          56.3925     70.3274      5.1042
          3      20.4644     19.4207     23.8820          20.3862     19.4659     32.7000
          (       5.6843    174.7400     -0.2552 ) (      14.5058    174.6308     -0.2550 )
   14     1      14.1464     -0.9990     54.6902          22.9774     -1.1154     54.6227
          2       1.2382    -32.6746    -53.0640           1.2393    -23.8591    -53.0760
          3      42.9399    -46.3574      0.8049          42.8618    -46.3122      9.6228
          (      -5.9078    147.4227      0.0376 ) (       2.9137    147.3073      0.0381 )
   15     1      -0.5101    -21.5133      0.3426           8.3209    -21.6297      0.2752
          2       0.1167    -80.8870     43.3651           0.1178    -72.0715     43.3532
          3      -8.5804     42.1601     10.2786          -8.6585     42.2053     19.0965
          (     -23.7062    127.7964     -0.5132 ) (     -14.8847    127.8704     -0.5121 )
   16     1      28.5980    -13.2240     18.3944          37.4291    -13.3404     18.3270
          2     -24.0930     -6.2560    -72.7204         -24.0919      2.5595    -72.7323
          3      13.7595    -57.3470    -17.7374          13.6814    -57.3018     -8.9194
          (       1.5349    145.7742     -0.2443 ) (      10.3564    145.7452     -0.2446 )
   17     1      23.5541      9.2768    -27.0271          32.3851      9.1604    -27.0945
          2       8.4796    -68.5910     14.9703           8.4806    -59.7755     14.9583
          3     -15.2690      9.8749     29.3073         -15.3472      9.9201     38.1252
          (      -5.2432    119.4591     -0.3316 ) (       3.5783    119.5352     -0.3294 )
   18     1     -31.3464     72.5762     12.3597         -22.5154     72.4598     12.2923
          2      70.0995     35.1550     24.9805          70.1006     43.9705     24.9686
          3      24.3099     12.9962      3.5423          24.2317     13.0414     12.3603
          (       2.4503    165.6652      0.1166 ) (      11.2718    165.5348      0.1167 )
   19     1     -10.5215     54.5015     32.0002          -1.6905     54.3851     31.9328
          2      69.8565    -11.7631     -2.8230          69.8576     -2.9475     -2.8349
          3      48.6912      2.8174     -0.2439          48.6130      2.8626      8.5741
          (      -7.5095    148.6342     -0.0771 ) (       1.3120    148.4595     -0.0769 )
   20     1      30.7438    -27.4544     13.1962          39.5748    -27.5708     13.1287
          2     -14.4833     45.4140    -63.2601         -14.4823     54.2296    -63.2720
          3      11.6068    -49.3825    -68.3400          11.5286    -49.3373    -59.5220
          (       2.6060    171.9326     -0.2879 ) (      11.4275    171.9269     -0.2875 )
   21     1       0.3934    -39.7840     14.2871           9.2244    -39.9004     14.2197
          2     -71.1814    -48.4274      6.4904         -71.1803    -39.6119      6.4784
          3      -0.1261      2.8588     18.9136          -0.2042      2.9040     27.7315
          (      -9.7068    122.4518     -0.6998 ) (      -0.8853    122.5317     -0.6998 )
   22     1      47.8477    -10.1803     22.8868          56.6787    -10.2968     22.8194
          2     -21.3959      5.6872    -79.5142         -21.3949     14.5027    -79.5262
          3      14.9141    -62.0309    -14.0568          14.8359    -61.9857     -5.2388
          (      13.1594    159.5449     -0.3443 ) (      21.9809    159.5100     -0.3444 )
   23     1      -1.9346    -19.3843     -3.3231           6.8964    -19.5007     -3.3906
          2       2.9569    -79.9448     44.1040           2.9580    -71.1293     44.0921
          3     -11.6608     42.8709     10.9188         -11.7389     42.9161     19.7368
          (     -23.6535    129.0506     -0.4403 ) (     -14.8320    129.1280     -0.4392 )
   24     1     -53.1449     33.5889     21.3604         -44.3139     33.4725     21.2930
          2      57.4073     31.1951      1.6417          57.4084     40.0106      1.6297
          3      19.5997     -2.1064     43.5399          19.5215     -2.0612     52.3579
          (       7.1967    133.0002     -0.7532 ) (      16.0182    132.8747     -0.7536 )
   25     1     248.1042    -14.6079    -55.1605         256.9353    -14.7243    -55.2280
          2     -16.3732    212.3844     11.0171         -16.3721    221.1999     11.0052
          3     -54.3114     13.9026    261.6534         -54.3896     13.9478    270.4714
          (     240.7140    115.1884      0.8081 ) (     249.5355    115.3602      0.8071 )
   26     1     223.9254     -5.9176    -46.1770         232.7565     -6.0340    -46.2445
          2      -5.4860    219.6326      1.9356          -5.4850    228.4481      1.9237
          3     -46.9023     -0.2054    242.1617         -46.9805     -0.1602    250.9797
          (     228.5733     95.5843      0.2765 ) (     237.3948     95.7380      0.2762 )
   27     1     227.0027     -5.2874    -48.1265         235.8337     -5.4038    -48.1939
          2      -4.7394    217.7852      2.0796          -4.7383    226.6007      2.0676
          3     -49.7322     -1.1931    241.4384         -49.8104     -1.1479    250.2564
          (     228.7421     99.4849      0.3252 ) (     237.5636     99.6385      0.3249 )
   28     1     246.6638    -14.1025    -55.1109         255.4949    -14.2189    -55.1784
          2     -15.9246    211.7415     10.8336         -15.9236    220.5570     10.8217
          3     -54.0911     13.5113    264.7508         -54.1693     13.5565    273.5688
          (     241.0521    115.5491      0.8172 ) (     249.8736    115.7199      0.8162 )
   29     1    1203.7339    -12.5324    -10.7177        1212.5650    -12.6489    -10.7852
          2     -13.3572   1207.3928      3.7640         -13.3561   1216.2084      3.7521
          3      -7.9756      1.6755   1170.0411          -8.0538      1.7207   1178.8591
          (    1193.7226     52.3932      0.0098 ) (    1202.5442     52.5091      0.0119 )
   30     1    1198.8569      1.8784      2.5113        1207.6879      1.7620      2.4439
          2       5.6560   1197.4831     -5.6623           5.6571   1206.2986     -5.6742
          3       2.6016     -4.5362   1182.4771           2.5234     -4.4910   1191.2951
          (    1192.9390     21.8920     -0.4871 ) (    1201.7605     21.8050     -0.4903 )
   31     1    1191.0356     -1.5332     -4.4488        1199.8666     -1.6496     -4.5162
          2      -4.0630   1206.1198      4.9512          -4.0620   1214.9353      4.9393
          3      -1.4802     -0.0891   1213.3712          -1.5584     -0.0439   1222.1892
          (    1203.5089     24.4237     -0.2550 ) (    1212.3304     24.4813     -0.2532 )
   32     1    1182.1698      1.8555      1.8345        1191.0009      1.7391      1.7670
          2       6.2337   1179.3980     -7.2703           6.2348   1188.2135     -7.2822
          3       4.6790     -8.6274   1175.2062           4.6008     -8.5822   1184.0242
          (    1178.9247     18.7720     -0.6989 ) (    1187.7462     18.6783     -0.6955 )
   33     1    1138.2767    -10.6504    -11.7936        1147.1077    -10.7668    -11.8610
          2     -13.1143   1168.4199      6.2831         -13.1133   1177.2354      6.2711
          3     -11.4442      3.7384   1142.4922         -11.5224      3.7836   1151.3102
          (    1149.7296     47.3549      0.1951 ) (    1158.5511     47.4865      0.1935 )
   34     1    1180.6875      4.1914     -0.6237        1189.5185      4.0750     -0.6912
          2       9.2017   1179.9214     -6.5580           9.2028   1188.7369     -6.5700
          3      -0.4768      2.1144   1195.9220          -0.5550      2.1596   1204.7400
          (    1185.5103     22.8571     -0.1454 ) (    1194.3318     22.7963     -0.1367 )
   35     1    1204.1926      8.9275     -1.8997        1213.0236      8.8110     -1.9671
          2       2.7525   1195.3742     -2.6919           2.7536   1204.1897     -2.7038
          3      -6.7332     -6.7361   1182.1863          -6.8114     -6.6909   1191.0043
          (    1193.9177     28.0563      0.1125 ) (    1202.7392     28.0552      0.1093 )
   36     1    1202.1981      1.4989      0.0326        1211.0291      1.3825     -0.0348
          2       5.8977   1197.6125     -5.9447           5.8988   1206.4280     -5.9566
          3       0.7117     -5.3299   1183.6489           0.6335     -5.2847   1192.4669
          (    1194.4865     23.0482     -0.3723 ) (    1203.3080     22.9941     -0.3749 )
   37     1    1180.5604      4.2264     -1.8910        1189.3914      4.1100     -1.9584
          2       9.2352   1180.0404     -6.6653           9.2362   1188.8559     -6.6772
          3      -1.3995      1.7266   1196.9869          -1.4777      1.7718   1205.8049
          (    1185.8625     24.2383     -0.0487 ) (    1194.6841     24.1866     -0.0398 )
   38     1    1189.5330     -5.3759     -5.3212        1198.3640     -5.4923     -5.3886
          2      -7.1494   1206.2464      7.7433          -7.1483   1215.0619      7.7314
          3      -1.5109      2.9709   1210.6161          -1.5891      3.0161   1219.4341
          (    1202.1318     28.4564     -0.1199 ) (    1210.9534     28.5454     -0.1172 )
   39     1    1180.0776      1.7542      3.8065        1188.9086      1.6378      3.7391
          2       5.8163   1176.5252     -6.8670           5.8174   1185.3408     -6.8790
          3       6.9192     -7.7868   1177.4554           6.8410     -7.7416   1186.2734
          (    1178.0194     18.5153     -0.7115 ) (    1186.8409     18.3912     -0.7094 )
   40     1    1139.7140    -13.0821    -11.9278        1148.5450    -13.1985    -11.9952
          2     -14.5155   1169.4642      3.3313         -14.5145   1178.2797      3.3193
          3     -11.4664      0.3920   1145.8558         -11.5446      0.4372   1154.6737
          (    1151.6780     48.0286      0.0603 ) (    1160.4995     48.1614      0.0589 )
   41     1    1106.0772     -4.2975     -9.6964        1114.9082     -4.4139     -9.7639
          2       3.3663   1107.0178     16.2154           3.3674   1115.8333     16.2034
          3      -9.3923      5.6709   1113.5458          -9.4705      5.7161   1122.3637
          (    1108.8802     29.7664      0.2874 ) (    1117.7018     29.8709      0.2917 )
   42     1    1117.6107      1.1642     -2.3146        1126.4417      1.0478     -2.3821
          2     -15.5506   1109.1591      3.9741         -15.5496   1117.9747      3.9621
          3      -4.4495     10.2113   1109.0561          -4.5276     10.2565   1117.8740
          (    1111.9420     23.1606      0.2793 ) (    1120.7635     23.2799      0.2881 )
   43     1     404.3216     -0.3166    -64.0465         413.1527     -0.4330    -64.1139
          2     -29.3323    365.0291     40.0858         -29.3312    373.8446     40.0738
          3     -33.1961     32.9518    350.7458         -33.2743     32.9970    359.5638
          (     373.3655    136.0161      0.2006 ) (     382.1870    136.1567      0.2018 )
   44     1     403.6662    -37.1582     -2.5054         412.4972    -37.2746     -2.5728
          2     -27.4785    388.3691     11.7646         -27.4775    397.1846     11.7527
          3       8.1191    -14.4340    367.9359           8.0409    -14.3888    376.7538
          (     386.6570     66.6664      0.8449 ) (     395.4786     66.7661      0.8439 )
   45     1     354.3894    -35.8864     -5.7015         363.2204    -36.0028     -5.7690
          2     -44.6451    362.6134     42.1487         -44.6440    371.4289     42.1368
          3     -20.6014      4.3024    408.7792         -20.6796      4.3476    417.5972
          (     375.2607    112.9450     -0.0621 ) (     384.0822    113.0724     -0.0613 )
   46     1     332.5574     17.5596     33.4400         341.3885     17.4432     33.3725
          2       9.8680    442.4543     -0.1260           9.8691    451.2698     -0.1379
          3      28.4737     19.5256    351.1592          28.3955     19.5708    359.9772
          (     375.3903    136.8699      0.1038 ) (     384.2118    136.7692      0.1052 )
   47     1     409.0464     -0.3860    -64.0405         417.8775     -0.5024    -64.1079
          2     -27.7286    366.8348     42.4045         -27.7275    375.6504     42.3925
          3     -35.9068     35.1230    356.3500         -35.9850     35.1682    365.1680
          (     377.4104    140.1934      0.1948 ) (     386.2319    140.3323      0.1960 )
   48     1     328.7848     17.8500     32.9415         337.6158     17.7336     32.8740
          2       8.5345    437.9551      3.1011           8.5355    446.7707      3.0892
          3      27.3646     24.6766    346.6171          27.2864     24.7218    355.4351
          (     371.1190    136.6816      0.1510 ) (     379.9405    136.5832      0.1523 )
   49     1     345.5500    -34.1076     -4.8791         354.3810    -34.2241     -4.9465
          2     -42.7355    367.7712     36.4420         -42.7345    376.5867     36.4300
          3     -22.1021      1.1087    394.1983         -22.1802      1.1539    403.0163
          (     369.1732    101.9139     -0.0915 ) (     377.9947    102.0488     -0.0905 )
   50     1     404.6656    -36.2925      0.1448         413.4966    -36.4089      0.0774
          2     -22.6660    396.7494      5.5507         -22.6649    405.5649      5.5388
          3       8.9389    -19.8132    368.7922           8.8607    -19.7680    377.6101
          (     390.0690     65.0052      0.8243 ) (     398.8906     65.0784      0.8239 )
   51     1    8335.6485     85.5699    -86.5743        8344.4795     85.4534    -86.6417
          2      49.8182   8632.5084   -156.0954          49.8193   8641.3239   -156.1074
          3    -106.2091   -188.1832   8397.5981        -106.2873   -188.1380   8406.4160
          (    8455.2516    494.6728      0.5798 ) (    8464.0731    494.7265      0.5791 )
   52     1    8315.7899     89.0805    -85.9353        8324.6210     88.9641    -86.0028
          2      41.4609   8623.6346   -142.5761          41.4620   8632.4501   -142.5881
          3     -95.1966   -172.1646   8411.6106         -95.2748   -172.1194   8420.4286
          (    8450.3451    473.3921      0.5678 ) (    8459.1666    473.4393      0.5671 )
```

The susceptibility's mean is -459.6. For a cell of 882.0 Å³ that is -0.865×10⁻⁶ by volume, so the sample's own field adds −(8π/3) × (-0.865) = 7.25 ppm. Atom 1's tensor without that term has the diagonal -30.48, 36.07, 1.51, whose mean is 2.36. With the term, and averaged over like atoms, O1 has 9.61 ppm. Like atoms differ by at most 0.00 ppm before they are averaged.

| Site | σ₁₁ | σ₂₂ | σ₃₃ | Isotropic |
| --- | --- | --- | --- | --- |
| O1 | -69.6 | 1.2 | 97.3 | 9.6 |
| O2 | -70.7 | 20.9 | 75.6 | 8.6 |
| O3 | -77.7 | 47.8 | 52.7 | 7.6 |
| O4 | -73.6 | -0.3 | 75.7 | 0.6 |
| O5 | -79.5 | 25.7 | 43.5 | -3.4 |
| O6 | -82.8 | 27.2 | 90.8 | 11.8 |
| O7 | -68.7 | 47.9 | 66.9 | 15.4 |
| O8 | -67.4 | 37.9 | 91.2 | 20.6 |
| O9 | -62.9 | 13.3 | 56.4 | 2.3 |
| O10 | -83.5 | 25.0 | 91.3 | 10.9 |
| O11 | -77.6 | 47.4 | 52.4 | 7.4 |
| O12 | -75.0 | 0.0 | 75.8 | 0.3 |
| O13 | -81.9 | 27.8 | 92.8 | 12.9 |
| O14 | -71.5 | -0.4 | 76.0 | 1.3 |
| O15 | -91.3 | 5.5 | 36.5 | -16.5 |
| O16 | -70.1 | 20.7 | 75.7 | 8.8 |
| O17 | -64.4 | 15.3 | 55.2 | 2.0 |
| O18 | -70.0 | 3.3 | 95.7 | 9.7 |
| O19 | -76.6 | 3.6 | 72.2 | -0.3 |
| O20 | -84.4 | 26.4 | 87.5 | 9.9 |
| O21 | -77.9 | 26.1 | 44.5 | -2.5 |
| O22 | -68.6 | 38.8 | 91.0 | 20.4 |
| O23 | -90.4 | 2.6 | 38.6 | -16.4 |
| O24 | -68.8 | 47.9 | 64.2 | 14.4 |
| F1 | 205.9 | 216.9 | 321.1 | 248.0 |
| F2 | 192.5 | 226.9 | 288.0 | 235.8 |
| F3 | 191.7 | 225.1 | 291.1 | 236.0 |
| F4 | 206.3 | 216.8 | 321.8 | 248.3 |
| K1 | 1174.9 | 1200.9 | 1227.2 | 1201.0 |
| K2 | 1187.4 | 1203.7 | 1209.4 | 1200.2 |
| K3 | 1197.6 | 1212.8 | 1221.9 | 1210.8 |
| K4 | 1174.5 | 1190.6 | 1193.4 | 1186.2 |
| K5 | 1134.9 | 1154.0 | 1182.1 | 1157.0 |
| K6 | 1180.7 | 1193.9 | 1203.7 | 1192.8 |
| K7 | 1187.7 | 1200.0 | 1215.8 | 1201.2 |
| K8 | 1188.8 | 1204.5 | 1211.9 | 1201.7 |
| K9 | 1180.7 | 1193.5 | 1205.1 | 1193.1 |
| K10 | 1194.7 | 1210.5 | 1223.0 | 1209.4 |
| K11 | 1173.7 | 1189.7 | 1192.4 | 1185.3 |
| K12 | 1135.4 | 1158.0 | 1183.3 | 1158.9 |
| Ca1 | 1102.7 | 1113.3 | 1132.4 | 1116.1 |
| Ca2 | 1108.7 | 1117.1 | 1131.8 | 1119.2 |
| Se1 | 317.2 | 371.5 | 453.1 | 380.6 |
| Se2 | 370.0 | 375.1 | 436.6 | 393.9 |
| Se3 | 324.9 | 384.9 | 437.7 | 382.5 |
| Se4 | 316.6 | 377.9 | 453.4 | 382.6 |
| Se5 | 319.1 | 375.6 | 459.3 | 384.7 |
| Se6 | 313.5 | 371.5 | 450.1 | 378.4 |
| Se7 | 324.0 | 379.5 | 425.7 | 376.4 |
| Se8 | 373.7 | 379.5 | 438.7 | 397.3 |
| Pb1 | 8263.0 | 8366.8 | 8757.7 | 8462.5 |
| Pb2 | 8265.7 | 8367.9 | 8739.1 | 8457.6 |

| Site | Atoms | Isotropic shielding (ppm) | Span (ppm) | Skew |
| --- | --- | --- | --- | --- |
| O1 | 1 | 9.8 ± 0.2 | 163.8 ± 3.1 | +0.15 |
| O2 | 1 | 9.1 ± 0.5 | 145.9 ± 0.4 | -0.29 |
| O3 | 1 | 7.8 ± 0.2 | 130.6 ± 0.3 | -0.93 |
| O4 | 1 | 1.4 ± 0.8 | 148.9 ± 0.4 | +0.01 |
| O5 | 1 | -14.3 ± 10.9 | 135.0 ± 12.0 | -0.73 |
| O6 | 1 | 12.4 ± 0.7 | 174.0 ± 0.4 | -0.26 |
| O7 | 1 | 16.3 ± 0.9 | 136.8 ± 1.2 | -0.72 |
| O8 | 1 | 20.8 ± 0.2 | 158.4 ± 0.3 | -0.32 |
| O9 | 1 | 1.3 ± 0.9 | 120.7 ± 1.3 | -0.30 |
| O10 | 1 | 8.7 ± 2.2 | 173.5 ± 1.3 | -0.26 |
| O11 | 1 | 7.6 ± 0.2 | 130.0 ± <0.1 | -0.92 |
| O12 | 1 | 0.4 ± 0.2 | 148.0 ± 2.7 | -0.03 |
| O13 | 1 | 13.6 ± 0.7 | 175.0 ± 0.3 | -0.25 |
| O14 | 1 | 2.3 ± 1.0 | 147.5 ± <0.1 | +0.03 |
| O15 | 1 | -14.3 ± 2.1 | 125.7 ± 2.1 | -0.49 |
| O16 | 1 | 9.5 ± 0.8 | 145.3 ± 0.5 | -0.28 |
| O17 | 1 | 1.2 ± 0.8 | 121.3 ± 1.7 | -0.35 |
| O18 | 1 | 10.0 ± 0.3 | 162.7 ± 3.0 | +0.11 |
| O19 | 1 | 0.1 ± 0.4 | 145.6 ± 3.2 | -0.13 |
| O20 | 1 | 8.2 ± 1.7 | 170.1 ± 1.8 | -0.30 |
| O21 | 1 | -14.6 ± 12.2 | 135.3 ± 12.9 | -0.75 |
| O22 | 1 | 20.6 ± 0.1 | 159.0 ± 0.6 | -0.34 |
| O23 | 1 | -14.3 ± 2.1 | 127.0 ± 2.0 | -0.41 |
| O24 | 1 | 15.3 ± 0.9 | 134.2 ± 1.2 | -0.75 |
| F1 | 1 | 248.1 ± 0.1 | 115.0 ± 0.2 | +0.81 |
| F2 | 1 | 235.3 ± 0.5 | 94.9 ± 0.7 | +0.26 |
| F3 | 1 | 235.4 ± 0.6 | 98.9 ± 0.6 | +0.31 |
| F4 | 1 | 248.4 ± 0.1 | 115.4 ± 0.1 | +0.82 |
| K1 | 1 | 1200.9 ± 0.1 | 52.2 ± <0.1 | +0.00 |
| K2 | 1 | 1199.9 ± 0.3 | 21.2 ± 0.7 | -0.52 |
| K3 | 1 | 1210.8 ± 0.1 | 23.9 ± 0.4 | -0.26 |
| K4 | 1 | 1186.9 ± 0.7 | 19.6 ± 0.7 | -0.61 |
| K5 | 1 | 1156.9 ± 0.1 | 47.3 ± 0.1 | +0.19 |
| K6 | 1 | 1192.6 ± 0.2 | 23.6 ± 0.6 | -0.15 |
| K7 | 1 | 1200.7 ± 0.4 | 30.0 ± 1.9 | +0.10 |
| K8 | 1 | 1201.5 ± 0.2 | 22.5 ± 0.6 | -0.39 |
| K9 | 1 | 1192.7 ± 0.4 | 25.2 ± 0.9 | -0.07 |
| K10 | 1 | 1209.5 ± 0.1 | 28.2 ± 0.1 | -0.11 |
| K11 | 1 | 1186.1 ± 0.8 | 18.9 ± 0.3 | -0.68 |
| K12 | 1 | 1158.8 ± 0.2 | 48.0 ± 0.1 | +0.06 |
| Ca1 | 1 | 1115.9 ± 0.3 | 29.3 ± 0.4 | +0.28 |
| Ca2 | 1 | 1118.8 ± 0.4 | 22.3 ± 0.7 | +0.25 |
| Se1 | 1 | 381.1 ± 0.4 | 135.8 ± 0.1 | +0.19 |
| Se2 | 1 | 394.4 ± 0.5 | 68.7 ± 2.1 | +0.81 |
| Se3 | 1 | 384.4 ± 1.8 | 118.1 ± 5.2 | -0.04 |
| Se4 | 1 | 384.0 ± 1.3 | 139.2 ± 2.5 | +0.12 |
| Se5 | 1 | 385.2 ± 0.5 | 140.0 ± 0.1 | +0.18 |
| Se6 | 1 | 379.6 ± 1.2 | 138.9 ± 2.3 | +0.17 |
| Se7 | 1 | 378.2 ± 1.7 | 107.0 ± 5.3 | -0.06 |
| Se8 | 1 | 397.7 ± 0.4 | 67.6 ± 2.7 | +0.80 |
| Pb1 | 1 | 8460.6 ± 1.9 | 501.7 ± 7.0 | +0.58 |
| Pb2 | 1 | 8456.5 ± 1.1 | 484.5 ± 11.1 | +0.57 |

### K2SeO3, a competing phase

Within 0.02 Å its space group is P-3, and its cell of 12 atoms has these vectors in Å, which fix x, y and z: a₁ = (6.0943, 0.0000, 0.0000); a₂ = (-3.0472, 5.2778, 0.0000); a₃ = (0.0000, 0.0000, 6.8509). Each atom's number in VASP's tables for this cell (a supercell has its own), its site and its fractional coordinates are:

```
  1 O1    0.74524 0.13090 0.26507
  2 O1    0.86910 0.61434 0.26507
  3 O1    0.38566 0.25476 0.26507
  4 O1    0.25476 0.86910 0.73493
  5 O1    0.61434 0.74524 0.73493
  6 O1    0.13090 0.38566 0.73493
  7 K1    0.00000 0.00000 0.00000
  8 K2    0.33333 0.66667 0.36128
  9 K3    0.00000 0.00000 0.50000
 10 K2    0.66667 0.33333 0.63872
 11 Se1   0.66667 0.33333 0.15749
 12 Se1   0.33333 0.66667 0.84251
```

| Site | Atoms in the cell | Neighbours (within 1.2 times either atom's nearest, as they are or scaled by covalent radii, with no atom but hydrogen between; a cation among anions lists only those) |
| --- | --- | --- |
| O1 | 6 | 1 Se at 1.70 Å; 4 K at 2.62–2.98 Å |
| K1 | 1 | 6 O at 2.75 Å |
| K2 | 2 | 6 O at 2.76–2.98 Å |
| K3 | 1 | 6 O at 2.62 Å |
| Se1 | 2 | 3 O at 1.70 Å |

The main mesh makes the crystal repeat after at least 27.4 Å, with 100 k-points. On it r²SCAN-L's least direct gap is 4.72 eV. VASP's susceptibility, in 10⁻⁶ cm³ per mole of cells, and its tensors, in ppm, are:

```
Approximate magnetic susceptibility, vGv (10^-6 cm^3/mole)
     1       -111.673303         -0.021540         -0.011765
     2         -0.006862       -111.724314          0.102252
     3          0.022521          0.096416       -106.864158

CSA tensor (J. Mason, Solid State Nucl. Magn. Reson. 2, 285 (1993))
  for chemical shielding  (including the isotropic core contribution)
  BDIR labels direction of applied magnetic field (i.e. B0)
  For BDIR==1, B0 along x-axis, etc.
  Induced field listed along cartesian directions for each BDIR
 ------------------------------------------------------------------------------------------
                 EXCLUDING G=0 CONTRIBUTION              INCLUDING G=0 CONTRIBUTION
 ------------------------------------------------------------------------------------------
  ion  BDIR            X           Y           Z                X           Y           Z
          (   iso_shield        span        skew ) (   iso_shield        span        skew )
 ------------------------------------------------------------------------------------------
    1     1      10.4946     13.2908     48.3045          18.6243     13.2922     48.4011
          2      14.2179      1.9993    -48.4853          14.2173     10.1324    -48.6122
          3      63.0051    -65.9807    -39.1079          63.0075    -65.9883    -31.1000
          (      -8.8714    163.0200     -0.5300 ) (      -0.7811    163.2051     -0.5302 )
    2     1      16.0328    -11.0162     17.8321          24.1626    -11.0148     17.9287
          2     -10.0898     -3.5336     66.0743         -10.0904      4.5996     65.9474
          3      25.6305     87.5617    -39.1052          25.6329     87.5540    -31.0973
          (      -8.8686    163.0237     -0.5299 ) (      -0.7784    162.9437     -0.5310 )
    3     1      -7.7858     -3.6592    -66.1407           0.3439     -3.6578    -66.0442
          2      -2.7347     20.2828    -17.5904          -2.7354     28.4160    -17.7174
          3     -88.6323    -21.5808    -39.1007         -88.6298    -21.5885    -31.0928
          (      -8.8679    163.0098     -0.5300 ) (      -0.7776    162.9780     -0.5306 )
    4     1      10.4946     13.2908     48.3045          18.6243     13.2922     48.4011
          2      14.2179      1.9993    -48.4853          14.2173     10.1324    -48.6122
          3      63.0051    -65.9807    -39.1079          63.0075    -65.9883    -31.1000
          (      -8.8714    163.0200     -0.5300 ) (      -0.7811    163.2051     -0.5302 )
    5     1      -7.7858     -3.6592    -66.1407           0.3439     -3.6578    -66.0442
          2      -2.7347     20.2828    -17.5904          -2.7354     28.4160    -17.7174
          3     -88.6323    -21.5808    -39.1007         -88.6298    -21.5885    -31.0928
          (      -8.8679    163.0098     -0.5300 ) (      -0.7776    162.9780     -0.5306 )
    6     1      16.0328    -11.0162     17.8321          24.1626    -11.0148     17.9287
          2     -10.0898     -3.5336     66.0743         -10.0904      4.5996     65.9474
          3      25.6305     87.5617    -39.1052          25.6329     87.5540    -31.0973
          (      -8.8686    163.0237     -0.5299 ) (      -0.7784    162.9437     -0.5310 )
    7     1    1156.5336      0.9226     -0.0028        1164.6633      0.9240      0.0938
          2      -0.9249   1156.5294     -0.0012          -0.9255   1164.6626     -0.1282
          3      -0.0029     -0.0002   1176.3626          -0.0005     -0.0079   1184.3704
          (    1163.1419     19.8334      0.9995 ) (    1171.2321     19.7087      0.9999 )
    8     1    1180.7247     -3.0839      0.0012        1188.8544     -3.0825      0.0977
          2       3.0825   1180.7257      0.0007           3.0818   1188.8588     -0.1263
          3       0.0018      0.0021   1176.2865           0.0043     -0.0056   1184.2944
          (    1179.2456      4.4395     -0.9992 ) (    1187.3359      4.5672     -0.9977 )
    9     1    1171.5930      6.3930      0.0026        1179.7227      6.3944      0.0991
          2      -6.3931   1171.5977      0.0114          -6.3937   1179.7309     -0.1156
          3       0.0038      0.0064   1180.2287           0.0062     -0.0013   1188.2366
          (    1174.4731      8.6358      0.9989 ) (    1182.5634      8.5150      0.9981 )
   10     1    1180.7247     -3.0839      0.0012        1188.8544     -3.0825      0.0977
          2       3.0825   1180.7257      0.0007           3.0818   1188.8588     -0.1263
          3       0.0018      0.0021   1176.2865           0.0043     -0.0056   1184.2944
          (    1179.2456      4.4395     -0.9992 ) (    1187.3359      4.5672     -0.9977 )
   11     1     413.0696      3.9149     -0.0109         421.1994      3.9163      0.0856
          2      -3.9225    413.0709     -0.0036          -3.9231    421.2040     -0.1306
          3      -0.0034     -0.0028    372.3455          -0.0010     -0.0105    380.3534
          (     399.4953     40.7286     -0.9996 ) (     407.5856     40.8528     -0.9996 )
   12     1     413.0696      3.9149     -0.0109         421.1994      3.9163      0.0856
          2      -3.9225    413.0709     -0.0036          -3.9231    421.2040     -0.1306
          3      -0.0034     -0.0028    372.3455          -0.0010     -0.0105    380.3534
          (     399.4953     40.7286     -0.9996 ) (     407.5856     40.8528     -0.9996 )
```

The susceptibility's mean is -110.1. For a cell of 220.4 Å³ that is -0.830×10⁻⁶ by volume, so the sample's own field adds −(8π/3) × (-0.830) = 6.95 ppm. Atom 1's tensor without that term has the diagonal 10.49, 2.00, -39.11, whose mean is -8.87. With the term, and averaged over like atoms, O1 has -1.92 ppm. Like atoms differ by at most 0.00 ppm before they are averaged.

| Site | σ₁₁ | σ₂₂ | σ₃₃ | Isotropic |
| --- | --- | --- | --- | --- |
| O1 | -97.9 | 27.0 | 65.2 | -1.9 |
| K1 | 1163.6 | 1163.6 | 1183.1 | 1170.1 |
| K2 | 1183.0 | 1187.8 | 1187.8 | 1186.2 |
| K3 | 1178.6 | 1178.6 | 1187.0 | 1181.4 |
| Se1 | 379.1 | 420.1 | 420.1 | 406.4 |

The coarser mesh makes the crystal repeat after at least 20.6 Å, with 48 k-points. On it r²SCAN-L's least direct gap is 4.72 eV. VASP's susceptibility, in 10⁻⁶ cm³ per mole of cells, and its tensors, in ppm, are:

```
Approximate magnetic susceptibility, vGv (10^-6 cm^3/mole)
     1       -111.574362          0.033281          0.045170
     2          0.011330       -111.476939          0.072071
     3          0.027541          0.015766       -106.620141

CSA tensor (J. Mason, Solid State Nucl. Magn. Reson. 2, 285 (1993))
  for chemical shielding  (including the isotropic core contribution)
  BDIR labels direction of applied magnetic field (i.e. B0)
  For BDIR==1, B0 along x-axis, etc.
  Induced field listed along cartesian directions for each BDIR
 ------------------------------------------------------------------------------------------
                 EXCLUDING G=0 CONTRIBUTION              INCLUDING G=0 CONTRIBUTION
 ------------------------------------------------------------------------------------------
  ion  BDIR            X           Y           Z                X           Y           Z
          (   iso_shield        span        skew ) (   iso_shield        span        skew )
 ------------------------------------------------------------------------------------------
    1     1      10.4969     13.2688     48.3096          18.6219     13.2673     48.4027
          2      14.2192      1.9887    -48.4863          14.2178     10.1039    -48.6112
          3      63.0061    -65.9785    -39.1099          63.0069    -65.9791    -31.1202
          (      -8.8748    163.0260     -0.5298 ) (      -0.7981    163.2038     -0.5300 )
    2     1      16.0290    -11.0130     17.8331          24.1540    -11.0145     17.9262
          2     -10.0854     -3.5363     66.0745         -10.0867      4.5788     65.9496
          3      25.6364     87.5483    -39.0946          25.6373     87.5478    -31.1048
          (      -8.8673    163.0101     -0.5298 ) (      -0.7907    162.9375     -0.5311 )
    3     1      -7.7803     -3.6558    -66.1376           0.3447     -3.6573    -66.0445
          2      -2.7298     20.2729    -17.5980          -2.7311     28.3881    -17.7229
          3     -88.6345    -21.5875    -39.1073         -88.6337    -21.5881    -31.1176
          (      -8.8716    163.0153     -0.5298 ) (      -0.7949    162.9873     -0.5304 )
    4     1      10.4969     13.2688     48.3096          18.6219     13.2673     48.4027
          2      14.2192      1.9887    -48.4863          14.2178     10.1039    -48.6112
          3      63.0061    -65.9785    -39.1099          63.0069    -65.9791    -31.1202
          (      -8.8748    163.0260     -0.5298 ) (      -0.7981    163.2038     -0.5300 )
    5     1      -7.7803     -3.6558    -66.1376           0.3447     -3.6573    -66.0445
          2      -2.7298     20.2729    -17.5980          -2.7311     28.3881    -17.7229
          3     -88.6345    -21.5875    -39.1073         -88.6337    -21.5881    -31.1176
          (      -8.8716    163.0153     -0.5298 ) (      -0.7949    162.9873     -0.5304 )
    6     1      16.0290    -11.0130     17.8331          24.1540    -11.0145     17.9262
          2     -10.0854     -3.5363     66.0745         -10.0867      4.5788     65.9496
          3      25.6364     87.5483    -39.0946          25.6373     87.5478    -31.1048
          (      -8.8673    163.0101     -0.5298 ) (      -0.7907    162.9375     -0.5311 )
    7     1    1156.5559      0.9288     -0.0011        1164.6809      0.9273      0.0920
          2      -0.9323   1156.5596      0.0026          -0.9336   1164.6748     -0.1223
          3      -0.0065      0.0110   1176.3510          -0.0057      0.0105   1184.3408
          (    1163.1555     19.7958      0.9995 ) (    1171.2321     19.6677      0.9991 )
    8     1    1180.7269     -3.0876     -0.0009        1188.8519     -3.0892      0.0922
          2       3.0891   1180.7182      0.0033           3.0878   1188.8333     -0.1216
          3       0.0045      0.0031   1176.2761           0.0053      0.0025   1184.2659
          (    1179.2404      4.4509     -0.9960 ) (    1187.3171      4.5880     -0.9919 )
    9     1    1171.5814      6.3952     -0.0005        1179.7064      6.3937      0.0926
          2      -6.3933   1171.5807      0.0005          -6.3946   1179.6959     -0.1244
          3       0.0070     -0.0069   1180.2284           0.0078     -0.0074   1188.2182
          (    1174.4635      8.6484      0.9995 ) (    1182.5402      8.5237      0.9975 )
   10     1    1180.7269     -3.0876     -0.0009        1188.8519     -3.0892      0.0922
          2       3.0891   1180.7182      0.0033           3.0878   1188.8333     -0.1216
          3       0.0045      0.0031   1176.2761           0.0053      0.0025   1184.2659
          (    1179.2404      4.4509     -0.9960 ) (    1187.3171      4.5880     -0.9919 )
   11     1     413.1060      3.9100     -0.0042         421.2310      3.9085      0.0889
          2      -3.9118    413.0860     -0.0058          -3.9131    421.2011     -0.1307
          3      -0.0098     -0.0148    372.3533          -0.0090     -0.0153    380.3431
          (     399.5151     40.7528     -0.9990 ) (     407.5917     40.8884     -0.9985 )
   12     1     413.1060      3.9100     -0.0042         421.2310      3.9085      0.0889
          2      -3.9118    413.0860     -0.0058          -3.9131    421.2011     -0.1307
          3      -0.0098     -0.0148    372.3533          -0.0090     -0.0153    380.3431
          (     399.5151     40.7528     -0.9990 ) (     407.5917     40.8884     -0.9985 )
```

The susceptibility's mean is -109.9. For a cell of 220.4 Å³ that is -0.828×10⁻⁶ by volume, so the sample's own field adds −(8π/3) × (-0.828) = 6.94 ppm. Atom 1's tensor without that term has the diagonal 10.50, 1.99, -39.11, whose mean is -8.87. With the term, and averaged over like atoms, O1 has -1.93 ppm. Like atoms differ by at most 0.01 ppm before they are averaged.

| Site | σ₁₁ | σ₂₂ | σ₃₃ | Isotropic |
| --- | --- | --- | --- | --- |
| O1 | -97.9 | 27.0 | 65.2 | -1.9 |
| K1 | 1163.6 | 1163.6 | 1183.1 | 1170.1 |
| K2 | 1183.0 | 1187.8 | 1187.8 | 1186.2 |
| K3 | 1178.6 | 1178.6 | 1187.0 | 1181.4 |
| Se1 | 379.1 | 420.1 | 420.1 | 406.5 |

| Site | Atoms | Isotropic shielding (ppm) | Span (ppm) | Skew |
| --- | --- | --- | --- | --- |
| O1 | 6 | -1.9 ± <0.1 | 163.1 ± <0.1 | -0.53 |
| K1 | 1 | 1170.1 ± <0.1 | 19.5 ± <0.1 | +1.00 |
| K2 | 2 | 1186.2 ± <0.1 | 4.7 ± <0.1 | -1.00 |
| K3 | 1 | 1181.4 ± <0.1 | 8.3 ± <0.1 | +1.00 |
| Se1 | 2 | 406.4 ± <0.1 | 41.0 ± <0.1 | -1.00 |

### PbSeO3, a competing phase

Within 0.02 Å its space group is P21/m, and its cell of 10 atoms has these vectors in Å, which fix x, y and z: a₁ = (4.5351, 0.0000, 0.0000); a₂ = (0.0000, 5.4902, 0.0000); a₃ = (-1.8257, 0.0000, 6.2602). Each atom's number in VASP's tables for this cell (a supercell has its own), its site and its fractional coordinates are:

```
  1 O1    0.20220 0.98763 0.33452
  2 O1    0.79780 0.48763 0.66548
  3 O1    0.79780 0.01237 0.66548
  4 O1    0.20220 0.51237 0.33452
  5 O2    0.70139 0.75000 0.12350
  6 O2    0.29861 0.25000 0.87650
  7 Se1   0.91380 0.25000 0.83997
  8 Se1   0.08620 0.75000 0.16003
  9 Pb1   0.36131 0.75000 0.69965
 10 Pb1   0.63869 0.25000 0.30035
```

| Site | Atoms in the cell | Neighbours (within 1.2 times either atom's nearest, as they are or scaled by covalent radii, with no atom but hydrogen between; a cation among anions lists only those) |
| --- | --- | --- |
| O1 | 4 | 1 Se at 1.71 Å; 3 Pb at 2.51–2.89 Å |
| O2 | 2 | 1 Se at 1.69 Å; 1 Pb at 2.76 Å |
| Se1 | 2 | 3 O at 1.69–1.71 Å |
| Pb1 | 2 | 7 O at 2.51–2.89 Å |

The main mesh makes the crystal repeat after at least 31.7 Å, with 210 k-points. On it r²SCAN-L's least direct gap is 3.44 eV. VASP's susceptibility, in 10⁻⁶ cm³ per mole of cells, and its tensors, in ppm, are:

```
Approximate magnetic susceptibility, vGv (10^-6 cm^3/mole)
     1        -75.095645          0.000000         -2.000503
     2          0.000000        -83.578461          0.000000
     3         -2.056709          0.000000        -79.893753

CSA tensor (J. Mason, Solid State Nucl. Magn. Reson. 2, 285 (1993))
  for chemical shielding  (including the isotropic core contribution)
  BDIR labels direction of applied magnetic field (i.e. B0)
  For BDIR==1, B0 along x-axis, etc.
  Induced field listed along cartesian directions for each BDIR
 ------------------------------------------------------------------------------------------
                 EXCLUDING G=0 CONTRIBUTION              INCLUDING G=0 CONTRIBUTION
 ------------------------------------------------------------------------------------------
  ion  BDIR            X           Y           Z                X           Y           Z
          (   iso_shield        span        skew ) (   iso_shield        span        skew )
 ------------------------------------------------------------------------------------------
    1     1     -21.4847    -50.2814     21.6450         -10.7954    -50.2814     21.7670
          2     -23.5069      6.4125     32.7055         -23.5069     17.9056     32.7055
          3      35.3723     34.5608     31.1360          35.3065     34.5608     42.4184
          (       5.3546    120.6356     -0.5448 ) (      16.5095    120.9625     -0.5419 )
    2     1     -21.4847     50.2814     21.6450         -10.7954     50.2814     21.7670
          2      23.5069      6.4125    -32.7055          23.5069     17.9056    -32.7055
          3      35.3723    -34.5608     31.1360          35.3065    -34.5608     42.4184
          (       5.3546    120.6356     -0.5448 ) (      16.5095    120.9625     -0.5419 )
    3     1     -21.4847    -50.2814     21.6450         -10.7954    -50.2814     21.7670
          2     -23.5069      6.4125     32.7055         -23.5069     17.9056     32.7055
          3      35.3723     34.5608     31.1360          35.3065     34.5608     42.4184
          (       5.3546    120.6356     -0.5448 ) (      16.5095    120.9625     -0.5419 )
    4     1     -21.4847     50.2814     21.6450         -10.7954     50.2814     21.7670
          2      23.5069      6.4125    -32.7055          23.5069     17.9056    -32.7055
          3      35.3723    -34.5608     31.1360          35.3065    -34.5608     42.4184
          (       5.3546    120.6356     -0.5448 ) (      16.5095    120.9625     -0.5419 )
    5     1      23.1100     -0.0000    -12.1449          33.7992     -0.0000    -12.0229
          2       0.0000     31.8332     -0.0000           0.0000     43.3263     -0.0000
          3     -39.3797      0.0000    -74.4562         -39.4455      0.0000    -63.1738
          (      -6.5044    112.6741     -0.9585 ) (       4.6506    112.9061     -0.9447 )
    6     1      23.1100     -0.0000    -12.1449          33.7992     -0.0000    -12.0229
          2       0.0000     31.8332     -0.0000           0.0000     43.3263     -0.0000
          3     -39.3797      0.0000    -74.4562         -39.4455      0.0000    -63.1738
          (      -6.5044    112.6741     -0.9585 ) (       4.6506    112.9061     -0.9447 )
    7     1     386.6071     -0.0000    -94.6761         397.2963     -0.0000    -94.5540
          2       0.0000    336.1869      0.0000           0.0000    347.6800      0.0000
          3    -107.9117      0.0000    294.5076        -107.9775      0.0000    305.7900
          (     339.1005    222.5401      0.0393 ) (     350.2555    222.2441      0.0348 )
    8     1     386.6071     -0.0000    -94.6761         397.2963     -0.0000    -94.5540
          2       0.0000    336.1869      0.0000           0.0000    347.6800      0.0000
          3    -107.9117      0.0000    294.5076        -107.9775      0.0000    305.7900
          (     339.1005    222.5401      0.0393 ) (     350.2555    222.2441      0.0348 )
    9     1    8694.2089      0.0000    -61.8759        8704.8981      0.0000    -61.7539
          2      -0.0000   8753.9209      0.0000          -0.0000   8765.4140      0.0000
          3     -32.3736     -0.0000   8915.9527         -32.4395     -0.0000   8927.2351
          (    8788.0275    240.9425      0.4247 ) (    8799.1824    241.4666      0.4195 )
   10     1    8694.2089      0.0000    -61.8759        8704.8981      0.0000    -61.7539
          2      -0.0000   8753.9209      0.0000          -0.0000   8765.4140      0.0000
          3     -32.3736     -0.0000   8915.9527         -32.4395     -0.0000   8927.2351
          (    8788.0275    240.9425      0.4247 ) (    8799.1824    241.4666      0.4195 )
```

The susceptibility's mean is -79.5. For a cell of 155.9 Å³ that is -0.847×10⁻⁶ by volume, so the sample's own field adds −(8π/3) × (-0.847) = 7.10 ppm. Atom 1's tensor without that term has the diagonal -21.48, 6.41, 31.14, whose mean is 5.35. With the term, and averaged over like atoms, O1 has 12.45 ppm. Like atoms differ by at most 0.00 ppm before they are averaged.

| Site | σ₁₁ | σ₂₂ | σ₃₃ | Isotropic |
| --- | --- | --- | --- | --- |
| O1 | -59.0 | 34.4 | 62.0 | 12.5 |
| O2 | -73.7 | 36.1 | 39.3 | 0.6 |
| Se1 | 236.5 | 343.6 | 458.5 | 346.2 |
| Pb1 | 8691.4 | 8761.4 | 8932.6 | 8795.1 |

The coarser mesh makes the crystal repeat after at least 22.7 Å, with 100 k-points. On it r²SCAN-L's least direct gap is 3.52 eV. VASP's susceptibility, in 10⁻⁶ cm³ per mole of cells, and its tensors, in ppm, are:

```
Approximate magnetic susceptibility, vGv (10^-6 cm^3/mole)
     1        -75.045717          0.000000         -2.013005
     2          0.000000        -83.619445          0.000000
     3         -2.115838          0.000000        -79.733875

CSA tensor (J. Mason, Solid State Nucl. Magn. Reson. 2, 285 (1993))
  for chemical shielding  (including the isotropic core contribution)
  BDIR labels direction of applied magnetic field (i.e. B0)
  For BDIR==1, B0 along x-axis, etc.
  Induced field listed along cartesian directions for each BDIR
 ------------------------------------------------------------------------------------------
                 EXCLUDING G=0 CONTRIBUTION              INCLUDING G=0 CONTRIBUTION
 ------------------------------------------------------------------------------------------
  ion  BDIR            X           Y           Z                X           Y           Z
          (   iso_shield        span        skew ) (   iso_shield        span        skew )
 ------------------------------------------------------------------------------------------
    1     1     -21.4493    -50.2558     21.6646         -10.7688    -50.2558     21.7878
          2     -23.3967      6.3247     32.8179         -23.3967     17.8224     32.8179
          3      35.4249     34.7615     31.9670          35.3609     34.7615     43.2271
          (       5.6141    121.2538     -0.5351 ) (      16.7602    121.5722     -0.5325 )
    2     1     -21.4493     50.2558     21.6646         -10.7688     50.2558     21.7878
          2      23.3967      6.3247    -32.8179          23.3967     17.8224    -32.8179
          3      35.4249    -34.7615     31.9670          35.3609    -34.7615     43.2271
          (       5.6141    121.2538     -0.5351 ) (      16.7602    121.5722     -0.5325 )
    3     1     -21.4493    -50.2558     21.6646         -10.7688    -50.2558     21.7878
          2     -23.3967      6.3247     32.8179         -23.3967     17.8224     32.8179
          3      35.4249     34.7615     31.9670          35.3609     34.7615     43.2271
          (       5.6141    121.2538     -0.5351 ) (      16.7602    121.5722     -0.5325 )
    4     1     -21.4493     50.2558     21.6646         -10.7688     50.2558     21.7878
          2      23.3967      6.3247    -32.8179          23.3967     17.8224    -32.8179
          3      35.4249    -34.7615     31.9670          35.3609    -34.7615     43.2271
          (       5.6141    121.2538     -0.5351 ) (      16.7602    121.5722     -0.5325 )
    5     1      23.1484      0.0000    -12.1647          33.8289      0.0000    -12.0415
          2       0.0000     31.7714      0.0000           0.0000     43.2691      0.0000
          3     -39.5522      0.0000    -74.3345         -39.6163      0.0000    -63.0743
          (      -6.4716    112.5405     -0.9611 ) (       4.6746    112.7981     -0.9471 )
    6     1      23.1484      0.0000    -12.1647          33.8289      0.0000    -12.0415
          2       0.0000     31.7714      0.0000           0.0000     43.2691      0.0000
          3     -39.5522      0.0000    -74.3345         -39.6163      0.0000    -63.0743
          (      -6.4716    112.5405     -0.9611 ) (       4.6746    112.7981     -0.9471 )
    7     1     386.5437      0.0000    -94.7265         397.2242      0.0000    -94.6033
          2       0.0000    336.3962      0.0000           0.0000    347.8939      0.0000
          3    -107.8513      0.0000    294.8558        -107.9154      0.0000    306.1159
          (     339.2652    222.3610      0.0387 ) (     350.4113    222.0687      0.0340 )
    8     1     386.5437      0.0000    -94.7265         397.2242      0.0000    -94.6033
          2       0.0000    336.3962      0.0000           0.0000    347.8939      0.0000
          3    -107.8513      0.0000    294.8558        -107.9154      0.0000    306.1159
          (     339.2652    222.3610      0.0387 ) (     350.4113    222.0687      0.0340 )
    9     1    8694.1416      0.0000    -61.8101        8704.8221      0.0000    -61.6869
          2      -0.0000   8755.2096      0.0000          -0.0000   8766.7073      0.0000
          3     -32.2721      0.0000   8915.2002         -32.3361      0.0000   8926.4604
          (    8788.1838    240.2465      0.4118 ) (    8799.3299    240.7569      0.4065 )
   10     1    8694.1416      0.0000    -61.8101        8704.8221      0.0000    -61.6869
          2      -0.0000   8755.2096      0.0000          -0.0000   8766.7073      0.0000
          3     -32.2721      0.0000   8915.2002         -32.3361      0.0000   8926.4604
          (    8788.1838    240.2465      0.4118 ) (    8799.3299    240.7569      0.4065 )
```

The susceptibility's mean is -79.5. For a cell of 155.9 Å³ that is -0.847×10⁻⁶ by volume, so the sample's own field adds −(8π/3) × (-0.847) = 7.09 ppm. Atom 1's tensor without that term has the diagonal -21.45, 6.32, 31.97, whose mean is 5.61. With the term, and averaged over like atoms, O1 has 12.71 ppm. Like atoms differ by at most 0.00 ppm before they are averaged.

| Site | σ₁₁ | σ₂₂ | σ₃₃ | Isotropic |
| --- | --- | --- | --- | --- |
| O1 | -58.9 | 34.4 | 62.7 | 12.7 |
| O2 | -73.6 | 36.2 | 39.2 | 0.6 |
| Se1 | 236.7 | 343.9 | 458.5 | 346.4 |
| Pb1 | 8691.3 | 8762.7 | 8931.8 | 8795.3 |

| Site | Atoms | Isotropic shielding (ppm) | Span (ppm) | Skew |
| --- | --- | --- | --- | --- |
| O1 | 4 | 12.5 ± 0.3 | 121.0 ± 0.6 | -0.54 |
| O2 | 2 | 0.6 ± <0.1 | 112.9 ± 0.1 | -0.94 |
| Se1 | 2 | 346.2 ± 0.2 | 222.0 ± 0.2 | +0.03 |
| Pb1 | 2 | 8795.1 ± 0.2 | 241.2 ± 0.7 | +0.42 |

### CaF2, a competing phase

Within 0.02 Å its space group is Fm-3m, and its cell of 3 atoms has these vectors in Å, which fix x, y and z: a₁ = (0.0000, 2.7067, 2.7067); a₂ = (2.7067, 0.0000, 2.7067); a₃ = (2.7067, 2.7067, 0.0000). Each atom's number in VASP's tables for this cell (a supercell has its own), its site and its fractional coordinates are:

```
  1 F1    0.25000 0.25000 0.25000
  2 F1    0.75000 0.75000 0.75000
  3 Ca1   0.50000 0.50000 0.50000
```

| Site | Atoms in the cell | Neighbours (within 1.2 times either atom's nearest, as they are or scaled by covalent radii, with no atom but hydrogen between; a cation among anions lists only those) |
| --- | --- | --- |
| F1 | 2 | 4 Ca at 2.34 Å; 6 F at 2.71 Å |
| Ca1 | 1 | 8 F at 2.34 Å |

The main mesh makes the crystal repeat after at least 27.1 Å, with 500 k-points. On it r²SCAN-L's least direct gap is 8.19 eV. VASP's susceptibility, in 10⁻⁶ cm³ per mole of cells, and its tensors, in ppm, are:

```
Approximate magnetic susceptibility, vGv (10^-6 cm^3/mole)
     1        -21.772952          0.000000          0.000000
     2          0.000000        -21.772952          0.000000
     3         -0.000000         -0.000000        -21.772952

CSA tensor (J. Mason, Solid State Nucl. Magn. Reson. 2, 285 (1993))
  for chemical shielding  (including the isotropic core contribution)
  BDIR labels direction of applied magnetic field (i.e. B0)
  For BDIR==1, B0 along x-axis, etc.
  Induced field listed along cartesian directions for each BDIR
 ------------------------------------------------------------------------------------------
                 EXCLUDING G=0 CONTRIBUTION              INCLUDING G=0 CONTRIBUTION
 ------------------------------------------------------------------------------------------
  ion  BDIR            X           Y           Z                X           Y           Z
          (   iso_shield        span        skew ) (   iso_shield        span        skew )
 ------------------------------------------------------------------------------------------
    1     1     224.6287      0.0000     -0.0000         232.2251      0.0000     -0.0000
          2      -0.0000    224.6287     -0.0000          -0.0000    232.2251     -0.0000
          3       0.0000      0.0000    224.6287           0.0000      0.0000    232.2251
          (     224.6287      0.0000      0.0000 ) (     232.2251      0.0000      0.0000 )
    2     1     224.6287      0.0000      0.0000         232.2251      0.0000      0.0000
          2       0.0000    224.6287      0.0000           0.0000    232.2251      0.0000
          3      -0.0000      0.0000    224.6287          -0.0000      0.0000    232.2251
          (     224.6287      0.0000      0.0000 ) (     232.2251      0.0000      0.0000 )
    3     1    1160.9013      0.0000     -0.0000        1168.4978      0.0000     -0.0000
          2       0.0000   1160.9013      0.0000           0.0000   1168.4978      0.0000
          3       0.0000      0.0000   1160.9013           0.0000      0.0000   1168.4978
          (    1160.9013      0.0000      0.0000 ) (    1168.4978      0.0000      0.0000 )
```

The susceptibility's mean is -21.8. For a cell of 39.7 Å³ that is -0.912×10⁻⁶ by volume, so the sample's own field adds −(8π/3) × (-0.912) = 7.64 ppm. Atom 1's tensor without that term has the diagonal 224.63, 224.63, 224.63, whose mean is 224.63. With the term, and averaged over like atoms, F1 has 232.27 ppm. Like atoms differ by at most 0.00 ppm before they are averaged.

| Site | σ₁₁ | σ₂₂ | σ₃₃ | Isotropic |
| --- | --- | --- | --- | --- |
| F1 | 232.3 | 232.3 | 232.3 | 232.3 |
| Ca1 | 1168.5 | 1168.5 | 1168.5 | 1168.5 |

The coarser mesh makes the crystal repeat after at least 21.7 Å, with 256 k-points. On it r²SCAN-L's least direct gap is 8.35 eV. VASP's susceptibility, in 10⁻⁶ cm³ per mole of cells, and its tensors, in ppm, are:

```
Approximate magnetic susceptibility, vGv (10^-6 cm^3/mole)
     1        -21.793801         -0.000000         -0.000000
     2          0.000000        -21.793801         -0.000000
     3          0.000000          0.000000        -21.793801

CSA tensor (J. Mason, Solid State Nucl. Magn. Reson. 2, 285 (1993))
  for chemical shielding  (including the isotropic core contribution)
  BDIR labels direction of applied magnetic field (i.e. B0)
  For BDIR==1, B0 along x-axis, etc.
  Induced field listed along cartesian directions for each BDIR
 ------------------------------------------------------------------------------------------
                 EXCLUDING G=0 CONTRIBUTION              INCLUDING G=0 CONTRIBUTION
 ------------------------------------------------------------------------------------------
  ion  BDIR            X           Y           Z                X           Y           Z
          (   iso_shield        span        skew ) (   iso_shield        span        skew )
 ------------------------------------------------------------------------------------------
    1     1     224.6201      0.0000     -0.0000         232.2221      0.0000     -0.0000
          2       0.0000    224.6201     -0.0000           0.0000    232.2221     -0.0000
          3       0.0000      0.0000    224.6201           0.0000      0.0000    232.2221
          (     224.6201      0.0000      0.0000 ) (     232.2221      0.0000      0.0000 )
    2     1     224.6201     -0.0000     -0.0000         232.2221     -0.0000     -0.0000
          2      -0.0000    224.6201     -0.0000          -0.0000    232.2221     -0.0000
          3       0.0000      0.0000    224.6201           0.0000      0.0000    232.2221
          (     224.6201      0.0000      0.0000 ) (     232.2221      0.0000      0.0000 )
    3     1    1160.9641     -0.0000      0.0000        1168.5661     -0.0000      0.0000
          2      -0.0000   1160.9641      0.0000          -0.0000   1168.5661      0.0000
          3      -0.0000     -0.0000   1160.9641          -0.0000     -0.0000   1168.5661
          (    1160.9641      0.0000      0.0000 ) (    1168.5661      0.0000      0.0000 )
```

The susceptibility's mean is -21.8. For a cell of 39.7 Å³ that is -0.912×10⁻⁶ by volume, so the sample's own field adds −(8π/3) × (-0.912) = 7.64 ppm. Atom 1's tensor without that term has the diagonal 224.62, 224.62, 224.62, whose mean is 224.62. With the term, and averaged over like atoms, F1 has 232.26 ppm. Like atoms differ by at most 0.00 ppm before they are averaged.

| Site | σ₁₁ | σ₂₂ | σ₃₃ | Isotropic |
| --- | --- | --- | --- | --- |
| F1 | 232.3 | 232.3 | 232.3 | 232.3 |
| Ca1 | 1168.6 | 1168.6 | 1168.6 | 1168.6 |

| Site | Atoms | Isotropic shielding (ppm) | Span (ppm) | Skew |
| --- | --- | --- | --- | --- |
| F1 | 2 | 232.3 ± <0.1 | 0.0 ± <0.1 | none |
| Ca1 | 1 | 1168.5 ± 0.1 | 0.0 ± <0.1 | none |

### Shifts

O's mean shielding in K2SeO3 is -1.9 ppm, so O1 has a shift of -1.9 − (14.8) = -16.8 ppm. The others follow in the same way.

| Element | Reference | Its mean shielding (ppm) |
| --- | --- | --- |
| O | K2SeO3 | -1.9 |
| F | CaF2 | 232.3 |
| K | K2SeO3 | 1181.0 |
| Ca | CaF2 | 1168.5 |
| Se | K2SeO3 | 406.4 |
| Pb | PbSeO3 | 8795.1 |

| Phase | Site | Reference | Shift (ppm) |
| --- | --- | --- | --- |
| F1-3 | O1 | K2SeO3 | -16.8 ± 0.9 |
| F1-3 | O2 | K2SeO3 | -21.9 ± 0.1 |
| F1-3 | O3 | K2SeO3 | +12.5 ± 10.8 |
| F1-3 | O4 | K2SeO3 | -22.1 ± 0.1 |
| F1-3 | O5 | K2SeO3 | -10.1 ± 0.2 |
| F1-3 | O6 | K2SeO3 | -19.1 ± 0.8 |
| F1-3 | O7 | K2SeO3 | -13.8 ± 0.6 |
| F1-3 | O8 | K2SeO3 | -4.1 ± 0.7 |
| F1-3 | O9 | K2SeO3 | -9.9 ± 0.2 |
| F1-3 | O10 | K2SeO3 | -4.5 ± 1.0 |
| F1-3 | O11 | K2SeO3 | -3.8 ± 0.9 |
| F1-3 | O12 | K2SeO3 | -15.2 ± 0.6 |
| F1-3 | O13 | K2SeO3 | -2.9 ± 0.5 |
| F1-3 | O14 | K2SeO3 | -10.8 ± 2.4 |
| F1-3 | O15 | K2SeO3 | -4.4 ± 0.8 |
| F1-3 | O16 | K2SeO3 | -10.3 ± 1.8 |
| F1-3 | O17 | K2SeO3 | +11.7 ± 2.2 |
| F1-3 | O18 | K2SeO3 | -2.1 ± 0.3 |
| F1-3 | O19 | K2SeO3 | -12.9 ± 0.2 |
| F1-3 | O20 | K2SeO3 | -11.5 ± 0.8 |
| F1-3 | O21 | K2SeO3 | +12.8 ± 2.3 |
| F1-3 | O22 | K2SeO3 | -11.2 ± 0.6 |
| F1-3 | O23 | K2SeO3 | +11.8 ± 12.0 |
| F1-3 | O24 | K2SeO3 | -12.7 ± 0.2 |
| F1-1 | O1 | K2SeO3 | -11.7 ± 0.2 |
| F1-1 | O2 | K2SeO3 | -11.0 ± 0.5 |
| F1-1 | O3 | K2SeO3 | -9.7 ± 0.2 |
| F1-1 | O4 | K2SeO3 | -3.4 ± 0.8 |
| F1-1 | O5 | K2SeO3 | +12.4 ± 10.9 |
| F1-1 | O6 | K2SeO3 | -14.3 ± 0.7 |
| F1-1 | O7 | K2SeO3 | -18.2 ± 0.9 |
| F1-1 | O8 | K2SeO3 | -22.7 ± 0.1 |
| F1-1 | O9 | K2SeO3 | -3.2 ± 1.0 |
| F1-1 | O10 | K2SeO3 | -10.6 ± 2.2 |
| F1-1 | O11 | K2SeO3 | -9.5 ± 0.1 |
| F1-1 | O12 | K2SeO3 | -2.3 ± 0.1 |
| F1-1 | O13 | K2SeO3 | -15.5 ± 0.7 |
| F1-1 | O14 | K2SeO3 | -4.3 ± 1.0 |
| F1-1 | O15 | K2SeO3 | +12.4 ± 2.1 |
| F1-1 | O16 | K2SeO3 | -11.5 ± 0.7 |
| F1-1 | O17 | K2SeO3 | -3.1 ± 0.8 |
| F1-1 | O18 | K2SeO3 | -11.9 ± 0.2 |
| F1-1 | O19 | K2SeO3 | -2.0 ± 0.4 |
| F1-1 | O20 | K2SeO3 | -10.1 ± 1.7 |
| F1-1 | O21 | K2SeO3 | +12.7 ± 12.2 |
| F1-1 | O22 | K2SeO3 | -22.5 ± 0.1 |
| F1-1 | O23 | K2SeO3 | +12.4 ± 2.1 |
| F1-1 | O24 | K2SeO3 | -17.3 ± 0.9 |
| PbSeO3 | O1 | K2SeO3 | -14.4 ± 0.3 |
| PbSeO3 | O2 | K2SeO3 | -2.5 ± <0.1 |
| F1-3 | F1 | CaF2 | -15.9 ± 0.1 |
| F1-3 | F2 | CaF2 | -15.6 ± 0.1 |
| F1-3 | F3 | CaF2 | -2.9 ± 0.6 |
| F1-3 | F4 | CaF2 | -2.9 ± 0.5 |
| F1-1 | F1 | CaF2 | -15.8 ± 0.1 |
| F1-1 | F2 | CaF2 | -3.0 ± 0.5 |
| F1-1 | F3 | CaF2 | -3.1 ± 0.6 |
| F1-1 | F4 | CaF2 | -16.1 ± 0.1 |
| F1-3 | K1 | K2SeO3 | -28.8 ± <0.1 |
| F1-3 | K2 | K2SeO3 | -2.4 ± 0.9 |
| F1-3 | K3 | K2SeO3 | -18.2 ± 0.1 |
| F1-3 | K4 | K2SeO3 | -11.7 ± 0.1 |
| F1-3 | K5 | K2SeO3 | -5.4 ± 0.7 |
| F1-3 | K6 | K2SeO3 | -27.3 ± 0.1 |
| F1-3 | K7 | K2SeO3 | -20.6 ± 0.4 |
| F1-3 | K8 | K2SeO3 | -18.5 ± 0.3 |
| F1-3 | K9 | K2SeO3 | +23.9 ± 0.1 |
| F1-3 | K10 | K2SeO3 | +21.9 ± 0.2 |
| F1-3 | K11 | K2SeO3 | -12.4 ± 0.4 |
| F1-3 | K12 | K2SeO3 | -19.6 ± 0.2 |
| F1-1 | K1 | K2SeO3 | -19.9 ± 0.1 |
| F1-1 | K2 | K2SeO3 | -18.9 ± 0.3 |
| F1-1 | K3 | K2SeO3 | -29.8 ± <0.1 |
| F1-1 | K4 | K2SeO3 | -5.9 ± 0.7 |
| F1-1 | K5 | K2SeO3 | +24.1 ± 0.1 |
| F1-1 | K6 | K2SeO3 | -11.6 ± 0.2 |
| F1-1 | K7 | K2SeO3 | -19.8 ± 0.4 |
| F1-1 | K8 | K2SeO3 | -20.6 ± 0.2 |
| F1-1 | K9 | K2SeO3 | -11.8 ± 0.4 |
| F1-1 | K10 | K2SeO3 | -28.5 ± 0.1 |
| F1-1 | K11 | K2SeO3 | -5.1 ± 0.8 |
| F1-1 | K12 | K2SeO3 | +22.2 ± 0.2 |
| K2SeO3 | K1 | K2SeO3 | +10.9 ± <0.1 |
| K2SeO3 | K2 | K2SeO3 | -5.2 ± <0.1 |
| K2SeO3 | K3 | K2SeO3 | -0.4 ± <0.1 |
| F1-3 | Ca1 | CaF2 | +53.5 ± 0.3 |
| F1-3 | Ca2 | CaF2 | +50.2 ± 0.3 |
| F1-1 | Ca1 | CaF2 | +52.7 ± 0.2 |
| F1-1 | Ca2 | CaF2 | +49.7 ± 0.3 |
| F1-3 | Se1 | K2SeO3 | +22.2 ± 1.3 |
| F1-3 | Se2 | K2SeO3 | +27.2 ± 1.2 |
| F1-3 | Se3 | K2SeO3 | +22.1 ± 0.6 |
| F1-3 | Se4 | K2SeO3 | +26.4 ± 0.5 |
| F1-3 | Se5 | K2SeO3 | +20.4 ± 1.8 |
| F1-3 | Se6 | K2SeO3 | +11.2 ± 0.4 |
| F1-3 | Se7 | K2SeO3 | +6.5 ± 0.3 |
| F1-3 | Se8 | K2SeO3 | +27.9 ± 1.7 |
| F1-1 | Se1 | K2SeO3 | +25.4 ± 0.4 |
| F1-1 | Se2 | K2SeO3 | +12.1 ± 0.5 |
| F1-1 | Se3 | K2SeO3 | +22.1 ± 1.9 |
| F1-1 | Se4 | K2SeO3 | +22.5 ± 1.4 |
| F1-1 | Se5 | K2SeO3 | +21.3 ± 0.5 |
| F1-1 | Se6 | K2SeO3 | +26.8 ± 1.2 |
| F1-1 | Se7 | K2SeO3 | +28.3 ± 1.7 |
| F1-1 | Se8 | K2SeO3 | +8.8 ± 0.4 |
| PbSeO3 | Se1 | K2SeO3 | +60.2 ± 0.2 |
| F1-3 | Pb1 | PbSeO3 | +336.9 ± 1.1 |
| F1-3 | Pb2 | PbSeO3 | +338.6 ± 1.7 |
| F1-1 | Pb1 | PbSeO3 | +334.5 ± 1.8 |
| F1-1 | Pb2 | PbSeO3 | +338.6 ± 0.9 |

### Pictures

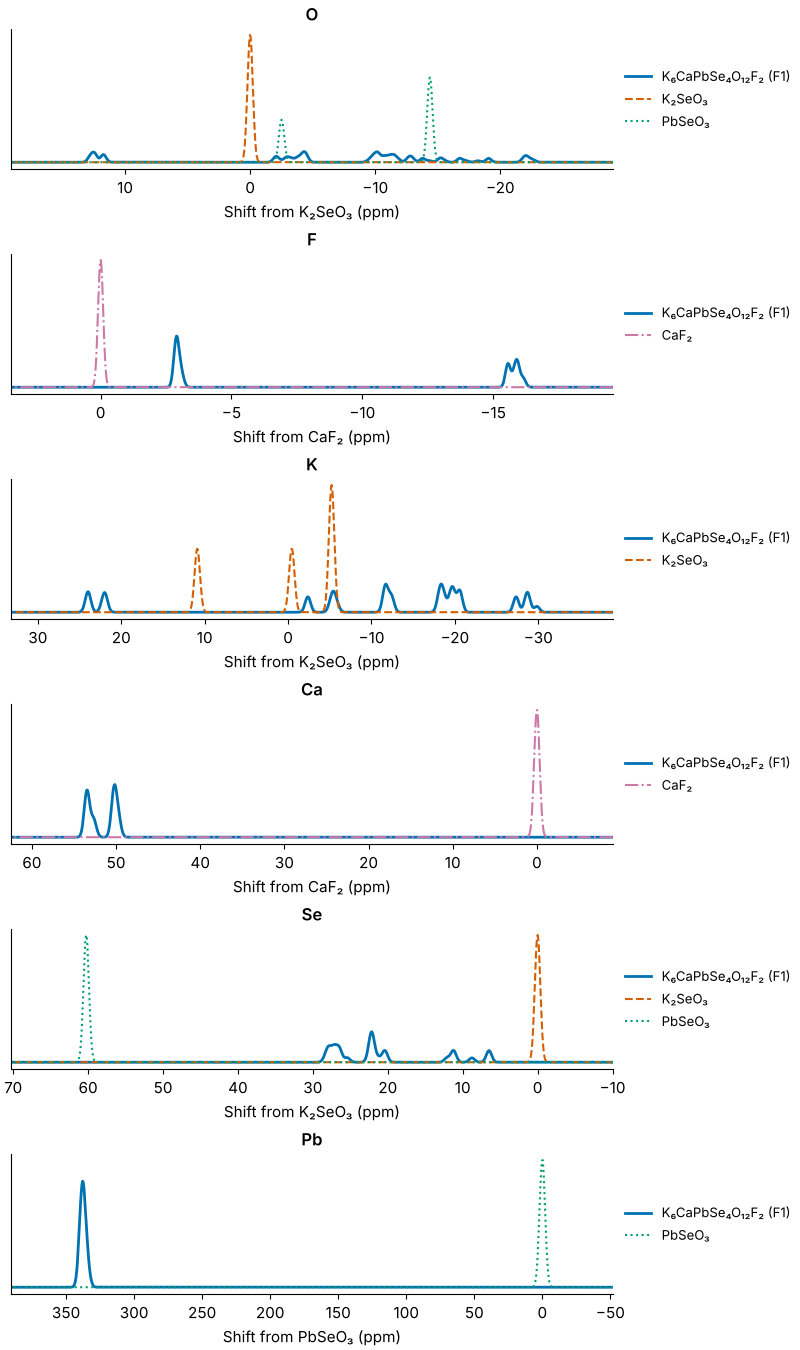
The isotropic NMR lines of K6CaPbSe4O12F2 (F1) and of its competing phases, as fast spinning would leave them, in r²SCAN-L. Areas follow the numbers of atoms. The widths are only for drawing, and quadrupolar shifts and broadening are left out.

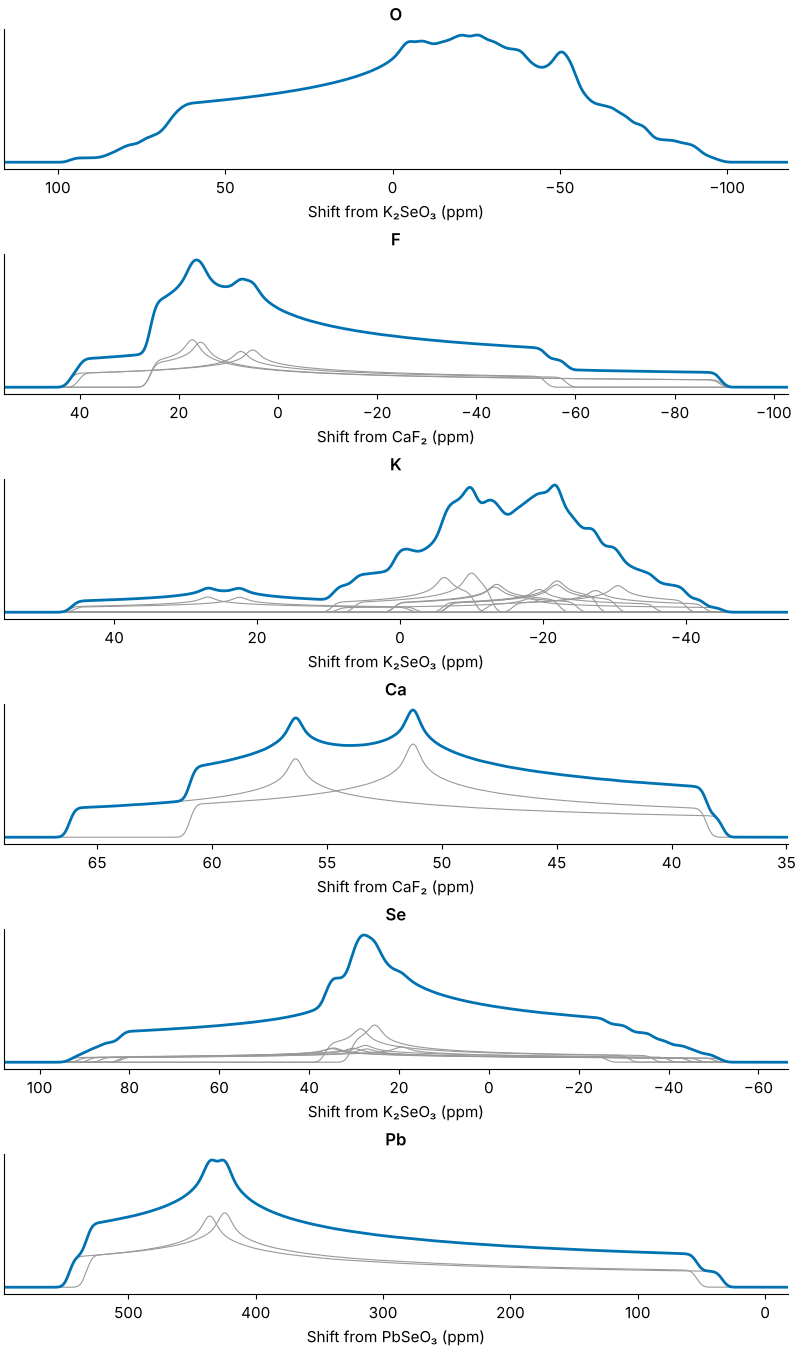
The lines of a powder of K6CaPbSe4O12F2 (F1-3) at rest, from the shieldings' anisotropy alone. Thick lines are the sums, and thin ones single sites. Quadrupolar and dipolar broadening are left out.

### Wall times

Each is the whole time from the start to the converged result. Like runs can differ several times over from one machine to another.

```
VASP, r²SCAN-L, NMR shieldings, K6CaPbSe4O12F2 (F1-3), 52 atoms, 600 eV, 12 k-points: 219.9 min on 60 virtual CPU cores (Intel(R) Xeon(R) Processor)
VASP, r²SCAN-L, NMR shieldings, K6CaPbSe4O12F2 (F1-3), 52 atoms, 600 eV, 4 k-points: 42.3 min on 60 virtual CPU cores (Intel(R) Xeon(R) Processor)
VASP, r²SCAN-L, NMR shieldings, K6CaPbSe4O12F2 (F1-1), 52 atoms, 600 eV, 12 k-points: 225.4 min on 60 virtual CPU cores (Intel(R) Xeon(R) Processor)
VASP, r²SCAN-L, NMR shieldings, K6CaPbSe4O12F2 (F1-1), 52 atoms, 600 eV, 4 k-points: 70.3 min on 60 virtual CPU cores (Intel(R) Xeon(R) Processor)
VASP, r²SCAN-L, NMR shieldings, K2SeO3, 12 atoms, 600 eV, 100 k-points: 20.1 min on 60 virtual CPU cores (Intel(R) Xeon(R) Processor)
VASP, r²SCAN-L, NMR shieldings, K2SeO3, 12 atoms, 600 eV, 48 k-points: 15.5 min on 16 virtual CPU cores (AMD EPYC)
VASP, r²SCAN-L, NMR shieldings, PbSeO3, 10 atoms, 600 eV, 210 k-points: 18.7 min on 60 virtual CPU cores (Intel(R) Xeon(R) Processor)
VASP, r²SCAN-L, NMR shieldings, PbSeO3, 10 atoms, 600 eV, 100 k-points: 14.4 min on 16 virtual CPU cores (AMD EPYC)
VASP, r²SCAN-L, NMR shieldings, CaF2, 3 atoms, 600 eV, 500 k-points: 1.0 min on 16 virtual CPU cores (AMD EPYC)
VASP, r²SCAN-L, NMR shieldings, CaF2, 3 atoms, 600 eV, 256 k-points: 0.60 min on 16 virtual CPU cores (AMD EPYC)
```

## Field gradients at the nuclei of K6CaPbSe4O12F2, polymorph F1

A nucleus with a spin above 1/2 isn't spherical, so its energy depends on its direction in the gradient of the electric field at its site. That gradient is a traceless tensor, zero at a cubic site, and comes mostly from the atom's own p and d electrons close to the nucleus. It is therefore a sensitive mark of how a site is bonded. Its principal values are ordered so that |Vxx| ≤ |Vyy| ≤ |Vzz|, and it is described by Vzz and the asymmetry η = |Vxx − Vyy|/|Vzz|. The sign of Vzz means little where η is near 1.

VASP finds the tensor from the all-electron density that the PAW method rebuilds inside each atom. The structures are held as they were relaxed in r²SCAN+rVV10, and the dispersion term, which hardly touches the density, is left out here. Each run is made in r²SCAN and again in LAK, a meta-GGA of another design, and the difference is the error bar. Each functional has its own zero of total energy, so the two energies can't be compared. The bar shows how far a value hangs on the functional, and leaves out the error of the structure, vibrations and spin–orbit coupling. Like atoms' values are averaged. A gradient under 0.005×10²¹ V/m² is within the numerical noise, and gets no η or coupling.

The coupling C_Q = eQVzz/h sets the levels of H = h C_Q [3Iz² − I(I + 1) + η(Ix² − Iy²)]/(4I(2I − 1)), whose transitions in no magnetic field are the lines of quadrupole resonance. Nuclear constants, which are inputs: ¹⁷O, spin 5/2, Q = -25.6 mb; ³⁹K, spin 3/2, Q = 60.3 mb; ⁴³Ca, spin 7/2, Q = -40.8 mb. The usual NMR nuclei of F, Se, Pb have no quadrupole moment, so their gradients split no NMR line.

Orderings of polymorph F1: F1-3, P1, 52 atoms, standing for orderings with 70% of the polymorph's weight at 300 K; F1-1, P1, 52 atoms, standing for orderings with 26% of the polymorph's weight at 300 K.

For reference, K2SeO3, PbSeO3 and CaF2 are relaxed in the same way and put through the same calculation. They made up the lowest mixture of competing phases at 0 K in the learned potential of the structure search. DFT may favour another mixture, so a sample that split could hold other phases, with other spectra.

### K6CaPbSe4O12F2, polymorph F1, ordering F1-3

Within 0.02 Å its space group is P1, and its cell of 52 atoms has these vectors in Å, which fix x, y and z: a₁ = (7.3379, 0.0105, 0.0204); a₂ = (2.2564, 8.4396, -0.0023); a₃ = (2.3812, 2.7890, 14.2409). Each atom's number in VASP's tables for this cell (a supercell has its own), its site and its fractional coordinates are:

```
  1 O1    0.11259 0.19499 0.54826
  2 O2    0.34439 0.23526 0.65923
  3 O3    0.36003 0.35706 0.98553
  4 O4    0.68585 0.75548 0.82088
  5 O5    0.18238 0.64227 0.75102
  6 O6    0.92194 0.79311 0.93076
  7 O7    0.63399 0.14464 0.81654
  8 O8    0.79213 0.28963 0.91058
  9 O9    0.84560 0.34844 0.72686
 10 O10   0.23108 0.71760 0.56720
 11 O11   0.67649 0.61588 0.00005
 12 O12   0.40476 0.84009 0.66663
 13 O13   0.02864 0.28410 0.03120
 14 O14   0.29086 0.16056 0.14665
 15 O15   0.35187 0.37963 0.48095
 16 O16   0.73614 0.85134 0.33870
 17 O17   0.18709 0.63537 0.25923
 18 O18   0.99621 0.69938 0.45212
 19 O19   0.54718 0.22521 0.28625
 20 O20   0.79848 0.22977 0.39642
 21 O21   0.83722 0.36560 0.21748
 22 O22   0.22855 0.78089 0.08213
 23 O23   0.66095 0.63525 0.48980
 24 O24   0.48031 0.77500 0.19444
 25 F1    0.27663 0.00139 0.85464
 26 F2    0.75180 0.99302 0.62440
 27 F3    0.27449 0.99139 0.35646
 28 F4    0.75004 0.00588 0.12218
 29 K1    0.51603 0.98033 0.99475
 30 K2    0.69729 0.31499 0.57055
 31 K3    0.01681 0.99476 0.73759
 32 K4    0.16640 0.32903 0.83292
 33 K5    0.33148 0.67995 0.90742
 34 K6    0.50084 0.01610 0.48690
 35 K7    0.01503 0.00188 0.23578
 36 K8    0.87180 0.68230 0.14162
 37 K9    0.01073 0.01407 0.98457
 38 K10   0.00498 0.98357 0.48866
 39 K11   0.85881 0.66468 0.64608
 40 K12   0.15605 0.31706 0.33558
 41 Ca1   0.51596 0.99596 0.74033
 42 Ca2   0.51383 0.00034 0.24049
 43 Se1   0.83732 0.65181 0.90133
 44 Se2   0.19182 0.33841 0.57896
 45 Se3   0.35777 0.66176 0.66190
 46 Se4   0.66917 0.32991 0.81553
 47 Se5   0.19311 0.33847 0.07927
 48 Se6   0.35728 0.65512 0.16566
 49 Se7   0.66794 0.34915 0.31205
 50 Se8   0.82863 0.66318 0.39733
 51 Pb1   0.33475 0.65505 0.41336
 52 Pb2   0.68907 0.34140 0.06688
```

(This table is printed above, under “NMR shieldings of K6CaPbSe4O12F2, polymorph F1”.)

The main run is in r²SCAN, on a 4×3×2 mesh of k-points. Its settings, its last cycles and its gradients are:

```
ENCUT = 600
LASPH = True
EDIFF = 1.0399999999999999e-05
ISMEAR = 0
SIGMA = 0.03
METAGGA = R2SCAN
LEFG = True

       N       E                     dE             d eps       ncg     rms          rms(c)
DAV:   7    -0.603726510408E+03    0.47537E-04   -0.24023E-04 10890   0.117E-01    0.764E-02
DAV:   8    -0.603726511453E+03   -0.10456E-05   -0.11824E-04  9790   0.567E-02    0.239E-02
DAV:   9    -0.603726509320E+03    0.21334E-05   -0.13564E-05  5360   0.300E-02
   1 F= -.60372651E+03 E0= -.60372651E+03  d E =-.903652-139

Electric field gradients (V/A^2)
---------------------------------------------------------------------
 ion       V_xx      V_yy      V_zz      V_xy      V_xz      V_yz
---------------------------------------------------------------------
   1      -4.527    51.902   -47.375    93.664    36.168    39.872
   2      18.726   -39.737    21.010   -45.989    86.115   -55.130
   3      17.535   -78.593    61.058   -10.217   -94.452    10.697
   4      17.648   -39.547    21.899   -46.673    85.077   -55.965
   5      27.207   -74.459    47.253    -4.394  -102.452    12.894
   6       1.104    45.854   -46.959    94.480    36.209    36.840
   7     -43.609   108.151   -64.543    71.578    -0.457    -1.779
   8      -0.491   -72.113    72.604   -10.894    93.284    -0.621
   9      28.020   -72.783    44.763    -5.072  -103.058    13.441
  10      -3.797   -67.201    70.998   -21.258    91.660   -10.866
  11     -10.555   -49.173    59.728     0.734   -98.058   -12.648
  12     -35.216    99.749   -64.532    79.282     2.825     7.035
  13      91.026   -45.428   -45.598    55.856    62.096    33.251
  14     -51.280    60.945    -9.664   -45.032    30.179   -89.328
  15      -9.373   -49.013    58.385     5.744   -98.313   -16.750
  16     -55.168    80.870   -25.702   -39.038    21.737   -82.772
  17      20.026   -77.876    57.850    -6.103   -93.100    13.857
  18      90.007   -57.159   -32.848    44.708    72.249    29.913
  19      31.731    20.625   -52.356   100.286    30.238    27.707
  20      -5.536   -24.244    29.779   -47.595    77.623   -71.708
  21      16.862   -77.747    60.885    -8.692   -91.594    18.113
  22     -10.072   -16.692    26.764   -50.221    74.242   -74.904
  23      21.775   -79.807    58.032    -4.942   -95.578     1.762
  24      34.227    16.718   -50.945    98.894    34.554    29.586
  25      -0.030    -0.495     0.525    -1.881     6.851     1.921
  26      -0.380    -0.641     1.021    -1.935     6.862     1.435
  27      -2.180     6.085    -3.905     2.542     2.480    -3.847
  28      -3.358     6.092    -2.734     2.049     2.394    -3.681
  29       8.560     4.149   -12.709    -3.024     3.981     3.961
  30       2.629    -0.911    -1.718    -2.942    -7.447     3.420
  31      -4.650    -0.344     4.994    11.118    -0.812     4.394
  32       7.864    -2.980    -4.884    -2.349     2.858    -1.153
  33      -0.581    -2.353     2.934    -3.155    -5.994     3.059
  34       8.917     3.387   -12.304     1.558     4.477     0.929
  35     -15.270     5.002    10.268   -12.838     6.275     6.908
  36     -11.381    -1.982    13.363    -4.394     1.274     8.222
  37       9.421   -15.198     5.777     4.471     7.470    -1.347
  38       9.401   -12.361     2.960     7.314     8.759     2.942
  39       8.919    -2.449    -6.471    -1.627     4.449    -1.489
  40     -12.623    -0.589    13.213    -3.945     2.775     7.549
  41       2.315     1.371    -3.685    -0.326    11.089    -9.631
  42      -1.829     3.518    -1.689     4.578     2.757    -2.565
  43      84.319  -248.335   164.016   172.805    29.605  -118.098
  44      76.337  -235.593   159.256   178.654    37.673  -123.079
  45     -22.936  -138.801   161.737   245.635    29.033   -15.578
  46     -50.911  -111.193   162.105   250.755    14.418     1.837
  47     164.546  -216.866    52.320    30.111    29.061  -206.917
  48     120.482  -248.593   128.111   161.671    30.927   -88.881
  49     117.061  -251.457   134.396   165.971    23.025   -77.386
  50     164.771  -175.760    10.989    15.795    20.983  -229.817
  51       6.462    62.555   -69.018   -46.149    97.925    56.323
  52       1.274    57.023   -58.297   -52.438   102.289    63.857
```

For an error bar it is repeated in LAK, on a 4×3×2 mesh of k-points. Its settings, its last cycles and its gradients are:

```
ENCUT = 600
LASPH = True
EDIFF = 1.0399999999999999e-05
ISMEAR = 0
SIGMA = 0.03
METAGGA = LAK
LEFG = True

       N       E                     dE             d eps       ncg     rms          rms(c)
DAV:   7     0.331458780853E+01   -0.36010E-04   -0.26389E-04 10680   0.781E-02    0.353E-02
DAV:   8     0.331461680463E+01    0.28996E-04   -0.57455E-05  7770   0.387E-02    0.160E-02
DAV:   9     0.331462649968E+01    0.96950E-05   -0.11747E-05  5450   0.237E-02
   1 F= 0.33146265E+01 E0= 0.33146265E+01  d E =-.129322-106

Electric field gradients (V/A^2)
---------------------------------------------------------------------
 ion       V_xx      V_yy      V_zz      V_xy      V_xz      V_yz
---------------------------------------------------------------------
   1      -5.483    52.590   -47.107    92.781    36.242    39.759
   2      19.207   -39.415    20.208   -45.961    85.902   -54.651
   3      14.665   -76.654    61.989   -11.083   -95.389    11.365
   4      18.090   -39.168    21.079   -46.613    84.848   -55.488
   5      27.855   -73.831    45.976    -5.073  -102.369    13.422
   6       0.192    46.658   -46.849    93.509    36.193    36.746
   7     -44.034   108.641   -64.607    69.955    -0.954    -2.601
   8       1.149   -71.282    70.133   -11.249    93.956    -2.533
   9      28.689   -71.987    43.298    -5.765  -102.955    13.822
  10      -2.200   -66.292    68.492   -21.548    92.217   -13.000
  11      -8.745   -51.683    60.428    -0.213   -97.743   -10.322
  12     -35.702   100.374   -64.672    77.810     2.262     6.283
  13      87.870   -43.463   -44.407    57.451    63.382    33.474
  14     -52.449    62.534   -10.085   -44.569    29.403   -88.145
  15      -7.562   -51.607    59.169     4.837   -98.036   -14.471
  16     -56.037    82.194   -26.157   -38.348    20.947   -81.465
  17      19.844   -76.082    56.238    -6.826   -94.819    13.571
  18      86.741   -55.207   -31.534    46.032    73.731    30.189
  19      31.965    21.128   -53.093    99.675    30.169    27.466
  20      -5.729   -23.290    29.019   -47.886    77.360   -71.396
  21      16.794   -76.028    59.234    -9.463   -93.366    17.743
  22     -10.456   -15.652    26.108   -50.545    74.002   -74.545
  23      18.702   -77.838    59.136    -5.729   -96.630     2.390
  24      34.561    17.136   -51.697    98.315    34.531    29.455
  25      -0.259     0.515    -0.257    -1.433     9.903     1.628
  26      -0.560     0.471     0.089    -1.529     9.921     1.137
  27      -1.042     4.837    -3.796     2.532     5.218    -2.844
  28      -2.213     4.728    -2.516     2.020     5.044    -2.792
  29       8.185     3.871   -12.056    -2.729     4.130     3.973
  30       2.737    -1.064    -1.673    -2.964    -7.198     2.953
  31      -4.216    -0.564     4.780    10.760    -0.532     4.100
  32       7.579    -3.072    -4.508    -2.147     2.854    -1.141
  33      -0.420    -2.435     2.855    -3.156    -5.774     2.687
  34       8.545     3.100   -11.645     1.641     4.610     1.073
  35     -14.538     4.787     9.751   -12.647     6.546     6.541
  36     -10.891    -2.045    12.936    -3.903     1.187     8.109
  37       9.379   -15.185     5.806     4.251     7.229    -1.184
  38       9.328   -12.270     2.942     7.219     8.557     3.135
  39       8.654    -2.559    -6.095    -1.474     4.370    -1.493
  40     -12.158    -0.624    12.782    -3.529     2.626     7.468
  41       2.334     1.301    -3.635    -0.504    11.237   -10.013
  42      -2.002     3.659    -1.656     4.973     2.495    -2.828
  43      85.358  -251.430   166.072   175.309    30.535  -118.765
  44      77.064  -238.196   161.131   181.327    38.702  -123.773
  45     -22.956  -139.836   162.792   248.081    28.914   -15.758
  46     -51.292  -111.707   162.999   253.145    14.084     1.881
  47     164.414  -217.573    53.159    29.399    28.851  -209.265
  48     122.405  -252.205   129.801   164.776    31.654   -90.957
  49     119.091  -255.334   136.242   169.024    23.691   -79.498
  50     164.552  -175.896    11.344    14.916    20.606  -232.468
  51       7.222    62.961   -70.183   -47.559    99.113    58.550
  52       1.151    57.405   -58.556   -54.156   103.563    65.725
```

At O5, atom 5 of the table, the tensor's principal values are -63.27, -77.63 and 140.90 V/Å². As 1 V/Å² is 10²⁰ V/m², Vzz = 14.090×10²¹ V/m², and η = |-6.327 − (-7.763)|/14.090 = 0.10. Its coupling is C_Q = eQVzz/h = 0.02418 × (-25.6) × (14.090) = -8.722 MHz.

| Site | Atoms | Vzz (10²¹ V/m²) | η |
| --- | --- | --- | --- |
| O1 | 1 | +13.708 ± 0.070 | 0.11 ± <0.01 |
| O2 | 1 | +13.527 ± 0.055 | 0.08 ± <0.01 |
| O3 | 1 | +13.723 ± 0.054 | 0.16 ± 0.03 |
| O4 | 1 | +13.512 ± 0.060 | 0.08 ± <0.01 |
| O5 | 1 | +14.090 ± 0.038 | 0.10 ± <0.01 |
| O6 | 1 | +13.507 ± 0.079 | 0.12 ± <0.01 |
| O7 | 1 | +13.660 ± 0.072 | 0.05 ± 0.01 |
| O8 | 1 | +13.646 ± 0.038 | 0.14 ± 0.01 |
| O9 | 1 | +14.062 ± 0.048 | 0.09 ± 0.01 |
| O10 | 1 | +13.476 ± 0.023 | 0.17 ± 0.02 |
| O11 | 1 | +12.940 ± 0.050 | 0.25 ± 0.03 |
| O12 | 1 | +13.666 ± 0.075 | 0.05 ± 0.01 |
| O13 | 1 | +13.755 ± 0.021 | 0.15 ± 0.02 |
| O14 | 1 | +13.728 ± 0.064 | 0.03 ± 0.01 |
| O15 | 1 | +13.010 ± 0.043 | 0.23 ± 0.03 |
| O16 | 1 | +13.644 ± 0.064 | 0.04 ± 0.01 |
| O17 | 1 | +13.494 ± 0.069 | 0.18 ± 0.03 |
| O18 | 1 | +13.791 ± 0.033 | 0.12 ± 0.02 |
| O19 | 1 | +13.557 ± 0.036 | 0.10 ± 0.01 |
| O20 | 1 | +13.731 ± 0.047 | 0.10 ± <0.01 |
| O21 | 1 | +13.488 ± 0.072 | 0.19 ± 0.03 |
| O22 | 1 | +13.741 ± 0.040 | 0.08 ± 0.01 |
| O23 | 1 | +13.728 ± 0.050 | 0.17 ± 0.03 |
| O24 | 1 | +13.582 ± 0.028 | 0.09 ± 0.01 |
| F1 | 1 | -0.762 ± 0.296 | 0.86 ± 0.04 |
| F2 | 1 | -0.743 ± 0.306 | 0.95 ± 0.10 |
| F3 | 1 | +0.768 ± 0.119 | 0.89 ± 0.56 |
| F4 | 1 | +0.755 ± 0.076 | 0.78 ± 0.41 |
| K1 | 1 | -1.450 ± 0.052 | 0.42 ± 0.02 |
| K2 | 1 | +1.000 ± 0.034 | 0.50 ± 0.03 |
| K3 | 1 | -1.444 ± 0.062 | 0.45 ± 0.01 |
| K4 | 1 | +0.901 ± 0.033 | 0.26 ± 0.02 |
| K5 | 1 | +0.908 ± 0.038 | 0.19 ± 0.03 |
| K6 | 1 | -1.323 ± 0.055 | 0.55 ± 0.03 |
| K7 | 1 | -2.372 ± 0.057 | 0.29 ± 0.04 |
| K8 | 1 | +1.695 ± 0.046 | 0.64 ± 0.05 |
| K9 | 1 | -1.633 ± 0.015 | 0.90 ± 0.01 |
| K10 | 1 | +1.750 ± 0.021 | 0.67 ± 0.01 |
| K11 | 1 | +1.041 ± 0.030 | 0.51 ± 0.02 |
| K12 | 1 | +1.657 ± 0.042 | 0.78 ± 0.04 |
| Ca1 | 1 | -1.571 ± 0.027 | 0.82 ± 0.03 |
| Ca2 | 1 | -0.701 ± 0.022 | 0.78 ± 0.08 |
| Se1 | 1 | -35.003 ± 0.436 | 0.14 ± <0.01 |
| Se2 | 1 | -34.888 ± 0.419 | 0.13 ± <0.01 |
| Se3 | 1 | -33.508 ± 0.302 | 0.08 ± <0.01 |
| Se4 | 1 | -33.375 ± 0.282 | 0.08 ± <0.01 |
| Se5 | 1 | -33.239 ± 0.220 | 0.07 ± <0.01 |
| Se6 | 1 | -32.877 ± 0.557 | 0.10 ± <0.01 |
| Se7 | 1 | -32.917 ± 0.570 | 0.11 ± <0.01 |
| Se8 | 1 | -33.169 ± 0.234 | 0.05 ± <0.01 |
| Pb1 | 1 | -15.990 ± 0.301 | 0.11 ± <0.01 |
| Pb2 | 1 | -16.566 ± 0.287 | 0.07 ± <0.01 |

| Site | Nucleus | C_Q (MHz) | Lines with no applied or hyperfine field (MHz) |
| --- | --- | --- | --- |
| O1 | ¹⁷O | -8.49 ± 0.04 | 1.29, 2.54 |
| O2 | ¹⁷O | -8.37 ± 0.03 | 1.27, 2.51 |
| O3 | ¹⁷O | -8.49 ± 0.03 | 1.31, 2.54 |
| O4 | ¹⁷O | -8.36 ± 0.04 | 1.26, 2.51 |
| O5 | ¹⁷O | -8.72 ± 0.02 | 1.32, 2.61 |
| O6 | ¹⁷O | -8.36 ± 0.05 | 1.27, 2.50 |
| O7 | ¹⁷O | -8.46 ± 0.04 | 1.27, 2.54 |
| O8 | ¹⁷O | -8.45 ± 0.02 | 1.29, 2.52 |
| O9 | ¹⁷O | -8.70 ± 0.03 | 1.32, 2.61 |
| O10 | ¹⁷O | -8.34 ± 0.01 | 1.29, 2.49 |
| O11 | ¹⁷O | -8.01 ± 0.03 | 1.28, 2.37 |
| O12 | ¹⁷O | -8.46 ± 0.05 | 1.27, 2.54 |
| O13 | ¹⁷O | -8.51 ± 0.01 | 1.31, 2.54 |
| O14 | ¹⁷O | -8.50 ± 0.04 | 1.28, 2.55 |
| O15 | ¹⁷O | -8.05 ± 0.03 | 1.28, 2.39 |
| O16 | ¹⁷O | -8.45 ± 0.04 | 1.27, 2.53 |
| O17 | ¹⁷O | -8.35 ± 0.04 | 1.30, 2.49 |
| O18 | ¹⁷O | -8.54 ± 0.02 | 1.30, 2.55 |
| O19 | ¹⁷O | -8.39 ± 0.02 | 1.27, 2.51 |
| O20 | ¹⁷O | -8.50 ± 0.03 | 1.29, 2.54 |
| O21 | ¹⁷O | -8.35 ± 0.04 | 1.30, 2.49 |
| O22 | ¹⁷O | -8.51 ± 0.02 | 1.29, 2.55 |
| O23 | ¹⁷O | -8.50 ± 0.03 | 1.31, 2.53 |
| O24 | ¹⁷O | -8.41 ± 0.02 | 1.27, 2.52 |
| K1 | ³⁹K | -2.11 ± 0.08 | 1.09 |
| K2 | ³⁹K | +1.46 ± 0.05 | 0.76 |
| K3 | ³⁹K | -2.10 ± 0.09 | 1.09 |
| K4 | ³⁹K | +1.31 ± 0.05 | 0.66 |
| K5 | ³⁹K | +1.32 ± 0.06 | 0.67 |
| K6 | ³⁹K | -1.93 ± 0.08 | 1.01 |
| K7 | ³⁹K | -3.46 ± 0.08 | 1.75 |
| K8 | ³⁹K | +2.47 ± 0.07 | 1.32 |
| K9 | ³⁹K | -2.38 ± 0.02 | 1.34 |
| K10 | ³⁹K | +2.55 ± 0.03 | 1.37 |
| K11 | ³⁹K | +1.52 ± 0.04 | 0.79 |
| K12 | ³⁹K | +2.42 ± 0.06 | 1.32 |
| Ca1 | ⁴³Ca | +1.55 ± 0.03 | 0.26, 0.20, 0.31 |
| Ca2 | ⁴³Ca | +0.692 ± 0.022 | 0.111, 0.090, 0.138 |

### K6CaPbSe4O12F2, polymorph F1, ordering F1-1

Within 0.02 Å its space group is P1, and its cell of 52 atoms has these vectors in Å, which fix x, y and z: a₁ = (7.3455, 0.0099, 0.0256); a₂ = (2.2514, 8.4293, -0.0007); a₃ = (2.3842, 2.7764, 14.2551). Each atom's number in VASP's tables for this cell (a supercell has its own), its site and its fractional coordinates are:

```
  1 O1    0.04493 0.22418 0.53342
  2 O2    0.29396 0.21594 0.64758
  3 O3    0.34518 0.35485 0.97859
  4 O4    0.73406 0.71166 0.81744
  5 O5    0.16467 0.63838 0.74232
  6 O6    0.89571 0.84772 0.91480
  7 O7    0.60206 0.20364 0.79921
  8 O8    0.84113 0.23848 0.90788
  9 O9    0.84961 0.37936 0.72900
 10 O10   0.23597 0.83776 0.58287
 11 O11   0.68184 0.64410 0.00131
 12 O12   0.49670 0.71037 0.69877
 13 O13   0.12358 0.15596 0.06185
 14 O14   0.29483 0.27829 0.16225
 15 O15   0.34156 0.35934 0.47032
 16 O16   0.72934 0.77110 0.33271
 17 O17   0.17373 0.61797 0.24820
 18 O18   0.98084 0.76950 0.44432
 19 O19   0.53089 0.29732 0.27662
 20 O20   0.78763 0.14794 0.39245
 21 O21   0.86841 0.35698 0.23888
 22 O22   0.18547 0.76106 0.06968
 23 O23   0.68880 0.63069 0.51074
 24 O24   0.41829 0.79822 0.18083
 25 F1    0.25030 0.99434 0.87444
 26 F2    0.77618 0.99063 0.60688
 27 F3    0.25124 0.00522 0.37240
 28 F4    0.77583 0.00255 0.10489
 29 K1    0.51110 0.99991 0.99088
 30 K2    0.65441 0.31427 0.58692
 31 K3    0.00846 0.01545 0.73494
 32 K4    0.19489 0.31601 0.82207
 33 K5    0.51310 0.98358 0.74317
 34 K6    0.36022 0.66736 0.89590
 35 K7    0.51171 0.99537 0.49223
 36 K8    0.37129 0.67949 0.39355
 37 K9    0.66785 0.33061 0.08284
 38 K10   0.02514 0.98114 0.24231
 39 K11   0.83024 0.68078 0.15792
 40 K12   0.52067 0.01288 0.23978
 41 Ca1   0.01194 0.99942 0.98908
 42 Ca2   0.01247 0.99680 0.48881
 43 Se1   0.85770 0.66462 0.91264
 44 Se2   0.16909 0.34243 0.56307
 45 Se3   0.33266 0.65831 0.64926
 46 Se4   0.68967 0.34397 0.82804
 47 Se5   0.16941 0.33453 0.06728
 48 Se6   0.33555 0.65630 0.15048
 49 Se7   0.69837 0.33457 0.33091
 50 Se8   0.85848 0.64829 0.41655
 51 Pb1   0.83622 0.65465 0.66221
 52 Pb2   0.19243 0.34167 0.31580
```

(This table is printed above, under “NMR shieldings of K6CaPbSe4O12F2, polymorph F1”.)

The main run is in r²SCAN, on a 4×3×2 mesh of k-points. Its settings, its last cycles and its gradients are:

```
ENCUT = 600
LASPH = True
EDIFF = 1.0399999999999999e-05
ISMEAR = 0
SIGMA = 0.03
METAGGA = R2SCAN
LEFG = True

       N       E                     dE             d eps       ncg     rms          rms(c)
DAV:   7    -0.603732145805E+03    0.55473E-04   -0.27453E-04 10760   0.128E-01    0.808E-02
DAV:   8    -0.603732148135E+03   -0.23301E-05   -0.13573E-04  9780   0.599E-02    0.230E-02
DAV:   9    -0.603732145976E+03    0.21590E-05   -0.13851E-05  5470   0.298E-02
   1 F= -.60373215E+03 E0= -.60373215E+03  d E =-.116977-117

Electric field gradients (V/A^2)
---------------------------------------------------------------------
 ion       V_xx      V_yy      V_zz      V_xy      V_xz      V_yz
---------------------------------------------------------------------
   1      35.346    14.718   -50.065    98.432    35.883    30.439
   2     -13.212   -16.676    29.888   -48.270    73.027   -76.414
   3      28.197   -74.796    46.599    -3.863  -102.387    11.977
   4      -2.920   -70.147    73.067   -15.498    92.849    -5.288
   5      19.852   -79.036    59.183    -9.189   -94.959     9.231
   6     -41.623   106.278   -64.655    73.400     1.289     3.051
   7       3.798    44.438   -48.236    95.553    35.943    35.460
   8      16.758   -38.024    21.266   -47.877    84.003   -57.164
   9     -11.688   -49.049    60.738     1.388   -97.352   -12.183
  10     -51.934    63.413   -11.479   -44.633    29.316   -88.917
  11      27.945   -73.971    46.026    -3.715  -102.691    11.987
  12      90.121   -47.455   -42.666    54.078    64.078    33.139
  13     -35.992   100.439   -64.447    78.403     3.457     8.000
  14      -5.407   -66.693    72.101   -21.435    91.652   -11.201
  15      21.320   -77.521    56.201    -8.253   -93.366    15.681
  16      -7.917   -20.777    28.693   -48.404    75.686   -73.552
  17      -8.398   -49.059    57.457     4.059   -98.415   -14.751
  18      33.540    17.545   -51.084    99.367    33.261    29.385
  19      90.482   -56.900   -33.582    44.984    71.716    29.702
  20     -56.061    76.719   -20.658   -37.841    22.780   -86.357
  21      22.519   -79.205    56.686    -8.008   -95.712     6.345
  22      15.865   -38.891    23.026   -46.151    85.039   -56.810
  23      17.673   -78.028    60.355    -8.079   -92.212    16.886
  24      -1.057    48.738   -47.681    94.495    36.157    38.571
  25       0.220    -0.789     0.569    -1.866     6.920     1.975
  26      -2.901     6.070    -3.170     2.195     2.388    -3.435
  27      -2.083     6.041    -3.958     2.404     2.322    -3.855
  28      -0.056    -0.818     0.874    -1.956     6.908     1.428
  29      -4.903     0.186     4.718    10.842    -0.685     4.697
  30     -11.023    -2.165    13.187    -4.020     0.682     7.844
  31       8.303     3.303   -11.605    -3.159     3.711     3.308
  32      -0.595    -2.273     2.868    -2.994    -5.788     3.513
  33       8.971   -14.402     5.430     5.835     7.043    -0.487
  34       8.877    -3.497    -5.380    -1.983     3.249    -0.514
  35     -15.194     4.343    10.852   -13.288     7.257     7.292
  36     -12.259    -0.624    12.883    -3.348     2.311     7.561
  37       9.259    -3.002    -6.257    -1.573     4.154    -0.428
  38       8.742     2.427   -11.168     0.239     3.562     1.565
  39       1.317    -1.412     0.095    -2.267    -7.506     3.074
  40       8.946   -12.485     3.539     7.961     7.920     3.136
  41       1.988     1.219    -3.208    -0.806    10.945    -9.680
  42      -1.667     2.520    -0.853     4.572     3.596    -2.547
  43     -42.365  -119.779   162.144   249.078    21.581    -5.692
  44     123.688  -253.657   129.969   158.454    28.402   -85.132
  45     163.838  -211.052    47.214    30.188    29.375  -210.613
  46      88.863  -251.837   162.974   167.627    29.749  -120.360
  47     -24.724  -137.287   162.011   245.626    29.821   -15.543
  48      81.768  -243.299   161.531   174.423    33.692  -120.309
  49     164.553  -188.554    24.000    15.330    19.792  -224.290
  50     120.114  -251.802   131.688   162.398    25.567   -83.312
  51       4.584    56.200   -60.784   -49.471    99.976    59.683
  52       9.923    60.896   -70.819   -44.486    96.179    54.422
```

For an error bar it is repeated in LAK, on a 4×3×2 mesh of k-points. Its settings, its last cycles and its gradients are:

```
ENCUT = 600
LASPH = True
EDIFF = 1.0399999999999999e-05
ISMEAR = 0
SIGMA = 0.03
METAGGA = LAK
LEFG = True

       N       E                     dE             d eps       ncg     rms          rms(c)
DAV:   7     0.330903543214E+01   -0.36267E-04   -0.26174E-04 10710   0.774E-02    0.350E-02
DAV:   8     0.330906441768E+01    0.28986E-04   -0.58098E-05  7780   0.388E-02    0.161E-02
DAV:   9     0.330907383123E+01    0.94135E-05   -0.11308E-05  5460   0.232E-02
   1 F= 0.33090738E+01 E0= 0.33090738E+01  d E =-.261275-106

Electric field gradients (V/A^2)
---------------------------------------------------------------------
 ion       V_xx      V_yy      V_zz      V_xy      V_xz      V_yz
---------------------------------------------------------------------
   1      35.619    15.172   -50.791    97.896    35.872    30.326
   2     -13.595   -15.621    29.216   -48.551    72.779   -76.033
   3      28.842   -74.093    45.250    -4.552  -102.282    12.491
   4      -1.241   -69.398    70.638   -15.839    93.468    -7.265
   5      17.028   -77.166    60.138   -10.062   -95.920     9.916
   6     -42.135   106.812   -64.677    71.813     0.753     2.239
   7       2.812    45.180   -47.992    94.624    35.978    35.330
   8      17.144   -37.585    20.441   -47.817    83.770   -56.689
   9      -9.933   -51.556    61.489     0.435   -97.052    -9.843
  10     -53.013    65.012   -12.000   -44.134    28.524   -87.736
  11      28.570   -73.269    44.699    -4.423  -102.599    12.413
  12      86.951   -45.560   -41.391    55.626    65.414    33.400
  13     -36.524   101.028   -64.504    76.862     2.889     7.228
  14      -3.748   -65.838    69.585   -21.720    92.192   -13.333
  15      21.207   -75.830    54.623    -8.955   -95.064    15.414
  16      -8.211   -19.809    28.020   -48.687    75.394   -73.197
  17      -6.508   -51.671    58.180     3.153   -98.161   -12.432
  18      33.864    17.950   -51.814    98.772    33.202    29.163
  19      87.321   -54.972   -32.349    46.347    73.191    29.994
  20     -57.060    78.146   -21.085   -37.146    22.008   -85.060
  21      19.390   -77.216    57.826    -8.800   -96.750     6.951
  22      16.363   -38.578    22.215   -46.068    84.830   -56.328
  23      17.518   -76.324    58.806    -8.854   -93.946    16.548
  24      -2.092    49.633   -47.540    93.651    36.220    38.457
  25       0.053     0.224    -0.277    -1.418    10.003     1.713
  26      -1.684     4.695    -3.011     2.175     5.057    -2.483
  27      -0.906     4.804    -3.898     2.380     5.049    -2.851
  28      -0.169     0.208    -0.040    -1.550     9.971     1.155
  29      -4.453    -0.063     4.516    10.486    -0.418     4.380
  30     -10.542    -2.188    12.730    -3.544     0.620     7.734
  31       7.929     3.048   -10.977    -2.855     3.864     3.336
  32      -0.392    -2.413     2.805    -3.003    -5.562     3.129
  33       8.937   -14.387     5.450     5.647     6.806    -0.286
  34       8.579    -3.588    -4.991    -1.807     3.233    -0.539
  35     -14.473     4.157    10.317   -13.104     7.514     6.929
  36     -11.800    -0.662    12.462    -2.931     2.183     7.469
  37       8.977    -3.084    -5.893    -1.437     4.088    -0.458
  38       8.373     2.191   -10.564     0.375     3.728     1.690
  39       1.435    -1.541     0.106    -2.281    -7.238     2.635
  40       8.895   -12.413     3.518     7.868     7.695     3.356
  41       1.996     1.167    -3.163    -1.007    11.104   -10.073
  42      -1.786     2.610    -0.824     4.948     3.364    -2.820
  43     -42.532  -120.595   163.127   251.502    21.283    -5.711
  44     125.772  -257.525   131.754   161.369    29.089   -87.222
  45     163.712  -211.653    47.941    29.509    29.185  -213.039
  46      89.794  -254.784   164.989   170.139    30.629  -121.025
  47     -24.600  -138.430   163.030   247.933    29.645   -15.718
  48      82.786  -246.279   163.494   176.944    34.634  -121.066
  49     164.353  -188.880    24.527    14.479    19.418  -226.932
  50     122.040  -255.531   133.491   165.635    26.299   -85.428
  51       4.487    56.874   -61.362   -51.044   101.349    61.615
  52      10.661    61.444   -72.105   -45.816    97.395    56.590
```

At O3, atom 3 of the table, the tensor's principal values are -63.17, -77.63 and 140.81 V/Å². As 1 V/Å² is 10²⁰ V/m², Vzz = 14.081×10²¹ V/m², and η = |-6.317 − (-7.763)|/14.081 = 0.10. Its coupling is C_Q = eQVzz/h = 0.02418 × (-25.6) × (14.081) = -8.716 MHz.

| Site | Atoms | Vzz (10²¹ V/m²) | η |
| --- | --- | --- | --- |
| O1 | 1 | +13.590 ± 0.025 | 0.09 ± 0.01 |
| O2 | 1 | +13.729 ± 0.046 | 0.09 ± 0.01 |
| O3 | 1 | +14.081 ± 0.045 | 0.10 ± <0.01 |
| O4 | 1 | +13.622 ± 0.029 | 0.15 ± 0.01 |
| O5 | 1 | +13.727 ± 0.054 | 0.16 ± 0.03 |
| O6 | 1 | +13.658 ± 0.075 | 0.05 ± 0.01 |
| O7 | 1 | +13.552 ± 0.082 | 0.12 ± <0.01 |
| O8 | 1 | +13.502 ± 0.062 | 0.08 ± <0.01 |
| O9 | 1 | +12.905 ± 0.052 | 0.25 ± 0.03 |
| O10 | 1 | +13.750 ± 0.064 | 0.03 ± 0.01 |
| O11 | 1 | +14.067 ± 0.044 | 0.10 ± 0.01 |
| O12 | 1 | +13.725 ± 0.020 | 0.14 ± 0.02 |
| O13 | 1 | +13.653 ± 0.083 | 0.05 ± 0.01 |
| O14 | 1 | +13.509 ± 0.026 | 0.17 ± 0.02 |
| O15 | 1 | +13.516 ± 0.074 | 0.18 ± 0.03 |
| O16 | 1 | +13.710 ± 0.049 | 0.10 ± 0.01 |
| O17 | 1 | +12.946 ± 0.051 | 0.24 ± 0.03 |
| O18 | 1 | +13.577 ± 0.035 | 0.09 ± 0.01 |
| O19 | 1 | +13.786 ± 0.027 | 0.12 ± 0.02 |
| O20 | 1 | +13.726 ± 0.063 | 0.04 ± 0.01 |
| O21 | 1 | +13.729 ± 0.052 | 0.16 ± 0.03 |
| O22 | 1 | +13.516 ± 0.059 | 0.09 ± <0.01 |
| O23 | 1 | +13.523 ± 0.073 | 0.19 ± 0.03 |
| O24 | 1 | +13.660 ± 0.062 | 0.11 ± <0.01 |
| F1 | 1 | -0.761 ± 0.296 | 0.92 ± 0.05 |
| F2 | 1 | +0.739 ± 0.089 | 0.81 ± 0.47 |
| F3 | 1 | +0.761 ± 0.107 | 0.86 ± 0.52 |
| F4 | 1 | -0.739 ± 0.303 | 0.99 ± 0.09 |
| K1 | 1 | -1.414 ± 0.063 | 0.51 ± 0.01 |
| K2 | 1 | +1.652 ± 0.048 | 0.59 ± 0.05 |
| K3 | 1 | -1.317 ± 0.049 | 0.52 ± 0.02 |
| K4 | 1 | +0.905 ± 0.038 | 0.10 ± 0.02 |
| K5 | 1 | -1.600 ± 0.015 | 0.89 ± 0.01 |
| K6 | 1 | +0.990 ± 0.032 | 0.23 ± 0.03 |
| K7 | 1 | -2.463 ± 0.055 | 0.27 ± 0.04 |
| K8 | 1 | +1.629 ± 0.042 | 0.71 ± 0.04 |
| K9 | 1 | +1.050 ± 0.030 | 0.39 ± 0.03 |
| K10 | 1 | -1.194 ± 0.049 | 0.57 ± 0.02 |
| K11 | 1 | +0.953 ± 0.037 | 0.46 ± 0.03 |
| K12 | 1 | +1.697 ± 0.020 | 0.78 ± 0.01 |
| Ca1 | 1 | -1.526 ± 0.028 | 0.90 ± 0.03 |
| Ca2 | 1 | -0.751 ± 0.024 | 0.45 ± 0.06 |
| Se1 | 1 | -33.382 ± 0.292 | 0.08 ± <0.01 |
| Se2 | 1 | -32.891 ± 0.562 | 0.10 ± <0.01 |
| Se3 | 1 | -33.231 ± 0.223 | 0.07 ± <0.01 |
| Se4 | 1 | -34.985 ± 0.424 | 0.14 ± <0.01 |
| Se5 | 1 | -33.490 ± 0.289 | 0.08 ± <0.01 |
| Se6 | 1 | -34.920 ± 0.433 | 0.14 ± <0.01 |
| Se7 | 1 | -33.159 ± 0.238 | 0.05 ± <0.01 |
| Se8 | 1 | -32.915 ± 0.574 | 0.11 ± <0.01 |
| Pb1 | 1 | -16.087 ± 0.303 | 0.07 ± <0.01 |
| Pb2 | 1 | -15.721 ± 0.305 | 0.10 ± <0.01 |

| Site | Nucleus | C_Q (MHz) | Lines with no applied or hyperfine field (MHz) |
| --- | --- | --- | --- |
| O1 | ¹⁷O | -8.41 ± 0.02 | 1.27, 2.52 |
| O2 | ¹⁷O | -8.50 ± 0.03 | 1.29, 2.55 |
| O3 | ¹⁷O | -8.72 ± 0.03 | 1.32, 2.61 |
| O4 | ¹⁷O | -8.43 ± 0.02 | 1.30, 2.52 |
| O5 | ¹⁷O | -8.50 ± 0.03 | 1.31, 2.54 |
| O6 | ¹⁷O | -8.45 ± 0.05 | 1.27, 2.53 |
| O7 | ¹⁷O | -8.39 ± 0.05 | 1.28, 2.51 |
| O8 | ¹⁷O | -8.36 ± 0.04 | 1.26, 2.50 |
| O9 | ¹⁷O | -7.99 ± 0.03 | 1.28, 2.37 |
| O10 | ¹⁷O | -8.51 ± 0.04 | 1.28, 2.55 |
| O11 | ¹⁷O | -8.71 ± 0.03 | 1.32, 2.61 |
| O12 | ¹⁷O | -8.50 ± 0.01 | 1.30, 2.54 |
| O13 | ¹⁷O | -8.45 ± 0.05 | 1.27, 2.53 |
| O14 | ¹⁷O | -8.36 ± 0.02 | 1.29, 2.49 |
| O15 | ¹⁷O | -8.37 ± 0.05 | 1.30, 2.49 |
| O16 | ¹⁷O | -8.49 ± 0.03 | 1.29, 2.54 |
| O17 | ¹⁷O | -8.01 ± 0.03 | 1.27, 2.38 |
| O18 | ¹⁷O | -8.40 ± 0.02 | 1.27, 2.52 |
| O19 | ¹⁷O | -8.53 ± 0.02 | 1.30, 2.55 |
| O20 | ¹⁷O | -8.50 ± 0.04 | 1.28, 2.55 |
| O21 | ¹⁷O | -8.50 ± 0.03 | 1.31, 2.54 |
| O22 | ¹⁷O | -8.37 ± 0.04 | 1.27, 2.51 |
| O23 | ¹⁷O | -8.37 ± 0.05 | 1.30, 2.49 |
| O24 | ¹⁷O | -8.46 ± 0.04 | 1.28, 2.53 |
| K1 | ³⁹K | -2.06 ± 0.09 | 1.08 |
| K2 | ³⁹K | +2.41 ± 0.07 | 1.27 |
| K3 | ³⁹K | -1.92 ± 0.07 | 1.00 |
| K4 | ³⁹K | +1.32 ± 0.06 | 0.66 |
| K5 | ³⁹K | -2.33 ± 0.02 | 1.31 |
| K6 | ³⁹K | +1.44 ± 0.05 | 0.73 |
| K7 | ³⁹K | -3.59 ± 0.08 | 1.82 |
| K8 | ³⁹K | +2.37 ± 0.06 | 1.28 |
| K9 | ³⁹K | +1.53 ± 0.04 | 0.78 |
| K10 | ³⁹K | -1.74 ± 0.07 | 0.92 |
| K11 | ³⁹K | +1.39 ± 0.05 | 0.72 |
| K12 | ³⁹K | +2.47 ± 0.03 | 1.36 |
| Ca1 | ⁴³Ca | +1.51 ± 0.03 | 0.27, 0.20, 0.29 |
| Ca2 | ⁴³Ca | +0.741 ± 0.024 | 0.083, 0.099, 0.155 |

### K2SeO3, a competing phase

Within 0.02 Å its space group is P-3, and its cell of 12 atoms has these vectors in Å, which fix x, y and z: a₁ = (6.0943, 0.0000, 0.0000); a₂ = (-3.0472, 5.2778, 0.0000); a₃ = (0.0000, 0.0000, 6.8509). Each atom's number in VASP's tables for this cell (a supercell has its own), its site and its fractional coordinates are:

(This output is printed above, under “NMR shieldings of K6CaPbSe4O12F2, polymorph F1”.)

(This table is printed above, under “NMR shieldings of K6CaPbSe4O12F2, polymorph F1”.)

The main run is in r²SCAN, on a 5×5×4 mesh of k-points. Its settings, its last cycles and its gradients are:

```
ENCUT = 600
LASPH = True
EDIFF = 2.4e-06
ISMEAR = 0
SIGMA = 0.03
METAGGA = R2SCAN
LEFG = True

       N       E                     dE             d eps       ncg     rms          rms(c)
DAV:   7    -0.117915201102E+03    0.37725E-06   -0.77111E-05  3156   0.685E-02    0.735E-02
DAV:   8    -0.117915213880E+03   -0.12778E-04   -0.39815E-05  3108   0.503E-02    0.278E-02
DAV:   9    -0.117915211701E+03    0.21792E-05   -0.22406E-06  1732   0.170E-02
   1 F= -.11791521E+03 E0= -.11791521E+03  d E =-.473628E-29

Electric field gradients (V/A^2)
---------------------------------------------------------------------
 ion       V_xx      V_yy      V_zz      V_xy      V_xz      V_yz
---------------------------------------------------------------------
   1      15.097    14.131   -29.228   -78.916    61.396   -59.099
   2     -53.974    83.202   -29.228    39.041    20.483    82.720
   3      82.716   -53.489   -29.227    39.879   -81.879   -23.621
   4      15.096    14.131   -29.228   -78.917    61.396   -59.099
   5      82.717   -53.489   -29.228    39.880   -81.879   -23.622
   6     -53.973    83.201   -29.227    39.041    20.483    82.720
   7       5.497     5.497   -10.994    -0.000    -0.000    -0.000
   8      -2.786    -2.786     5.573     0.000     0.000     0.000
   9       2.031     2.031    -4.063    -0.000    -0.000    -0.000
  10      -2.787    -2.786     5.573     0.000    -0.000    -0.000
  11     163.353   163.352  -326.705    -0.000    -0.000    -0.001
  12     163.352   163.353  -326.705    -0.000     0.000     0.001
```

For an error bar it is repeated in LAK, on a 5×5×4 mesh of k-points. Its settings, its last cycles and its gradients are:

```
ENCUT = 600
LASPH = True
EDIFF = 2.4e-06
ISMEAR = 0
SIGMA = 0.03
METAGGA = LAK
LEFG = True

       N       E                     dE             d eps       ncg     rms          rms(c)
DAV:   9    -0.192072475880E+02   -0.21813E-05   -0.37249E-05  2900   0.502E-02    0.108E-02
DAV:  10    -0.192072442024E+02    0.33856E-05   -0.41903E-06  1748   0.246E-02    0.307E-03
DAV:  11    -0.192072432783E+02    0.92404E-06   -0.39631E-06  1748   0.155E-02
   1 F= -.19207243E+02 E0= -.19207243E+02  d E =-.123753E-17

Electric field gradients (V/A^2)
---------------------------------------------------------------------
 ion       V_xx      V_yy      V_zz      V_xy      V_xz      V_yz
---------------------------------------------------------------------
   1      14.611    13.893   -28.504   -78.499    61.621   -59.256
   2     -53.912    82.417   -28.505    38.940    20.507    82.994
   3      82.055   -53.552   -28.504    39.562   -82.128   -23.737
   4      14.610    13.894   -28.504   -78.500    61.621   -59.257
   5      82.056   -53.552   -28.504    39.563   -82.129   -23.738
   6     -53.911    82.415   -28.504    38.940    20.507    82.993
   7       5.402     5.402   -10.804    -0.000     0.000    -0.000
   8      -2.512    -2.512     5.024    -0.000     0.000     0.000
   9       2.019     2.019    -4.039    -0.000     0.000    -0.000
  10      -2.512    -2.512     5.024     0.000    -0.000    -0.000
  11     164.007   164.006  -328.013    -0.000    -0.000    -0.001
  12     164.006   164.007  -328.013    -0.000     0.000     0.001
```

At O1, atom 1 of the table, the tensor's principal values are -64.14, -73.03 and 137.17 V/Å². As 1 V/Å² is 10²⁰ V/m², Vzz = 13.717×10²¹ V/m², and η = |-6.414 − (-7.303)|/13.717 = 0.06. Its coupling is C_Q = eQVzz/h = 0.02418 × (-25.6) × (13.717) = -8.491 MHz.

| Site | Atoms | Vzz (10²¹ V/m²) | η |
| --- | --- | --- | --- |
| O1 | 6 | +13.717 ± 0.025 | 0.06 ± <0.01 |
| K1 | 1 | -1.099 ± 0.019 | 0.00 ± <0.01 |
| K2 | 2 | +0.557 ± 0.055 | 0.00 ± <0.01 |
| K3 | 1 | -0.406 ± 0.002 | 0.00 ± <0.01 |
| Se1 | 2 | -32.671 ± 0.131 | 0.00 ± <0.01 |

| Site | Nucleus | C_Q (MHz) | Lines with no applied or hyperfine field (MHz) |
| --- | --- | --- | --- |
| O1 | ¹⁷O | -8.49 ± 0.02 | 1.28, 2.55 |
| K1 | ³⁹K | -1.60 ± 0.03 | 0.80 |
| K2 | ³⁹K | +0.813 ± 0.080 | 0.406 |
| K3 | ³⁹K | -0.592 ± 0.003 | 0.296 |

### PbSeO3, a competing phase

Within 0.02 Å its space group is P21/m, and its cell of 10 atoms has these vectors in Å, which fix x, y and z: a₁ = (4.5351, 0.0000, 0.0017); a₂ = (0.0000, 5.4902, 0.0000); a₃ = (-1.8280, 0.0000, 6.2595). Each atom's number in VASP's tables for this cell (a supercell has its own), its site and its fractional coordinates are:

(This output is printed above, under “NMR shieldings of K6CaPbSe4O12F2, polymorph F1”.)

(This table is printed above, under “NMR shieldings of K6CaPbSe4O12F2, polymorph F1”.)

The main run is in r²SCAN, on a 5×4×4 mesh of k-points. Its settings, its last cycles and its gradients are:

```
ENCUT = 600
LASPH = True
EDIFF = 2e-06
ISMEAR = 0
SIGMA = 0.03
METAGGA = R2SCAN
LEFG = True

       N       E                     dE             d eps       ncg     rms          rms(c)
DAV:   6    -0.188049114733E+03   -0.18134E-04   -0.27819E-04  5636   0.136E-01    0.187E-02
DAV:   7    -0.188049111305E+03    0.34287E-05   -0.27798E-05  4978   0.769E-02    0.655E-03
DAV:   8    -0.188049112521E+03   -0.12157E-05   -0.59002E-06  3044   0.224E-02
   1 F= -.18804911E+03 E0= -.18804911E+03  d E =-.713791E-16

Electric field gradients (V/A^2)
---------------------------------------------------------------------
 ion       V_xx      V_yy      V_zz      V_xy      V_xz      V_yz
---------------------------------------------------------------------
   1     -64.733    39.629    25.103    24.710    12.685    95.254
   2     -64.733    39.629    25.103   -24.710    12.685   -95.254
   3     -64.733    39.629    25.103    24.710    12.685    95.254
   4     -64.733    39.629    25.103   -24.710    12.685   -95.254
   5     127.887   -56.057   -71.830     0.000    31.149     0.000
   6     127.887   -56.057   -71.830    -0.000    31.149    -0.000
   7     -16.221   187.210  -170.989     0.000   236.484     0.000
   8     -16.221   187.210  -170.989     0.000   236.484    -0.000
   9     -49.620    55.216    -5.597    -0.000    10.482    -0.000
  10     -49.620    55.216    -5.597    -0.000    10.482     0.000
```

For an error bar it is repeated in LAK, on a 5×4×4 mesh of k-points. Its settings, its last cycles and its gradients are:

```
ENCUT = 600
LASPH = True
EDIFF = 2e-06
ISMEAR = 0
SIGMA = 0.03
METAGGA = LAK
LEFG = True

       N       E                     dE             d eps       ncg     rms          rms(c)
DAV:   7     0.979244424136E+02    0.36346E-05   -0.18800E-05  4678   0.398E-02    0.668E-03
DAV:   8     0.979244449500E+02    0.25364E-05   -0.38004E-06  3068   0.210E-02    0.161E-03
DAV:   9     0.979244441576E+02   -0.79241E-06   -0.92559E-07  2483   0.176E-02
   1 F= 0.97924444E+02 E0= 0.97924444E+02  d E =-.814906E-46

Electric field gradients (V/A^2)
---------------------------------------------------------------------
 ion       V_xx      V_yy      V_zz      V_xy      V_xz      V_yz
---------------------------------------------------------------------
   1     -65.902    40.170    25.732    23.555    12.759    97.750
   2     -65.902    40.170    25.732   -23.555    12.759   -97.750
   3     -65.902    40.170    25.732    23.555    12.759    97.750
   4     -65.902    40.170    25.732   -23.555    12.759   -97.750
   5     129.624   -57.283   -72.341     0.000    29.786     0.000
   6     129.624   -57.283   -72.341    -0.000    29.786    -0.000
   7     -15.457   189.976  -174.519     0.000   241.326     0.000
   8     -15.457   189.976  -174.519     0.000   241.326    -0.000
   9     -50.151    54.205    -4.054    -0.000    13.165     0.000
  10     -50.151    54.205    -4.054    -0.000    13.165     0.000
```

At O2, atom 5 of the table, the tensor's principal values are -56.06, -76.58 and 132.63 V/Å². As 1 V/Å² is 10²⁰ V/m², Vzz = 13.263×10²¹ V/m², and η = |-5.606 − (-7.658)|/13.263 = 0.15. Its coupling is C_Q = eQVzz/h = 0.02418 × (-25.6) × (13.263) = -8.210 MHz.

| Site | Atoms | Vzz (10²¹ V/m²) | η |
| --- | --- | --- | --- |
| O1 | 4 | +13.155 ± 0.279 | 0.12 ± 0.02 |
| O2 | 2 | +13.263 ± 0.129 | 0.15 ± 0.01 |
| Se1 | 2 | -34.243 ± 0.665 | 0.09 ± <0.01 |
| Pb1 | 2 | +5.522 ± 0.101 | 0.88 ± 0.10 |

| Site | Nucleus | C_Q (MHz) | Lines with no applied or hyperfine field (MHz) |
| --- | --- | --- | --- |
| O1 | ¹⁷O | -8.14 ± 0.17 | 1.24, 2.44 |
| O2 | ¹⁷O | -8.21 ± 0.08 | 1.26, 2.45 |

### CaF2, a competing phase

Within 0.02 Å its space group is Fm-3m, and its cell of 3 atoms has these vectors in Å, which fix x, y and z: a₁ = (0.0000, 2.7067, 2.7067); a₂ = (2.7067, 0.0000, 2.7067); a₃ = (2.7067, 2.7067, 0.0000). Each atom's number in VASP's tables for this cell (a supercell has its own), its site and its fractional coordinates are:

```
  1 F1    0.25000 0.25000 0.25000
  2 F1    0.75000 0.75000 0.75000
  3 Ca1   0.50000 0.50000 0.50000
```

| Site | Atoms in the cell | Neighbours (within 1.2 times either atom's nearest, as they are or scaled by covalent radii, with no atom but hydrogen between; a cation among anions lists only those) |
| --- | --- | --- |
| F1 | 2 | 4 Ca at 2.34 Å; 6 F at 2.71 Å |
| Ca1 | 1 | 8 F at 2.34 Å |

The main run is in r²SCAN, on a 7×7×7 mesh of k-points. Its settings, its last cycles and its gradients are:

```
ENCUT = 600
LASPH = True
EDIFF = 6e-07
ISMEAR = 0
SIGMA = 0.03
METAGGA = R2SCAN
LEFG = True

       N       E                     dE             d eps       ncg     rms          rms(c)
DAV:   5    -0.309334517999E+02   -0.61609E-05   -0.21222E-05  2032   0.349E-02    0.181E-02
DAV:   6    -0.309334555426E+02   -0.37427E-05   -0.81004E-06  1952   0.342E-02    0.518E-03
DAV:   7    -0.309334555368E+02    0.58176E-08   -0.21508E-07  1440   0.496E-03
   1 F= -.30933456E+02 E0= -.30933456E+02  d E =-.850165E-24

Electric field gradients (V/A^2)
---------------------------------------------------------------------
 ion       V_xx      V_yy      V_zz      V_xy      V_xz      V_yz
---------------------------------------------------------------------
   1       0.000     0.000    -0.000     0.011     0.011     0.011
   2       0.000     0.000    -0.000     0.011     0.011     0.011
   3      -0.000    -0.000     0.000     0.001     0.001     0.001
```

For an error bar it is repeated in LAK, on a 7×7×7 mesh of k-points. Its settings, its last cycles and its gradients are:

```
ENCUT = 600
LASPH = True
EDIFF = 6e-07
ISMEAR = 0
SIGMA = 0.03
METAGGA = LAK
LEFG = True

       N       E                     dE             d eps       ncg     rms          rms(c)
DAV:   8    -0.185514624987E+02   -0.78480E-06   -0.17162E-06  1888   0.132E-02    0.195E-03
DAV:   9    -0.185514631371E+02   -0.63839E-06   -0.79896E-08  1008   0.338E-03    0.726E-04
DAV:  10    -0.185514631821E+02   -0.45075E-07   -0.27134E-08   944   0.117E-03
   1 F= -.18551463E+02 E0= -.18551463E+02  d E =-.280623E-25

Electric field gradients (V/A^2)
---------------------------------------------------------------------
 ion       V_xx      V_yy      V_zz      V_xy      V_xz      V_yz
---------------------------------------------------------------------
   1       0.000     0.000    -0.000     0.009     0.009     0.009
   2       0.000     0.000    -0.000     0.009     0.009     0.009
   3      -0.000    -0.000     0.000     0.001     0.001     0.001
```

Every gradient is under 0.005×10²¹ V/m², which is the numerical noise.

| Site | Atoms | Vzz (10²¹ V/m²) | η |
| --- | --- | --- | --- |
| F1 | 2 | +0.002 ± <0.001 | none |
| Ca1 | 1 | +0.000 ± <0.001 | none |

### Pictures

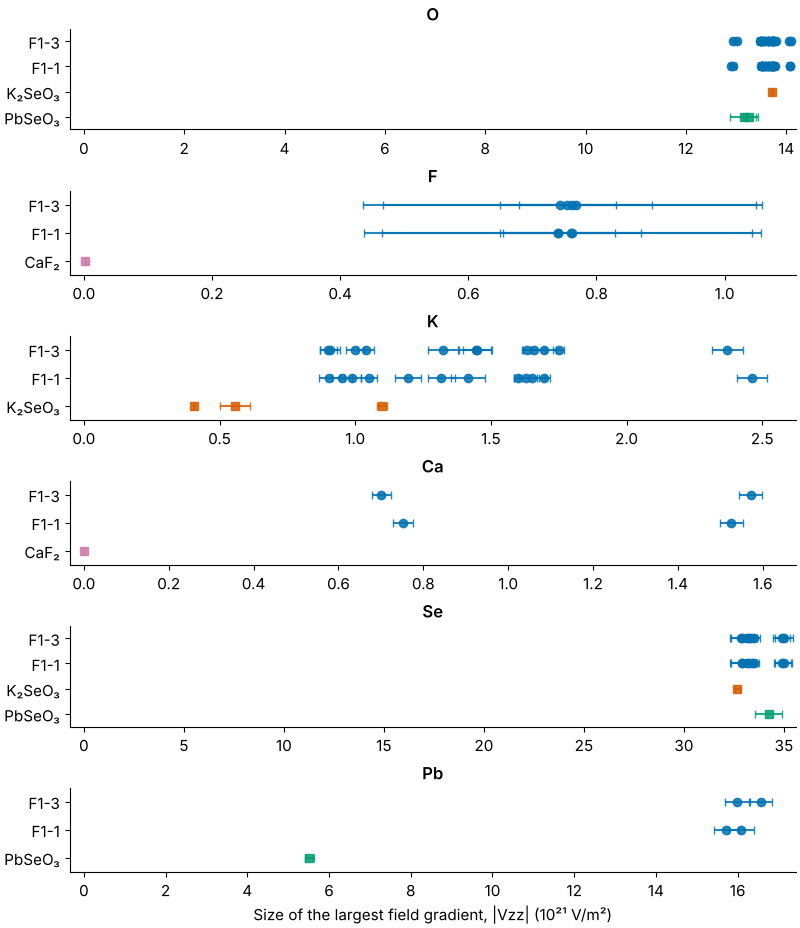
The size of the largest principal field gradient, |Vzz|, at each site of K6CaPbSe4O12F2 (F1), as circles, and of its competing phases, as squares, in VASP's r²SCAN. A bar is the change to LAK. Each element has its own scale.

### Wall times

Each is the whole time from the start to the converged result. Like runs can differ several times over from one machine to another.

```
VASP, r²SCAN, field gradients, K6CaPbSe4O12F2 (F1-3), 52 atoms, 600 eV, 4×3×2 k-points: 11.7 min on 60 virtual CPU cores (Intel(R) Xeon(R) Processor)
VASP, LAK, field gradients, K6CaPbSe4O12F2 (F1-3), 52 atoms, 600 eV, 4×3×2 k-points: 8.8 min on 60 virtual CPU cores (Intel(R) Xeon(R) Processor)
VASP, r²SCAN, field gradients, K6CaPbSe4O12F2 (F1-1), 52 atoms, 600 eV, 4×3×2 k-points: 9.2 min on 60 virtual CPU cores (Intel(R) Xeon(R) Processor)
VASP, LAK, field gradients, K6CaPbSe4O12F2 (F1-1), 52 atoms, 600 eV, 4×3×2 k-points: 6.7 min on 60 virtual CPU cores (Intel(R) Xeon(R) Processor)
VASP, r²SCAN, field gradients, K2SeO3, 12 atoms, 600 eV, 5×5×4 k-points: 1.1 min on 16 virtual CPU cores (AMD EPYC)
VASP, LAK, field gradients, K2SeO3, 12 atoms, 600 eV, 5×5×4 k-points: 1.3 min on 16 virtual CPU cores (Intel(R) Xeon(R) Processor)
VASP, r²SCAN, field gradients, PbSeO3, 10 atoms, 600 eV, 5×4×4 k-points: 0.98 min on 16 virtual CPU cores (AMD EPYC)
VASP, LAK, field gradients, PbSeO3, 10 atoms, 600 eV, 5×4×4 k-points: 1.1 min on 16 virtual CPU cores (Intel(R) Xeon(R) Processor @ 2.80GHz)
VASP, r²SCAN, field gradients, CaF2, 3 atoms, 600 eV, 7×7×7 k-points: 0.22 min on 16 virtual CPU cores (AMD EPYC)
VASP, LAK, field gradients, CaF2, 3 atoms, 600 eV, 7×7×7 k-points: 0.52 min on 16 virtual CPU cores (AMD EPYC)
```

Further known sources of error: the PAW files or their frozen cores.

## Core-level photoemission of K6CaPbSe4O12F2, polymorph F1

A core electron's binding energy is the cost of taking it out, and has two parts. The first is the depth of its level in the ground state, which follows the electrostatic potential at the atom. The second is the energy that the other electrons gain as they screen the hole. The second's change between crystals can outweigh the first's, so both are calculated. What the hole adds to the depth is E(hole) − E(ground) + the level in that supercell + the images' correction, or in a metal less the Fermi level in place of that correction. Softer PAW files move the zero of all levels, so a supercell's level differs from that in the crystal's own cell.

The depths come from the crystal's own cell, in r²SCAN at a cutoff of 500 eV, on the structure that r²SCAN+rVV10 relaxed. They are repeated in LAK, a meta-GGA of another design, for an error bar. A level includes exchange and correlation, and feels the potential over its own shell, so its shifts differ from shell to shell, and from those of the electrostatic potential at the core. The holes are made one at a time in supercells, in the same functional at 450 eV with the atoms held, and with softer PAW files for the atoms that only screen. They are made on sites that are picked to differ in depth and in neighbours, and each other site takes the screening of the one that is most like it in both.

Every energy with a hole holds a constant of that atom's PAW file, so the sums below aren't binding energies, and only their differences between crystals or sites have meaning. Each crystal's energies are counted from its own valence top, or from its Fermi level if it has no gap. A spectrometer counts from the Fermi level, whose place in a gap depends on the sample, so a measurement would shift all of one insulator's lines together, and their spacings are the safer test. Spin–orbit partners, multiplets and satellites aren't calculated.

Orderings of polymorph F1: F1-3, P1, 52 atoms, standing for orderings with 70% of the polymorph's weight at 300 K; F1-1, P1, 52 atoms, standing for orderings with 26% of the polymorph's weight at 300 K.

For reference, K2SeO3, PbSeO3 and CaF2 are relaxed in the same way and put through the same calculation. They made up the lowest mixture of competing phases at 0 K in the learned potential of the structure search. DFT may favour another mixture, so a sample that split could hold other phases, with other spectra.

### K6CaPbSe4O12F2, polymorph F1, ordering F1-3

Within 0.02 Å its space group is P1, and its cell of 52 atoms has these vectors in Å, which fix x, y and z: a₁ = (7.3379, 0.0105, 0.0204); a₂ = (2.2564, 8.4396, -0.0023); a₃ = (2.3812, 2.7890, 14.2409). Each atom's number in VASP's tables for this cell (a supercell has its own), its site and its fractional coordinates are:

(This output is printed above, under “Field gradients at the nuclei of K6CaPbSe4O12F2, polymorph F1”.)

(This table is printed above, under “NMR shieldings of K6CaPbSe4O12F2, polymorph F1”.)

The ground state in r²SCAN, on a 4×3×2 mesh, where the highest filled level is at 1.9113 and the lowest empty one at 6.3734 eV. Its core levels, by atom, are:

```
       N       E                     dE             d eps       ncg     rms          rms(c)
DAV:  10    -0.603713013387E+03    0.73013E-05   -0.22465E-05  6020   0.278E-02
   1 F= -.60371301E+03 E0= -.60371301E+03  d E =-.433863-130

the core state eigenenergies are
   1-  1s   -515.2515
   2-  1s   -515.3611
   3-  1s   -515.4213
   4-  1s   -515.3547
   5-  1s   -515.1664
   6-  1s   -515.2297
   7-  1s   -515.2365
   8-  1s   -515.3756
   9-  1s   -515.1614
  10-  1s   -515.4000
  11-  1s   -515.5877
  12-  1s   -515.2366
  13-  1s   -515.5803
  14-  1s   -515.4529
  15-  1s   -515.5791
  16-  1s   -515.4548
  17-  1s   -515.3497
  18-  1s   -515.5560
  19-  1s   -515.3005
  20-  1s   -515.1784
  21-  1s   -515.3398
  22-  1s   -515.2233
  23-  1s   -515.4087
  24-  1s   -515.3381
  25-  1s   -665.7216
  26-  1s   -665.7159
  27-  1s   -665.9327
  28-  1s   -665.9680
  29-  1s  -3551.4111  2s   -355.9101  2p   -282.8646
  30-  1s  -3550.9049  2s   -355.4201  2p   -282.3730
  31-  1s  -3551.2377  2s   -355.7405  2p   -282.6946
  32-  1s  -3551.0340  2s   -355.5436  2p   -282.4970
  33-  1s  -3550.9633  2s   -355.4768  2p   -282.4298
  34-  1s  -3551.3805  2s   -355.8801  2p   -282.8345
  35-  1s  -3551.3501  2s   -355.8552  2p   -282.8091
  36-  1s  -3551.2721  2s   -355.7789  2p   -282.7326
  37-  1s  -3550.4633  2s   -355.0107  2p   -281.9603
  38-  1s  -3550.4863  2s   -355.0319  2p   -281.9816
  39-  1s  -3551.0337  2s   -355.5428  2p   -282.4962
  40-  1s  -3551.2506  2s   -355.7569  2p   -282.7106
  41-  1s  -3978.2834  2s   -415.0563  2p   -335.7959
  42-  1s  -3978.4546  2s   -415.2252  2p   -335.9650
  43-  1s -12571.9941  2s  -1625.8208  2p  -1433.7298  3s   -217.9950  3p   -156.6826
       3d    -54.9019
  44-  1s -12572.0154  2s  -1625.8409  2p  -1433.7502  3s   -218.0113  3p   -156.6987
       3d    -54.9178
  45-  1s -12571.9544  2s  -1625.7775  2p  -1433.6866  3s   -217.9554  3p   -156.6428
       3d    -54.8614
  46-  1s -12571.9461  2s  -1625.7693  2p  -1433.6783  3s   -217.9472  3p   -156.6347
       3d    -54.8533
  47-  1s -12572.1654  2s  -1625.9898  2p  -1433.8985  3s   -218.1733  3p   -156.8608
       3d    -55.0797
  48-  1s -12571.9683  2s  -1625.7912  2p  -1433.7000  3s   -217.9782  3p   -156.6658
       3d    -54.8845
  49-  1s -12571.9383  2s  -1625.7616  2p  -1433.6702  3s   -217.9511  3p   -156.6388
       3d    -54.8576
  50-  1s -12572.1447  2s  -1625.9698  2p  -1433.8786  3s   -218.1522  3p   -156.8398
       3d    -55.0588
  51-  1s -88307.4993  2s -15832.7549  2p -13587.5292  3s  -3815.6974  3p  -3170.2577
       3d  -2514.1085  4s   -870.4239  4p   -657.8269  4d   -411.6000  4f   -139.7299
       5p    -84.3334  5p    -84.3334
  52-  1s -88307.5233  2s -15832.7786  2p -13587.5529  3s  -3815.7211  3p  -3170.2813
       3d  -2514.1321  4s   -870.4473  4p   -657.8503  4d   -411.6234  4f   -139.7532
       5p    -84.3560  5p    -84.3560
```

The ground state in LAK, on a 4×3×2 mesh, where the highest filled level is at 1.9710 and the lowest empty one at 6.5590 eV. Its core levels, by atom, are:

```
       N       E                     dE             d eps       ncg     rms          rms(c)
DAV:   8     0.312839857454E+01   -0.40722E-05   -0.80561E-05  9180   0.387E-02
   1 F= 0.31283986E+01 E0= 0.31283986E+01  d E =-.273816-127

the core state eigenenergies are
   1-  1s   -515.9271
   2-  1s   -516.0295
   3-  1s   -516.0666
   4-  1s   -516.0184
   5-  1s   -515.8192
   6-  1s   -515.9064
   7-  1s   -515.8941
   8-  1s   -515.9847
   9-  1s   -515.8149
  10-  1s   -516.0114
  11-  1s   -516.2112
  12-  1s   -515.8960
  13-  1s   -516.2055
  14-  1s   -516.1310
  15-  1s   -516.2010
  16-  1s   -516.1374
  17-  1s   -515.9969
  18-  1s   -516.1825
  19-  1s   -515.9743
  20-  1s   -515.8614
  21-  1s   -515.9833
  22-  1s   -515.9060
  23-  1s   -516.0511
  24-  1s   -516.0068
  25-  1s   -666.6907
  26-  1s   -666.6877
  27-  1s   -666.9008
  28-  1s   -666.9352
  29-  1s  -3557.4389  2s   -358.8913  2p   -285.8883
  30-  1s  -3556.9175  2s   -358.3864  2p   -285.3818
  31-  1s  -3557.2490  2s   -358.7052  2p   -285.7019
  32-  1s  -3557.0283  2s   -358.4912  2p   -285.4872
  33-  1s  -3556.9777  2s   -358.4448  2p   -285.4404
  34-  1s  -3557.4083  2s   -358.8614  2p   -285.8583
  35-  1s  -3557.3970  2s   -358.8560  2p   -285.8524
  36-  1s  -3557.2968  2s   -358.7574  2p   -285.7536
  37-  1s  -3556.4685  2s   -357.9690  2p   -284.9614
  38-  1s  -3556.4900  2s   -357.9888  2p   -284.9814
  39-  1s  -3557.0273  2s   -358.4898  2p   -285.4858
  40-  1s  -3557.2770  2s   -358.7370  2p   -285.7333
  41-  1s  -3985.0635  2s   -418.2955  2p   -339.1845
  42-  1s  -3985.2636  2s   -418.4931  2p   -339.3823
  43-  1s -12586.2551  2s  -1633.0844  2p  -1441.8053  3s   -221.4542  3p   -159.8395
       3d    -57.2903
  44-  1s -12586.2770  2s  -1633.1051  2p  -1441.8262  3s   -221.4711  3p   -159.8563
       3d    -57.3068
  45-  1s -12586.2123  2s  -1633.0364  2p  -1441.7575  3s   -221.4062  3p   -159.7910
       3d    -57.2401
  46-  1s -12586.2058  2s  -1633.0298  2p  -1441.7509  3s   -221.3992  3p   -159.7839
       3d    -57.2330
  47-  1s -12586.4429  2s  -1633.2681  2p  -1441.9889  3s   -221.6432  3p   -160.0279
       3d    -57.4772
  48-  1s -12586.2376  2s  -1633.0636  2p  -1441.7841  3s   -221.4451  3p   -159.8300
       3d    -57.2795
  49-  1s -12586.2069  2s  -1633.0332  2p  -1441.7535  3s   -221.4169  3p   -159.8018
       3d    -57.2513
  50-  1s -12586.4218  2s  -1633.2477  2p  -1441.9685  3s   -221.6218  3p   -160.0066
       3d    -57.4560
  51-  1s -88342.1534  2s -15855.1676  2p -13612.1807  3s  -3825.9262  3p  -3181.0836
       3d  -2526.2704  4s   -875.2898  4p   -662.6269  4d   -416.5127  4f   -144.1629
       5p    -85.9004  5p    -85.9004
  52-  1s -88342.1779  2s -15855.1918  2p -13612.2048  3s  -3825.9503  3p  -3181.1076
       3d  -2526.2944  4s   -875.3136  4p   -662.6507  4d   -416.5365  4f   -144.1867
       5p    -85.9236  5p    -85.9236
```

A level's depth is the highest filled level less its own energy:

| Site | Shell | Depth in r²SCAN (eV) | Depth in LAK (eV) |
| --- | --- | --- | --- |
| O1 | 1s | 517.163 | 517.898 |
| O2 | 1s | 517.272 | 518.000 |
| O3 | 1s | 517.333 | 518.038 |
| O4 | 1s | 517.266 | 517.989 |
| O5 | 1s | 517.078 | 517.790 |
| O6 | 1s | 517.141 | 517.877 |
| O7 | 1s | 517.148 | 517.865 |
| O8 | 1s | 517.287 | 517.956 |
| O9 | 1s | 517.073 | 517.786 |
| O10 | 1s | 517.311 | 517.982 |
| O11 | 1s | 517.499 | 518.182 |
| O12 | 1s | 517.148 | 517.867 |
| O13 | 1s | 517.492 | 518.177 |
| O14 | 1s | 517.364 | 518.102 |
| O15 | 1s | 517.490 | 518.172 |
| O16 | 1s | 517.366 | 518.108 |
| O17 | 1s | 517.261 | 517.968 |
| O18 | 1s | 517.467 | 518.154 |
| O19 | 1s | 517.212 | 517.945 |
| O20 | 1s | 517.090 | 517.832 |
| O21 | 1s | 517.251 | 517.954 |
| O22 | 1s | 517.135 | 517.877 |
| O23 | 1s | 517.320 | 518.022 |
| O24 | 1s | 517.249 | 517.978 |
| F1 | 1s | 667.633 | 668.662 |
| F2 | 1s | 667.627 | 668.659 |
| F3 | 1s | 667.844 | 668.872 |
| F4 | 1s | 667.879 | 668.906 |
| K1 | 2p | 284.776 | 287.859 |
| K2 | 2p | 284.284 | 287.353 |
| K3 | 2p | 284.606 | 287.673 |
| K4 | 2p | 284.408 | 287.458 |
| K5 | 2p | 284.341 | 287.411 |
| K6 | 2p | 284.746 | 287.829 |
| K7 | 2p | 284.720 | 287.823 |
| K8 | 2p | 284.644 | 287.725 |
| K9 | 2p | 283.872 | 286.932 |
| K10 | 2p | 283.893 | 286.952 |
| K11 | 2p | 284.407 | 287.457 |
| K12 | 2p | 284.622 | 287.704 |
| Ca1 | 2p | 337.707 | 341.156 |
| Ca2 | 2p | 337.876 | 341.353 |
| Se1 | 3d | 56.813 | 59.261 |
| Se2 | 3d | 56.829 | 59.278 |
| Se3 | 3d | 56.773 | 59.211 |
| Se4 | 3d | 56.765 | 59.204 |
| Se5 | 3d | 56.991 | 59.448 |
| Se6 | 3d | 56.796 | 59.251 |
| Se7 | 3d | 56.769 | 59.222 |
| Se8 | 3d | 56.970 | 59.427 |
| Pb1 | 4f | 141.641 | 146.134 |
| Pb2 | 4f | 141.665 | 146.158 |

Its holes are made in a supercell of 104 atoms, in which a hole's images lie at least 9.8 Å away. The electron leaves the cell, whose charge a uniform background cancels.

The charge's images are screened by the electrons' permittivity, which r²SCAN gives, for independent particles and at zero frequency, as:

```
  frequency dependent      REAL DIELECTRIC FUNCTION (independent particle, no local field effects) density-density
     E(ev)        X           Y           Z
  ------------------------------------------------
    0.000000    3.260411    3.005443    3.303726
```

Only the diagonal is shown and used.

With it, Ewald's sum for a point charge in this supercell gives 0.516 eV, which the images have taken off the hole's energy and is added back.

A hole in O4's 1s shell, on a 2×2×2 mesh. The settings with the hole are below, and then the last cycles without it and with it.

```
ENCUT = 450
LREAL = Auto
NBANDS = 344
ISMEAR = 0
SIGMA = 0.03
METAGGA = R2SCAN
ICORELEVEL = 2
CLNT = 1
CLN = 1
CLL = 0
CLZ = 1
NELECT = 656.0

       N       E                     dE             d eps       ncg     rms          rms(c)
DAV:   9    -0.112649809803E+04   -0.14122E-03   -0.30011E-04  4590   0.419E-02    0.255E-02
DAV:  10    -0.112649807408E+04    0.23948E-04   -0.44490E-05  3480   0.245E-02
   1 F= -.11264981E+04 E0= -.11264981E+04  d E =-.148258E-15
the core state eigenenergies are
   1-  1s   -518.0588

       N       E                     dE             d eps       ncg     rms          rms(c)
DAV:  16    -0.125361468465E+04    0.21693E-03   -0.96746E-04  6255   0.987E-02    0.439E-02
DAV:  17    -0.125361462656E+04    0.58090E-04   -0.20335E-04  4455   0.751E-02
   1 F= -.12536146E+04 E0= -.12536146E+04  d E =-.224846E-21
```

VASP's list of core levels for the supercell without the hole has it at -518.0588 eV. So the hole adds (-1253.615) − (-1126.498) + (-518.059) + 0.516 = -644.659 eV to the level's depth.

A hole in O9's 1s shell, on a 2×2×2 mesh. The settings with the hole are below, and then the last cycles without it and with it.

```
ENCUT = 450
LREAL = Auto
NBANDS = 344
ISMEAR = 0
SIGMA = 0.03
METAGGA = R2SCAN
ICORELEVEL = 2
CLNT = 1
CLN = 1
CLL = 0
CLZ = 1
NELECT = 656.0

       N       E                     dE             d eps       ncg     rms          rms(c)
DAV:   9    -0.112650232610E+04   -0.13710E-03   -0.32708E-04  4710   0.423E-02    0.269E-02
DAV:  10    -0.112650230107E+04    0.25030E-04   -0.47553E-05  3480   0.240E-02
   1 F= -.11265023E+04 E0= -.11265023E+04  d E =-.781099E-15
the core state eigenenergies are
   1-  1s   -517.8658

       N       E                     dE             d eps       ncg     rms          rms(c)
DAV:  16    -0.125385636779E+04    0.10514E-03   -0.52899E-04  5910   0.814E-02    0.512E-02
DAV:  17    -0.125385636635E+04    0.14427E-05   -0.43389E-04  5700   0.649E-02
   1 F= -.12538564E+04 E0= -.12538564E+04  d E =-.154238E-23
```

VASP's list of core levels for the supercell without the hole has it at -517.8658 eV. So the hole adds (-1253.856) − (-1126.502) + (-517.866) + 0.516 = -644.704 eV to the level's depth.

A hole in O11's 1s shell, on a 2×2×2 mesh. The settings with the hole are below, and then the last cycles without it and with it.

```
ENCUT = 450
LREAL = Auto
NBANDS = 344
ISMEAR = 0
SIGMA = 0.03
METAGGA = R2SCAN
ICORELEVEL = 2
CLNT = 1
CLN = 1
CLL = 0
CLZ = 1
NELECT = 656.0

       N       E                     dE             d eps       ncg     rms          rms(c)
DAV:   9    -0.112649453505E+04   -0.16602E-03   -0.45344E-04  5835   0.471E-02    0.327E-02
DAV:  10    -0.112649450277E+04    0.32280E-04   -0.41187E-05  3480   0.233E-02
   1 F= -.11264945E+04 E0= -.11264945E+04  d E =-.351169E-16
the core state eigenenergies are
   1-  1s   -518.2908

       N       E                     dE             d eps       ncg     rms          rms(c)
DAV:  17    -0.125365292070E+04   -0.72455E-04   -0.28120E-03  6720   0.111E-01    0.116E-01
DAV:  18    -0.125365288765E+04    0.33057E-04   -0.19073E-04  4035   0.374E-02
   1 F= -.12536529E+04 E0= -.12536529E+04  d E =-.153261E-27
```

VASP's list of core levels for the supercell without the hole has it at -518.2908 eV. So the hole adds (-1253.653) − (-1126.495) + (-518.291) + 0.516 = -644.933 eV to the level's depth.

A hole in O14's 1s shell, on a 2×2×2 mesh. The settings with the hole are below, and then the last cycles without it and with it.

```
ENCUT = 450
LREAL = Auto
NBANDS = 344
ISMEAR = 0
SIGMA = 0.03
METAGGA = R2SCAN
ICORELEVEL = 2
CLNT = 1
CLN = 1
CLL = 0
CLZ = 1
NELECT = 656.0

       N       E                     dE             d eps       ncg     rms          rms(c)
DAV:   9    -0.112649817924E+04   -0.14810E-03   -0.43485E-04  5175   0.461E-02    0.291E-02
DAV:  10    -0.112649815270E+04    0.26531E-04   -0.46813E-05  3480   0.238E-02
   1 F= -.11264982E+04 E0= -.11264982E+04  d E =-.112799E-16
the core state eigenenergies are
   1-  1s   -518.1662

       N       E                     dE             d eps       ncg     rms          rms(c)
DAV:  15    -0.125351369427E+04    0.13095E-03   -0.14215E-03  7545   0.106E-01    0.592E-02
DAV:  16    -0.125351362187E+04    0.72404E-04   -0.27921E-04  4365   0.707E-02
   1 F= -.12535136E+04 E0= -.12535136E+04  d E =-.417962E-18
```

VASP's list of core levels for the supercell without the hole has it at -518.1662 eV. So the hole adds (-1253.514) − (-1126.498) + (-518.166) + 0.516 = -644.666 eV to the level's depth.

A hole in O21's 1s shell, on a 2×2×2 mesh. The settings with the hole are below, and then the last cycles without it and with it.

```
ENCUT = 450
LREAL = Auto
NBANDS = 344
ISMEAR = 0
SIGMA = 0.03
METAGGA = R2SCAN
ICORELEVEL = 2
CLNT = 1
CLN = 1
CLL = 0
CLZ = 1
NELECT = 656.0

       N       E                     dE             d eps       ncg     rms          rms(c)
DAV:   9    -0.112649938480E+04   -0.14368E-03   -0.42031E-04  5430   0.447E-02    0.303E-02
DAV:  10    -0.112649935658E+04    0.28221E-04   -0.46046E-05  3480   0.245E-02
   1 F= -.11264994E+04 E0= -.11264994E+04  d E =-.171395E-15
the core state eigenenergies are
   1-  1s   -518.0576

       N       E                     dE             d eps       ncg     rms          rms(c)
DAV:  15    -0.125386225646E+04    0.49755E-03   -0.13373E-03  7065   0.157E-01    0.779E-02
DAV:  16    -0.125386224733E+04    0.91288E-05   -0.10084E-03  6960   0.755E-02
   1 F= -.12538622E+04 E0= -.12538622E+04  d E =-.697341E-19
```

VASP's list of core levels for the supercell without the hole has it at -518.0576 eV. So the hole adds (-1253.862) − (-1126.499) + (-518.058) + 0.516 = -644.904 eV to the level's depth.

A hole in O23's 1s shell, on a 2×2×2 mesh. The settings with the hole are below, and then the last cycles without it and with it.

```
ENCUT = 450
LREAL = Auto
NBANDS = 344
ISMEAR = 0
SIGMA = 0.03
METAGGA = R2SCAN
ICORELEVEL = 2
CLNT = 1
CLN = 1
CLL = 0
CLZ = 1
NELECT = 656.0

       N       E                     dE             d eps       ncg     rms          rms(c)
DAV:   9    -0.112650326664E+04   -0.13827E-03   -0.41591E-04  5145   0.451E-02    0.300E-02
DAV:  10    -0.112650323668E+04    0.29967E-04   -0.51172E-05  3480   0.253E-02
   1 F= -.11265032E+04 E0= -.11265032E+04  d E =-.424865E-19
the core state eigenenergies are
   1-  1s   -518.1269

       N       E                     dE             d eps       ncg     rms          rms(c)
DAV:  16    -0.125375329259E+04    0.43199E-03   -0.15292E-03  6765   0.161E-01    0.613E-02
DAV:  17    -0.125375326849E+04    0.24098E-04   -0.10086E-03  6780   0.947E-02
   1 F= -.12537533E+04 E0= -.12537533E+04  d E =-.135356E-19
```

VASP's list of core levels for the supercell without the hole has it at -518.1269 eV. So the hole adds (-1253.753) − (-1126.503) + (-518.127) + 0.516 = -644.861 eV to the level's depth.

A hole in F2's 1s shell, on a 2×2×2 mesh. The settings with the hole are below, and then the last cycles without it and with it.

```
ENCUT = 450
LREAL = Auto
NBANDS = 344
ISMEAR = 0
SIGMA = 0.03
METAGGA = R2SCAN
ICORELEVEL = 2
CLNT = 2
CLN = 1
CLL = 0
CLZ = 1
NELECT = 656.0

       N       E                     dE             d eps       ncg     rms          rms(c)
DAV:   9    -0.112645363815E+04   -0.14381E-03   -0.37505E-04  4920   0.444E-02    0.281E-02
DAV:  10    -0.112645361238E+04    0.25771E-04   -0.47302E-05  3480   0.237E-02
   1 F= -.11264536E+04 E0= -.11264536E+04  d E =-.125594E-16
the core state eigenenergies are
  49-  1s   -668.5335

       N       E                     dE             d eps       ncg     rms          rms(c)
DAV:  15    -0.130331302992E+04    0.20289E-03   -0.91913E-04  6810   0.971E-02    0.782E-02
DAV:  16    -0.130331297085E+04    0.59073E-04   -0.76087E-04  6585   0.843E-02
   1 F= -.13033130E+04 E0= -.13033130E+04  d E =-.192324E-17
```

VASP's list of core levels for the supercell without the hole has it at -668.5335 eV. So the hole adds (-1303.313) − (-1126.454) + (-668.534) + 0.516 = -844.877 eV to the level's depth.

A hole in F4's 1s shell, on a 2×2×2 mesh. The settings with the hole are below, and then the last cycles without it and with it.

```
ENCUT = 450
LREAL = Auto
NBANDS = 344
ISMEAR = 0
SIGMA = 0.03
METAGGA = R2SCAN
ICORELEVEL = 2
CLNT = 2
CLN = 1
CLL = 0
CLZ = 1
NELECT = 656.0

       N       E                     dE             d eps       ncg     rms          rms(c)
DAV:   9    -0.112645352765E+04   -0.15012E-03   -0.42542E-04  5115   0.461E-02    0.295E-02
DAV:  10    -0.112645350172E+04    0.25933E-04   -0.46780E-05  3480   0.233E-02
   1 F= -.11264535E+04 E0= -.11264535E+04  d E =-.267210E-19
the core state eigenenergies are
  49-  1s   -668.8104

       N       E                     dE             d eps       ncg     rms          rms(c)
DAV:  15    -0.130329823945E+04    0.17577E-03   -0.12447E-03  7080   0.114E-01    0.475E-02
DAV:  16    -0.130329817204E+04    0.67412E-04   -0.24781E-04  4500   0.631E-02
   1 F= -.13032982E+04 E0= -.13032982E+04  d E =-.945657E-11
```

VASP's list of core levels for the supercell without the hole has it at -668.8104 eV. So the hole adds (-1303.298) − (-1126.454) + (-668.810) + 0.516 = -845.139 eV to the level's depth.

A hole in K1's 2p shell, on a 2×2×2 mesh. The settings with the hole are below, and then the last cycles without it and with it.

```
ENCUT = 450
LREAL = Auto
NBANDS = 345
ISMEAR = 0
SIGMA = 0.03
NELECT = 658.0
METAGGA = R2SCAN
ICORELEVEL = 2
CLNT = 3
CLN = 2
CLL = 1
CLZ = 1

       N       E                     dE             d eps       ncg     rms          rms(c)
DAV:   9    -0.112899638634E+04   -0.13559E-03   -0.58056E-04  5370   0.688E-02    0.348E-02
DAV:  10    -0.112899636757E+04    0.18769E-04   -0.96952E-05  3480   0.341E-02
   1 F= -.11289964E+04 E0= -.11289964E+04  d E =-.654319E-18
the core state eigenenergies are
  57-  1s  -3553.8944  2s   -358.4006  2p   -285.3543

       N       E                     dE             d eps       ncg     rms          rms(c)
DAV:  12    -0.126651568721E+04    0.48998E-03   -0.52706E-03  7875   0.195E-01    0.313E-01
DAV:  13    -0.126651561566E+04    0.71546E-04   -0.10179E-03  6840   0.939E-02
   1 F= -.12665156E+04 E0= -.12665156E+04  d E =-.149672E-32
```

VASP's list of core levels for the supercell without the hole has it at -285.3543 eV. So the hole adds (-1266.516) − (-1128.996) + (-285.354) + 0.516 = -422.357 eV to the level's depth.

A hole in K3's 2p shell, on a 2×2×2 mesh. The settings with the hole are below, and then the last cycles without it and with it.

```
ENCUT = 450
LREAL = Auto
NBANDS = 345
ISMEAR = 0
SIGMA = 0.03
NELECT = 658.0
METAGGA = R2SCAN
ICORELEVEL = 2
CLNT = 3
CLN = 2
CLL = 1
CLZ = 1

       N       E                     dE             d eps       ncg     rms          rms(c)
DAV:   9    -0.112900088402E+04   -0.13007E-03   -0.46070E-04  5205   0.635E-02    0.290E-02
DAV:  10    -0.112900086529E+04    0.18735E-04   -0.86262E-05  3480   0.319E-02
   1 F= -.11290009E+04 E0= -.11290009E+04  d E =-.303521E-21
the core state eigenenergies are
  57-  1s  -3553.7190  2s   -358.2288  2p   -285.1822

       N       E                     dE             d eps       ncg     rms          rms(c)
DAV:  14    -0.126668015993E+04    0.12261E-03   -0.74580E-04  5550   0.843E-02    0.832E-02
DAV:  15    -0.126668013702E+04    0.22909E-04   -0.47821E-04  5190   0.689E-02
   1 F= -.12666801E+04 E0= -.12666801E+04  d E =-.109280E-30
```

VASP's list of core levels for the supercell without the hole has it at -285.1822 eV. So the hole adds (-1266.680) − (-1129.001) + (-285.182) + 0.516 = -422.345 eV to the level's depth.

A hole in K4's 2p shell, on a 2×2×2 mesh. The settings with the hole are below, and then the last cycles without it and with it.

```
ENCUT = 450
LREAL = Auto
NBANDS = 345
ISMEAR = 0
SIGMA = 0.03
NELECT = 658.0
METAGGA = R2SCAN
ICORELEVEL = 2
CLNT = 3
CLN = 2
CLL = 1
CLZ = 1

       N       E                     dE             d eps       ncg     rms          rms(c)
DAV:   9    -0.112901480973E+04   -0.13976E-03   -0.66185E-04  5550   0.685E-02    0.355E-02
DAV:  10    -0.112901478874E+04    0.20997E-04   -0.97413E-05  3480   0.331E-02
   1 F= -.11290148E+04 E0= -.11290148E+04  d E =-.224533E-21
the core state eigenenergies are
  57-  1s  -3553.5104  2s   -358.0275  2p   -284.9801

       N       E                     dE             d eps       ncg     rms          rms(c)
DAV:  14    -0.126702414761E+04    0.25344E-03   -0.12357E-03  6870   0.104E-01    0.912E-02
DAV:  15    -0.126702405897E+04    0.88636E-04   -0.34189E-04  3765   0.784E-02
   1 F= -.12670241E+04 E0= -.12670241E+04  d E =-.142196E-33
```

VASP's list of core levels for the supercell without the hole has it at -284.9801 eV. So the hole adds (-1267.024) − (-1129.015) + (-284.980) + 0.516 = -422.473 eV to the level's depth.

A hole in K5's 2p shell, on a 2×2×2 mesh. The settings with the hole are below, and then the last cycles without it and with it.

```
ENCUT = 450
LREAL = Auto
NBANDS = 345
ISMEAR = 0
SIGMA = 0.03
NELECT = 658.0
METAGGA = R2SCAN
ICORELEVEL = 2
CLNT = 3
CLN = 2
CLL = 1
CLZ = 1

       N       E                     dE             d eps       ncg     rms          rms(c)
DAV:   9    -0.112902111335E+04   -0.17191E-03   -0.62177E-04  5415   0.684E-02    0.370E-02
DAV:  10    -0.112902108788E+04    0.25468E-04   -0.97061E-05  3480   0.332E-02
   1 F= -.11290211E+04 E0= -.11290211E+04  d E =-.131175E-20
the core state eigenenergies are
  57-  1s  -3553.4425  2s   -357.9634  2p   -284.9156

       N       E                     dE             d eps       ncg     rms          rms(c)
DAV:  15    -0.126709953941E+04    0.12076E-03   -0.46707E-04  4815   0.753E-02    0.363E-02
DAV:  16    -0.126709952649E+04    0.12917E-04   -0.19702E-04  3615   0.438E-02
   1 F= -.12670995E+04 E0= -.12670995E+04  d E =-.161780E-12
```

VASP's list of core levels for the supercell without the hole has it at -284.9156 eV. So the hole adds (-1267.100) − (-1129.021) + (-284.916) + 0.516 = -422.478 eV to the level's depth.

A hole in K9's 2p shell, on a 2×2×2 mesh. The settings with the hole are below, and then the last cycles without it and with it.

```
ENCUT = 450
LREAL = Auto
NBANDS = 345
ISMEAR = 0
SIGMA = 0.03
NELECT = 658.0
METAGGA = R2SCAN
ICORELEVEL = 2
CLNT = 3
CLN = 2
CLL = 1
CLZ = 1

       N       E                     dE             d eps       ncg     rms          rms(c)
DAV:   9    -0.112911175287E+04   -0.16724E-03   -0.68436E-04  5340   0.730E-02    0.372E-02
DAV:  10    -0.112911173545E+04    0.17421E-04   -0.11032E-04  3480   0.361E-02
   1 F= -.11291117E+04 E0= -.11291117E+04  d E =-.639009E-12
the core state eigenenergies are
  57-  1s  -3552.9336  2s   -357.4881  2p   -284.4369

       N       E                     dE             d eps       ncg     rms          rms(c)
DAV:  16    -0.126775139524E+04    0.15932E-03   -0.47030E-04  5415   0.850E-02    0.744E-02
DAV:  17    -0.126775132519E+04    0.70055E-04   -0.40246E-04  4845   0.710E-02
   1 F= -.12677513E+04 E0= -.12677513E+04  d E =-.138850E-30
```

VASP's list of core levels for the supercell without the hole has it at -284.4369 eV. So the hole adds (-1267.751) − (-1129.112) + (-284.437) + 0.516 = -422.560 eV to the level's depth.

A hole in Ca1's 2p shell, on a 2×2×2 mesh. The settings with the hole are below, and then the last cycles without it and with it.

```
ENCUT = 450
LREAL = Auto
NBANDS = 345
ISMEAR = 0
SIGMA = 0.03
NELECT = 658.0
METAGGA = R2SCAN
ICORELEVEL = 2
CLNT = 4
CLN = 2
CLL = 1
CLZ = 1

       N       E                     dE             d eps       ncg     rms          rms(c)
DAV:   9    -0.113146864607E+04   -0.20751E-03   -0.92603E-04  5595   0.731E-02    0.426E-02
DAV:  10    -0.113146860369E+04    0.42377E-04   -0.11457E-04  3480   0.342E-02
   1 F= -.11314686E+04 E0= -.11314686E+04  d E =-.117169E-12
the core state eigenenergies are
  81-  1s  -3980.7791  2s   -417.5725  2p   -338.3099

       N       E                     dE             d eps       ncg     rms          rms(c)
DAV:  15    -0.129937061611E+04    0.31112E-03   -0.68189E-04  6540   0.104E-01    0.217E-01
DAV:  16    -0.129937052604E+04    0.90070E-04   -0.69374E-04  6300   0.819E-02
   1 F= -.12993705E+04 E0= -.12993705E+04  d E =-.156010E-25
```

VASP's list of core levels for the supercell without the hole has it at -338.3099 eV. So the hole adds (-1299.371) − (-1131.469) + (-338.310) + 0.516 = -505.696 eV to the level's depth.

A hole in Ca2's 2p shell, on a 2×2×2 mesh. The settings with the hole are below, and then the last cycles without it and with it.

```
ENCUT = 450
LREAL = Auto
NBANDS = 345
ISMEAR = 0
SIGMA = 0.03
NELECT = 658.0
METAGGA = R2SCAN
ICORELEVEL = 2
CLNT = 4
CLN = 2
CLL = 1
CLZ = 1

       N       E                     dE             d eps       ncg     rms          rms(c)
DAV:   9    -0.113146692362E+04   -0.18506E-03   -0.90786E-04  5670   0.679E-02    0.429E-02
DAV:  10    -0.113146687369E+04    0.49930E-04   -0.90956E-05  3480   0.317E-02
   1 F= -.11314669E+04 E0= -.11314669E+04  d E =-.388760E-11
the core state eigenenergies are
  81-  1s  -3980.9606  2s   -417.7517  2p   -338.4894

       N       E                     dE             d eps       ncg     rms          rms(c)
DAV:  17    -0.129923462788E+04    0.16924E-03   -0.94735E-04  6330   0.101E-01    0.249E-01
DAV:  18    -0.129923455283E+04    0.75050E-04   -0.73314E-04  5955   0.816E-02
   1 F= -.12992346E+04 E0= -.12992346E+04  d E =-.270510E-39
```

VASP's list of core levels for the supercell without the hole has it at -338.4894 eV. So the hole adds (-1299.235) − (-1131.467) + (-338.489) + 0.516 = -505.741 eV to the level's depth.

A hole in Se4's 3d shell, on a 2×2×2 mesh. The settings with the hole are below, and then the last cycles without it and with it.

```
ENCUT = 450
LREAL = Auto
NBANDS = 344
ISMEAR = 0
SIGMA = 0.03
METAGGA = R2SCAN
ICORELEVEL = 2
CLNT = 5
CLN = 3
CLL = 2
CLZ = 1
NELECT = 656.0

       N       E                     dE             d eps       ncg     rms          rms(c)
DAV:   7    -0.112650742802E+04   -0.42262E-03   -0.19278E-03  5955   0.904E-02    0.900E-02
DAV:   8    -0.112650733501E+04    0.93009E-04   -0.29074E-04  4260   0.564E-02
   1 F= -.11265073E+04 E0= -.11265073E+04  d E =-.361628E-16
the core state eigenenergies are
  85-  1s -12574.5329  2s  -1628.3588  2p  -1436.2675  3s   -220.5431  3p   -159.2308
       3d    -57.4501

       N       E                     dE             d eps       ncg     rms          rms(c)
DAV:  15    -0.116913481441E+04    0.20277E-03   -0.69167E-04  6690   0.106E-01    0.522E-02
DAV:  16    -0.116913477128E+04    0.43133E-04   -0.52517E-04  5820   0.696E-02
   1 F= -.11691348E+04 E0= -.11691348E+04  d E =-.187282E-16
```

VASP's list of core levels for the supercell without the hole has it at -57.4501 eV. So the hole adds (-1169.135) − (-1126.507) + (-57.450) + 0.516 = -99.561 eV to the level's depth.

A hole in Se5's 3d shell, on a 2×2×2 mesh. The settings with the hole are below, and then the last cycles without it and with it.

```
ENCUT = 450
LREAL = Auto
NBANDS = 344
ISMEAR = 0
SIGMA = 0.03
METAGGA = R2SCAN
ICORELEVEL = 2
CLNT = 5
CLN = 3
CLL = 2
CLZ = 1
NELECT = 656.0

       N       E                     dE             d eps       ncg     rms          rms(c)
DAV:   7    -0.112650716524E+04   -0.41754E-03   -0.13328E-03  5730   0.757E-02    0.801E-02
DAV:   8    -0.112650708705E+04    0.78195E-04   -0.22466E-04  3960   0.523E-02
   1 F= -.11265071E+04 E0= -.11265071E+04  d E =-.606036E-17
the core state eigenenergies are
  85-  1s -12574.7608  2s  -1628.5879  2p  -1436.4962  3s   -220.7779  3p   -159.4657
       3d    -57.6852

       N       E                     dE             d eps       ncg     rms          rms(c)
DAV:  15    -0.116893767840E+04    0.16742E-03   -0.87124E-04  6300   0.951E-02    0.551E-02
DAV:  16    -0.116893765639E+04    0.22013E-04   -0.28271E-04  4095   0.511E-02
   1 F= -.11689377E+04 E0= -.11689377E+04  d E =-.130703E-23
```

VASP's list of core levels for the supercell without the hole has it at -57.6852 eV. So the hole adds (-1168.938) − (-1126.507) + (-57.685) + 0.516 = -99.600 eV to the level's depth.

A hole in Pb1's 4f shell, on a 2×2×2 mesh. The settings with the hole are below, and then the last cycles without it and with it.

```
ENCUT = 450
LREAL = Auto
NBANDS = 350
ISMEAR = 0
SIGMA = 0.03
NELECT = 668.0
METAGGA = R2SCAN
ICORELEVEL = 2
CLNT = 6
CLN = 4
CLL = 3
CLZ = 1

       N       E                     dE             d eps       ncg     rms          rms(c)
DAV:   8    -0.112609365779E+04    0.14422E-03   -0.98166E-05  3600   0.463E-02    0.270E-02
DAV:   9    -0.112609375494E+04   -0.97152E-04   -0.22761E-04  4410   0.436E-02
   1 F= -.11260938E+04 E0= -.11260938E+04  d E =-.371010E-26
the core state eigenenergies are
 101-  1s -88310.0919  2s -15835.3500  2p -13590.1241  3s  -3818.2960  3p  -3172.8564
       3d  -2516.7067  4s   -873.0277  4p   -660.4313  4d   -414.2049  4f   -142.3352
       5p    -86.9460  5p    -86.9460

       N       E                     dE             d eps       ncg     rms          rms(c)
DAV:  15    -0.139517955487E+04    0.31373E-03   -0.37659E-04  4635   0.101E-01    0.626E-02
DAV:  16    -0.139517949366E+04    0.61215E-04   -0.89652E-04  6495   0.101E-01
   1 F= -.13951795E+04 E0= -.13951795E+04  d E =-.139844-159
```

VASP's list of core levels for the supercell without the hole has it at -142.3352 eV. So the hole adds (-1395.179) − (-1126.094) + (-142.335) + 0.516 = -410.905 eV to the level's depth.

| Site | Depth (eV) | Hole taken from | What it adds (eV) | Sum (eV) |
| --- | --- | --- | --- | --- |
| O1 | 517.163 | O21 | -644.904 | -127.742 |
| O2 | 517.272 | O4 | -644.659 | -127.387 |
| O3 | 517.333 | O9 | -644.704 | -127.371 |
| O4 | 517.266 | O4 | -644.659 | -127.393 |
| O5 | 517.078 | O9 | -644.704 | -127.626 |
| O6 | 517.141 | O9 | -644.704 | -127.563 |
| O7 | 517.148 | O4 | -644.659 | -127.511 |
| O8 | 517.287 | O11 | -644.933 | -127.646 |
| O9 | 517.073 | O9 | -644.704 | -127.631 |
| O10 | 517.311 | O11 | -644.933 | -127.622 |
| O11 | 517.499 | O11 | -644.933 | -127.434 |
| O12 | 517.148 | O4 | -644.659 | -127.511 |
| O13 | 517.492 | O11 | -644.933 | -127.442 |
| O14 | 517.364 | O14 | -644.666 | -127.301 |
| O15 | 517.490 | O11 | -644.933 | -127.443 |
| O16 | 517.366 | O4 | -644.659 | -127.293 |
| O17 | 517.261 | O21 | -644.904 | -127.643 |
| O18 | 517.467 | O11 | -644.933 | -127.466 |
| O19 | 517.212 | O14 | -644.666 | -127.454 |
| O20 | 517.090 | O9 | -644.704 | -127.614 |
| O21 | 517.251 | O21 | -644.904 | -127.653 |
| O22 | 517.135 | O9 | -644.704 | -127.569 |
| O23 | 517.320 | O23 | -644.861 | -127.541 |
| O24 | 517.249 | O14 | -644.666 | -127.416 |
| F1 | 667.633 | F2 | -844.877 | -177.244 |
| F2 | 667.627 | F2 | -844.877 | -177.250 |
| F3 | 667.844 | F4 | -845.139 | -177.295 |
| F4 | 667.879 | F4 | -845.139 | -177.260 |
| K1 | 284.776 | K1 | -422.357 | -137.582 |
| K2 | 284.284 | K5 | -422.478 | -138.194 |
| K3 | 284.606 | K3 | -422.345 | -137.740 |
| K4 | 284.408 | K4 | -422.473 | -138.065 |
| K5 | 284.341 | K5 | -422.478 | -138.137 |
| K6 | 284.746 | K3 | -422.345 | -137.600 |
| K7 | 284.720 | K3 | -422.345 | -137.625 |
| K8 | 284.644 | K4 | -422.473 | -137.829 |
| K9 | 283.872 | K9 | -422.560 | -138.689 |
| K10 | 283.893 | K9 | -422.560 | -138.668 |
| K11 | 284.407 | K4 | -422.473 | -138.066 |
| K12 | 284.622 | K4 | -422.473 | -137.851 |
| Ca1 | 337.707 | Ca1 | -505.696 | -167.989 |
| Ca2 | 337.876 | Ca2 | -505.741 | -167.865 |
| Se1 | 56.813 | Se5 | -99.600 | -42.787 |
| Se2 | 56.829 | Se5 | -99.600 | -42.771 |
| Se3 | 56.773 | Se4 | -99.561 | -42.789 |
| Se4 | 56.765 | Se4 | -99.561 | -42.797 |
| Se5 | 56.991 | Se5 | -99.600 | -42.609 |
| Se6 | 56.796 | Se4 | -99.561 | -42.766 |
| Se7 | 56.769 | Se4 | -99.561 | -42.793 |
| Se8 | 56.970 | Se5 | -99.600 | -42.630 |
| Pb1 | 141.641 | Pb1 | -410.905 | -269.264 |
| Pb2 | 141.665 | Pb1 | -410.905 | -269.240 |

### K6CaPbSe4O12F2, polymorph F1, ordering F1-1

Within 0.02 Å its space group is P1, and its cell of 52 atoms has these vectors in Å, which fix x, y and z: a₁ = (7.3455, 0.0099, 0.0256); a₂ = (2.2514, 8.4293, -0.0007); a₃ = (2.3842, 2.7764, 14.2551). Each atom's number in VASP's tables for this cell (a supercell has its own), its site and its fractional coordinates are:

(This output is printed above, under “Field gradients at the nuclei of K6CaPbSe4O12F2, polymorph F1”.)

(This table is printed above, under “NMR shieldings of K6CaPbSe4O12F2, polymorph F1”.)

The ground state in r²SCAN, on a 4×3×2 mesh, where the highest filled level is at 1.9073 and the lowest empty one at 6.3827 eV. Its core levels, by atom, are:

```
       N       E                     dE             d eps       ncg     rms          rms(c)
DAV:  10    -0.603718060368E+03    0.58840E-05   -0.20063E-05  5860   0.274E-02
   1 F= -.60371806E+03 E0= -.60371806E+03  d E =-.103820E-10

the core state eigenenergies are
   1-  1s   -515.3271
   2-  1s   -515.2137
   3-  1s   -515.1682
   4-  1s   -515.3866
   5-  1s   -515.4250
   6-  1s   -515.2462
   7-  1s   -515.2366
   8-  1s   -515.3587
   9-  1s   -515.5975
  10-  1s   -515.4559
  11-  1s   -515.1696
  12-  1s   -515.5869
  13-  1s   -515.2457
  14-  1s   -515.4039
  15-  1s   -515.3472
  16-  1s   -515.1950
  17-  1s   -515.5964
  18-  1s   -515.3082
  19-  1s   -515.5761
  20-  1s   -515.4616
  21-  1s   -515.4321
  22-  1s   -515.3618
  23-  1s   -515.3433
  24-  1s   -515.2594
  25-  1s   -665.7157
  26-  1s   -665.9710
  27-  1s   -665.9528
  28-  1s   -665.7200
  29-  1s  -3551.2580  2s   -355.7601  2p   -282.7143
  30-  1s  -3551.2726  2s   -355.7793  2p   -282.7330
  31-  1s  -3551.4258  2s   -355.9243  2p   -282.8788
  32-  1s  -3550.9571  2s   -355.4707  2p   -282.4237
  33-  1s  -3550.4558  2s   -355.0036  2p   -281.9531
  34-  1s  -3551.0224  2s   -355.5322  2p   -282.4856
  35-  1s  -3551.3425  2s   -355.8479  2p   -282.8017
  36-  1s  -3551.2795  2s   -355.7853  2p   -282.7391
  37-  1s  -3551.0269  2s   -355.5364  2p   -282.4898
  38-  1s  -3551.4068  2s   -355.9057  2p   -282.8602
  39-  1s  -3550.9599  2s   -355.4737  2p   -282.4266
  40-  1s  -3550.4897  2s   -355.0357  2p   -281.9853
  41-  1s  -3978.2771  2s   -415.0504  2p   -335.7899
  42-  1s  -3978.4785  2s   -415.2482  2p   -335.9881
  43-  1s -12571.9607  2s  -1625.7834  2p  -1433.6925  3s   -217.9602  3p   -156.6476
       3d    -54.8661
  44-  1s -12571.9631  2s  -1625.7857  2p  -1433.6946  3s   -217.9716  3p   -156.6592
       3d    -54.8778
  45-  1s -12572.1682  2s  -1625.9924  2p  -1433.9012  3s   -218.1744  3p   -156.8619
       3d    -55.0807
  46-  1s -12571.9997  2s  -1625.8264  2p  -1433.7354  3s   -218.0011  3p   -156.6887
       3d    -54.9080
  47-  1s -12571.9612  2s  -1625.7842  2p  -1433.6932  3s   -217.9626  3p   -156.6501
       3d    -54.8686
  48-  1s -12572.0161  2s  -1625.8420  2p  -1433.7512  3s   -218.0132  3p   -156.7007
       3d    -54.9199
  49-  1s -12572.1658  2s  -1625.9902  2p  -1433.8991  3s   -218.1703  3p   -156.8578
       3d    -55.0766
  50-  1s -12571.9498  2s  -1625.7727  2p  -1433.6815  3s   -217.9599  3p   -156.6475
       3d    -54.8662
  51-  1s -88307.5274  2s -15832.7829  2p -13587.5571  3s  -3815.7251  3p  -3170.2854
       3d  -2514.1362  4s   -870.4512  4p   -657.8542  4d   -411.6273  4f   -139.7571
       5p    -84.3598  5p    -84.3598
  52-  1s -88307.5203  2s -15832.7760  2p -13587.5503  3s  -3815.7184  3p  -3170.2786
       3d  -2514.1295  4s   -870.4447  4p   -657.8477  4d   -411.6208  4f   -139.7506
       5p    -84.3538  5p    -84.3538
```

The ground state in LAK, on a 4×3×2 mesh, where the highest filled level is at 1.9675 and the lowest empty one at 6.5694 eV. Its core levels, by atom, are:

```
       N       E                     dE             d eps       ncg     rms          rms(c)
DAV:  10     0.312219570472E+01    0.32398E-05   -0.79955E-06  5420   0.177E-02
   1 F= 0.31221957E+01 E0= 0.31221957E+01  d E =-.694291-120

the core state eigenenergies are
   1-  1s   -515.9941
   2-  1s   -515.8979
   3-  1s   -515.8230
   4-  1s   -515.9957
   5-  1s   -516.0661
   6-  1s   -515.9085
   7-  1s   -515.9112
   8-  1s   -516.0253
   9-  1s   -516.2195
  10-  1s   -516.1303
  11-  1s   -515.8240
  12-  1s   -516.2132
  13-  1s   -515.9060
  14-  1s   -516.0115
  15-  1s   -515.9918
  16-  1s   -515.8740
  17-  1s   -516.2202
  18-  1s   -515.9701
  19-  1s   -516.1952
  20-  1s   -516.1399
  21-  1s   -516.0737
  22-  1s   -516.0245
  23-  1s   -515.9831
  24-  1s   -515.9390
  25-  1s   -666.6863
  26-  1s   -666.9347
  27-  1s   -666.9168
  28-  1s   -666.6904
  29-  1s  -3557.2731  2s   -358.7282  2p   -285.7250
  30-  1s  -3557.2986  2s   -358.7586  2p   -285.7548
  31-  1s  -3557.4551  2s   -358.9066  2p   -285.9037
  32-  1s  -3556.9733  2s   -358.4401  2p   -285.4357
  33-  1s  -3556.4620  2s   -357.9626  2p   -284.9550
  34-  1s  -3557.0194  2s   -358.4821  2p   -285.4781
  35-  1s  -3557.3891  2s   -358.8479  2p   -285.8443
  36-  1s  -3557.3083  2s   -358.7672  2p   -285.7636
  37-  1s  -3557.0251  2s   -358.4875  2p   -285.4835
  38-  1s  -3557.4371  2s   -358.8890  2p   -285.8860
  39-  1s  -3556.9762  2s   -358.4431  2p   -285.4386
  40-  1s  -3556.4956  2s   -357.9945  2p   -284.9870
  41-  1s  -3985.0617  2s   -418.2934  2p   -339.1824
  42-  1s  -3985.2890  2s   -418.5169  2p   -339.4063
  43-  1s -12586.2230  2s  -1633.0464  2p  -1441.7676  3s   -221.4145  3p   -159.7992
       3d    -57.2482
  44-  1s -12586.2342  2s  -1633.0597  2p  -1441.7803  3s   -221.4395  3p   -159.8243
       3d    -57.2737
  45-  1s -12586.4460  2s  -1633.2709  2p  -1441.9918  3s   -221.6444  3p   -160.0291
       3d    -57.4782
  46-  1s -12586.2655  2s  -1633.0944  2p  -1441.8153  3s   -221.4640  3p   -159.8492
       3d    -57.2998
  47-  1s -12586.2248  2s  -1633.0485  2p  -1441.7696  3s   -221.4179  3p   -159.8026
       3d    -57.2516
  48-  1s -12586.2818  2s  -1633.1099  2p  -1441.8310  3s   -221.4761  3p   -159.8613
       3d    -57.3118
  49-  1s -12586.4437  2s  -1633.2688  2p  -1441.9898  3s   -221.6405  3p   -160.0252
       3d    -57.4744
  50-  1s -12586.2185  2s  -1633.0443  2p  -1441.7648  3s   -221.4257  3p   -159.8106
       3d    -57.2599
  51-  1s -88342.1813  2s -15855.1953  2p -13612.2084  3s  -3825.9537  3p  -3181.1110
       3d  -2526.2979  4s   -875.3169  4p   -662.6540  4d   -416.5398  4f   -144.1899
       5p    -85.9266  5p    -85.9266
  52-  1s -88342.1749  2s -15855.1891  2p -13612.2022  3s  -3825.9475  3p  -3181.1048
       3d  -2526.2916  4s   -875.3107  4p   -662.6478  4d   -416.5336  4f   -144.1837
       5p    -85.9204  5p    -85.9204
```

A level's depth is the highest filled level less its own energy:

| Site | Shell | Depth in r²SCAN (eV) | Depth in LAK (eV) |
| --- | --- | --- | --- |
| O1 | 1s | 517.234 | 517.962 |
| O2 | 1s | 517.121 | 517.865 |
| O3 | 1s | 517.075 | 517.790 |
| O4 | 1s | 517.294 | 517.963 |
| O5 | 1s | 517.332 | 518.034 |
| O6 | 1s | 517.154 | 517.876 |
| O7 | 1s | 517.144 | 517.879 |
| O8 | 1s | 517.266 | 517.993 |
| O9 | 1s | 517.505 | 518.187 |
| O10 | 1s | 517.363 | 518.098 |
| O11 | 1s | 517.077 | 517.791 |
| O12 | 1s | 517.494 | 518.181 |
| O13 | 1s | 517.153 | 517.873 |
| O14 | 1s | 517.311 | 517.979 |
| O15 | 1s | 517.255 | 517.959 |
| O16 | 1s | 517.102 | 517.841 |
| O17 | 1s | 517.504 | 518.188 |
| O18 | 1s | 517.216 | 517.938 |
| O19 | 1s | 517.483 | 518.163 |
| O20 | 1s | 517.369 | 518.107 |
| O21 | 1s | 517.339 | 518.041 |
| O22 | 1s | 517.269 | 517.992 |
| O23 | 1s | 517.251 | 517.951 |
| O24 | 1s | 517.167 | 517.906 |
| F1 | 1s | 667.623 | 668.654 |
| F2 | 1s | 667.878 | 668.902 |
| F3 | 1s | 667.860 | 668.884 |
| F4 | 1s | 667.627 | 668.658 |
| K1 | 2p | 284.622 | 287.692 |
| K2 | 2p | 284.640 | 287.722 |
| K3 | 2p | 284.786 | 287.871 |
| K4 | 2p | 284.331 | 287.403 |
| K5 | 2p | 283.860 | 286.922 |
| K6 | 2p | 284.393 | 287.446 |
| K7 | 2p | 284.709 | 287.812 |
| K8 | 2p | 284.646 | 287.731 |
| K9 | 2p | 284.397 | 287.451 |
| K10 | 2p | 284.768 | 287.853 |
| K11 | 2p | 284.334 | 287.406 |
| K12 | 2p | 283.893 | 286.954 |
| Ca1 | 2p | 337.697 | 341.150 |
| Ca2 | 2p | 337.895 | 341.374 |
| Se1 | 3d | 56.773 | 59.216 |
| Se2 | 3d | 56.785 | 59.241 |
| Se3 | 3d | 56.988 | 59.446 |
| Se4 | 3d | 56.815 | 59.267 |
| Se5 | 3d | 56.776 | 59.219 |
| Se6 | 3d | 56.827 | 59.279 |
| Se7 | 3d | 56.984 | 59.442 |
| Se8 | 3d | 56.773 | 59.227 |
| Pb1 | 4f | 141.664 | 146.157 |
| Pb2 | 4f | 141.658 | 146.151 |

Its holes are made in a supercell of 104 atoms, in which a hole's images lie at least 9.8 Å away. The electron leaves the cell, whose charge a uniform background cancels.

The charge's images are screened by the electrons' permittivity, which r²SCAN gives, for independent particles and at zero frequency, as:

```
  frequency dependent      REAL DIELECTRIC FUNCTION (independent particle, no local field effects) density-density
     E(ev)        X           Y           Z
  ------------------------------------------------
    0.000000    3.262177    3.002381    3.303797
```

Only the diagonal is shown and used.

With it, Ewald's sum for a point charge in this supercell gives 0.516 eV, which the images have taken off the hole's energy and is added back.

A hole in O3's 1s shell, on a 2×2×2 mesh. The settings with the hole are below, and then the last cycles without it and with it.

```
ENCUT = 450
LREAL = Auto
NBANDS = 344
ISMEAR = 0
SIGMA = 0.03
METAGGA = R2SCAN
ICORELEVEL = 2
CLNT = 1
CLN = 1
CLL = 0
CLZ = 1
NELECT = 656.0

       N       E                     dE             d eps       ncg     rms          rms(c)
DAV:   9    -0.112652026989E+04   -0.14101E-03   -0.38333E-04  5040   0.431E-02    0.285E-02
DAV:  10    -0.112652024423E+04    0.25659E-04   -0.45349E-05  3480   0.229E-02
   1 F= -.11265202E+04 E0= -.11265202E+04  d E =-.712939E-18
the core state eigenenergies are
   1-  1s   -517.8700

       N       E                     dE             d eps       ncg     rms          rms(c)
DAV:  15    -0.125386921853E+04    0.20569E-03   -0.19165E-03  7245   0.130E-01    0.580E-02
DAV:  16    -0.125386912174E+04    0.96796E-04   -0.46159E-04  5520   0.671E-02
   1 F= -.12538691E+04 E0= -.12538691E+04  d E =-.931980E-24
```

VASP's list of core levels for the supercell without the hole has it at -517.8700 eV. So the hole adds (-1253.869) − (-1126.520) + (-517.870) + 0.516 = -644.703 eV to the level's depth.

A hole in O8's 1s shell, on a 2×2×2 mesh. The settings with the hole are below, and then the last cycles without it and with it.

```
ENCUT = 450
LREAL = Auto
NBANDS = 344
ISMEAR = 0
SIGMA = 0.03
METAGGA = R2SCAN
ICORELEVEL = 2
CLNT = 1
CLN = 1
CLL = 0
CLZ = 1
NELECT = 656.0

       N       E                     dE             d eps       ncg     rms          rms(c)
DAV:   9    -0.112651464409E+04   -0.14288E-03   -0.35596E-04  4845   0.435E-02    0.268E-02
DAV:  10    -0.112651462256E+04    0.21532E-04   -0.45283E-05  3480   0.230E-02
   1 F= -.11265146E+04 E0= -.11265146E+04  d E =-.749549E-15
the core state eigenenergies are
   1-  1s   -518.0627

       N       E                     dE             d eps       ncg     rms          rms(c)
DAV:  16    -0.125362506194E+04    0.18625E-03   -0.95287E-04  6135   0.959E-02    0.386E-02
DAV:  17    -0.125362500635E+04    0.55586E-04   -0.18777E-04  4260   0.724E-02
   1 F= -.12536250E+04 E0= -.12536250E+04  d E =-.419317E-22
```

VASP's list of core levels for the supercell without the hole has it at -518.0627 eV. So the hole adds (-1253.625) − (-1126.515) + (-518.063) + 0.516 = -644.657 eV to the level's depth.

A hole in O9's 1s shell, on a 2×2×2 mesh. The settings with the hole are below, and then the last cycles without it and with it.

```
ENCUT = 450
LREAL = Auto
NBANDS = 344
ISMEAR = 0
SIGMA = 0.03
METAGGA = R2SCAN
ICORELEVEL = 2
CLNT = 1
CLN = 1
CLL = 0
CLZ = 1
NELECT = 656.0

       N       E                     dE             d eps       ncg     rms          rms(c)
DAV:   9    -0.112651209372E+04   -0.15833E-03   -0.46300E-04  5910   0.474E-02    0.310E-02
DAV:  10    -0.112651206707E+04    0.26652E-04   -0.38428E-05  3480   0.220E-02
   1 F= -.11265121E+04 E0= -.11265121E+04  d E =-.673429E-19
the core state eigenenergies are
   1-  1s   -518.2993

       N       E                     dE             d eps       ncg     rms          rms(c)
DAV:  17    -0.125366319201E+04   -0.10610E-03   -0.24318E-03  6360   0.986E-02    0.119E-01
DAV:  18    -0.125366314959E+04    0.42417E-04   -0.18416E-04  4245   0.331E-02
   1 F= -.12536631E+04 E0= -.12536631E+04  d E =-.691303E-26
```

VASP's list of core levels for the supercell without the hole has it at -518.2993 eV. So the hole adds (-1253.663) − (-1126.512) + (-518.299) + 0.516 = -644.934 eV to the level's depth.

A hole in O20's 1s shell, on a 2×2×2 mesh. The settings with the hole are below, and then the last cycles without it and with it.

```
ENCUT = 450
LREAL = Auto
NBANDS = 344
ISMEAR = 0
SIGMA = 0.03
METAGGA = R2SCAN
ICORELEVEL = 2
CLNT = 1
CLN = 1
CLL = 0
CLZ = 1
NELECT = 656.0

       N       E                     dE             d eps       ncg     rms          rms(c)
DAV:   9    -0.112651487879E+04   -0.14852E-03   -0.44498E-04  5265   0.453E-02    0.299E-02
DAV:  10    -0.112651485202E+04    0.26777E-04   -0.44109E-05  3480   0.227E-02
   1 F= -.11265149E+04 E0= -.11265149E+04  d E =-.465275E-16
the core state eigenenergies are
   1-  1s   -518.1732

       N       E                     dE             d eps       ncg     rms          rms(c)
DAV:  15    -0.125352655457E+04    0.19287E-03   -0.16850E-03  6570   0.137E-01    0.667E-02
DAV:  16    -0.125352648246E+04    0.72108E-04   -0.49904E-04  5745   0.672E-02
   1 F= -.12535265E+04 E0= -.12535265E+04  d E =-.265009E-20
```

VASP's list of core levels for the supercell without the hole has it at -518.1732 eV. So the hole adds (-1253.526) − (-1126.515) + (-518.173) + 0.516 = -644.669 eV to the level's depth.

A hole in O21's 1s shell, on a 2×2×2 mesh. The settings with the hole are below, and then the last cycles without it and with it.

```
ENCUT = 450
LREAL = Auto
NBANDS = 344
ISMEAR = 0
SIGMA = 0.03
METAGGA = R2SCAN
ICORELEVEL = 2
CLNT = 1
CLN = 1
CLL = 0
CLZ = 1
NELECT = 656.0

       N       E                     dE             d eps       ncg     rms          rms(c)
DAV:   9    -0.112651949825E+04   -0.14039E-03   -0.41686E-04  5145   0.452E-02    0.295E-02
DAV:  10    -0.112651947003E+04    0.28218E-04   -0.50888E-05  3480   0.251E-02
   1 F= -.11265195E+04 E0= -.11265195E+04  d E =-.502625E-16
the core state eigenenergies are
   1-  1s   -518.1485

       N       E                     dE             d eps       ncg     rms          rms(c)
DAV:  16    -0.125375063217E+04    0.17134E-03   -0.10182E-03  7125   0.130E-01    0.736E-02
DAV:  17    -0.125375059683E+04    0.35341E-04   -0.68801E-04  6075   0.713E-02
   1 F= -.12537506E+04 E0= -.12537506E+04  d E =-.787529E-22
```

VASP's list of core levels for the supercell without the hole has it at -518.1485 eV. So the hole adds (-1253.751) − (-1126.519) + (-518.149) + 0.516 = -644.864 eV to the level's depth.

A hole in O23's 1s shell, on a 2×2×2 mesh. The settings with the hole are below, and then the last cycles without it and with it.

```
ENCUT = 450
LREAL = Auto
NBANDS = 344
ISMEAR = 0
SIGMA = 0.03
METAGGA = R2SCAN
ICORELEVEL = 2
CLNT = 1
CLN = 1
CLL = 0
CLZ = 1
NELECT = 656.0

       N       E                     dE             d eps       ncg     rms          rms(c)
DAV:   9    -0.112651573805E+04   -0.14232E-03   -0.47065E-04  5610   0.465E-02    0.310E-02
DAV:  10    -0.112651570984E+04    0.28212E-04   -0.47155E-05  3480   0.245E-02
   1 F= -.11265157E+04 E0= -.11265157E+04  d E =-.107183E-14
the core state eigenenergies are
   1-  1s   -518.0600

       N       E                     dE             d eps       ncg     rms          rms(c)
DAV:  15    -0.125387295819E+04    0.39285E-03   -0.83677E-04  6540   0.132E-01    0.776E-02
DAV:  16    -0.125387291203E+04    0.46153E-04   -0.10144E-03  7305   0.861E-02
   1 F= -.12538729E+04 E0= -.12538729E+04  d E =-.241333E-18
```

VASP's list of core levels for the supercell without the hole has it at -518.0600 eV. So the hole adds (-1253.873) − (-1126.516) + (-518.060) + 0.516 = -644.901 eV to the level's depth.

A hole in F1's 1s shell, on a 2×2×2 mesh. The settings with the hole are below, and then the last cycles without it and with it.

```
ENCUT = 450
LREAL = Auto
NBANDS = 344
ISMEAR = 0
SIGMA = 0.03
METAGGA = R2SCAN
ICORELEVEL = 2
CLNT = 2
CLN = 1
CLL = 0
CLZ = 1
NELECT = 656.0

       N       E                     dE             d eps       ncg     rms          rms(c)
DAV:   9    -0.112647001189E+04   -0.14446E-03   -0.37479E-04  4920   0.440E-02    0.284E-02
DAV:  10    -0.112646998710E+04    0.24786E-04   -0.46950E-05  3480   0.234E-02
   1 F= -.11264700E+04 E0= -.11264700E+04  d E =-.197419E-18
the core state eigenenergies are
  49-  1s   -668.5321

       N       E                     dE             d eps       ncg     rms          rms(c)
DAV:  15    -0.130333215442E+04    0.20528E-03   -0.90598E-04  6915   0.949E-02    0.788E-02
DAV:  16    -0.130333210054E+04    0.53877E-04   -0.74559E-04  6465   0.793E-02
   1 F= -.13033321E+04 E0= -.13033321E+04  d E =-.233356E-24
```

VASP's list of core levels for the supercell without the hole has it at -668.5321 eV. So the hole adds (-1303.332) − (-1126.470) + (-668.532) + 0.516 = -844.878 eV to the level's depth.

A hole in F2's 1s shell, on a 2×2×2 mesh. The settings with the hole are below, and then the last cycles without it and with it.

```
ENCUT = 450
LREAL = Auto
NBANDS = 344
ISMEAR = 0
SIGMA = 0.03
METAGGA = R2SCAN
ICORELEVEL = 2
CLNT = 2
CLN = 1
CLL = 0
CLZ = 1
NELECT = 656.0

       N       E                     dE             d eps       ncg     rms          rms(c)
DAV:   9    -0.112647099963E+04   -0.14907E-03   -0.43799E-04  5250   0.457E-02    0.297E-02
DAV:  10    -0.112647097424E+04    0.25397E-04   -0.45490E-05  3480   0.228E-02
   1 F= -.11264710E+04 E0= -.11264710E+04  d E =-.318468E-16
the core state eigenenergies are
  49-  1s   -668.8107

       N       E                     dE             d eps       ncg     rms          rms(c)
DAV:  15    -0.130331294197E+04    0.19828E-03   -0.12486E-03  6960   0.115E-01    0.460E-02
DAV:  16    -0.130331286307E+04    0.78900E-04   -0.29716E-04  4605   0.724E-02
   1 F= -.13033129E+04 E0= -.13033129E+04  d E =-.273257E-28
```

VASP's list of core levels for the supercell without the hole has it at -668.8107 eV. So the hole adds (-1303.313) − (-1126.471) + (-668.811) + 0.516 = -845.137 eV to the level's depth.

A hole in K1's 2p shell, on a 2×2×2 mesh. The settings with the hole are below, and then the last cycles without it and with it.

```
ENCUT = 450
LREAL = Auto
NBANDS = 345
ISMEAR = 0
SIGMA = 0.03
NELECT = 658.0
METAGGA = R2SCAN
ICORELEVEL = 2
CLNT = 3
CLN = 2
CLL = 1
CLZ = 1

       N       E                     dE             d eps       ncg     rms          rms(c)
DAV:   9    -0.112901658292E+04   -0.13284E-03   -0.48148E-04  5295   0.651E-02    0.292E-02
DAV:  10    -0.112901656422E+04    0.18709E-04   -0.91639E-05  3480   0.326E-02
   1 F= -.11290166E+04 E0= -.11290166E+04  d E =-.602558E-20
the core state eigenenergies are
  57-  1s  -3553.7377  2s   -358.2467  2p   -285.2002

       N       E                     dE             d eps       ncg     rms          rms(c)
DAV:  14    -0.126667337113E+04    0.11448E-03   -0.78932E-04  5520   0.820E-02    0.744E-02
DAV:  15    -0.126667333073E+04    0.40399E-04   -0.39020E-04  4650   0.628E-02
   1 F= -.12666733E+04 E0= -.12666733E+04  d E =-.987947E-29
```

VASP's list of core levels for the supercell without the hole has it at -285.2002 eV. So the hole adds (-1266.673) − (-1129.017) + (-285.200) + 0.516 = -422.341 eV to the level's depth.

A hole in K2's 2p shell, on a 2×2×2 mesh. The settings with the hole are below, and then the last cycles without it and with it.

```
ENCUT = 450
LREAL = Auto
NBANDS = 345
ISMEAR = 0
SIGMA = 0.03
NELECT = 658.0
METAGGA = R2SCAN
ICORELEVEL = 2
CLNT = 3
CLN = 2
CLL = 1
CLZ = 1

       N       E                     dE             d eps       ncg     rms          rms(c)
DAV:   9    -0.112902881956E+04   -0.14045E-03   -0.99768E-04  5730   0.762E-02    0.444E-02
DAV:  10    -0.112902879052E+04    0.29047E-04   -0.11321E-04  3480   0.347E-02
   1 F= -.11290288E+04 E0= -.11290288E+04  d E =-.302488E-17
the core state eigenenergies are
  57-  1s  -3553.7571  2s   -358.2711  2p   -285.2241

       N       E                     dE             d eps       ncg     rms          rms(c)
DAV:  14    -0.126680684382E+04    0.23297E-03   -0.95253E-04  6315   0.900E-02    0.578E-02
DAV:  15    -0.126680679097E+04    0.52847E-04   -0.29675E-04  4335   0.532E-02
   1 F= -.12668068E+04 E0= -.12668068E+04  d E =-.323379E-20
```

VASP's list of core levels for the supercell without the hole has it at -285.2241 eV. So the hole adds (-1266.807) − (-1129.029) + (-285.224) + 0.516 = -422.486 eV to the level's depth.

A hole in K3's 2p shell, on a 2×2×2 mesh. The settings with the hole are below, and then the last cycles without it and with it.

```
ENCUT = 450
LREAL = Auto
NBANDS = 345
ISMEAR = 0
SIGMA = 0.03
NELECT = 658.0
METAGGA = R2SCAN
ICORELEVEL = 2
CLNT = 3
CLN = 2
CLL = 1
CLZ = 1

       N       E                     dE             d eps       ncg     rms          rms(c)
DAV:   9    -0.112901216248E+04   -0.13439E-03   -0.59983E-04  5385   0.691E-02    0.344E-02
DAV:  10    -0.112901214596E+04    0.16520E-04   -0.97593E-05  3480   0.346E-02
   1 F= -.11290121E+04 E0= -.11290121E+04  d E =-.596939E-11
the core state eigenenergies are
  57-  1s  -3553.9080  2s   -358.4136  2p   -285.3674

       N       E                     dE             d eps       ncg     rms          rms(c)
DAV:  15    -0.126651322289E+04    0.10890E-03   -0.99339E-04  6135   0.885E-02    0.569E-02
DAV:  16    -0.126651318179E+04    0.41099E-04   -0.22634E-04  4305   0.474E-02
   1 F= -.12665132E+04 E0= -.12665132E+04  d E =-.892673E-32
```

VASP's list of core levels for the supercell without the hole has it at -285.3674 eV. So the hole adds (-1266.513) − (-1129.012) + (-285.367) + 0.516 = -422.352 eV to the level's depth.

A hole in K4's 2p shell, on a 2×2×2 mesh. The settings with the hole are below, and then the last cycles without it and with it.

```
ENCUT = 450
LREAL = Auto
NBANDS = 345
ISMEAR = 0
SIGMA = 0.03
NELECT = 658.0
METAGGA = R2SCAN
ICORELEVEL = 2
CLNT = 3
CLN = 2
CLL = 1
CLZ = 1

       N       E                     dE             d eps       ncg     rms          rms(c)
DAV:   9    -0.112903803763E+04   -0.17529E-03   -0.61280E-04  5385   0.682E-02    0.367E-02
DAV:  10    -0.112903801219E+04    0.25445E-04   -0.97678E-05  3480   0.336E-02
   1 F= -.11290380E+04 E0= -.11290380E+04  d E =-.444788E-11
the core state eigenenergies are
  57-  1s  -3553.4349  2s   -357.9558  2p   -284.9081

       N       E                     dE             d eps       ncg     rms          rms(c)
DAV:  13    -0.126712436042E+04    0.42080E-03   -0.40196E-03  8580   0.170E-01    0.137E-01
DAV:  14    -0.126712426116E+04    0.99264E-04   -0.89356E-04  5685   0.802E-02
   1 F= -.12671243E+04 E0= -.12671243E+04  d E =-.542452E-15
```

VASP's list of core levels for the supercell without the hole has it at -284.9081 eV. So the hole adds (-1267.124) − (-1129.038) + (-284.908) + 0.516 = -422.478 eV to the level's depth.

A hole in K5's 2p shell, on a 2×2×2 mesh. The settings with the hole are below, and then the last cycles without it and with it.

```
ENCUT = 450
LREAL = Auto
NBANDS = 345
ISMEAR = 0
SIGMA = 0.03
NELECT = 658.0
METAGGA = R2SCAN
ICORELEVEL = 2
CLNT = 3
CLN = 2
CLL = 1
CLZ = 1

       N       E                     dE             d eps       ncg     rms          rms(c)
DAV:   9    -0.112912967365E+04   -0.17363E-03   -0.73627E-04  5415   0.756E-02    0.388E-02
DAV:  10    -0.112912965290E+04    0.20755E-04   -0.11796E-04  3480   0.375E-02
   1 F= -.11291297E+04 E0= -.11291297E+04  d E =-.200474E-12
the core state eigenenergies are
  57-  1s  -3552.9240  2s   -357.4790  2p   -284.4277

       N       E                     dE             d eps       ncg     rms          rms(c)
DAV:  16    -0.126777935391E+04    0.16437E-03   -0.22596E-04  4125   0.721E-02    0.447E-02
DAV:  17    -0.126777929184E+04    0.62067E-04   -0.58458E-04  5535   0.805E-02
   1 F= -.12677793E+04 E0= -.12677793E+04  d E =-.556058E-37
```

VASP's list of core levels for the supercell without the hole has it at -284.4277 eV. So the hole adds (-1267.779) − (-1129.130) + (-284.428) + 0.516 = -422.561 eV to the level's depth.

A hole in Ca1's 2p shell, on a 2×2×2 mesh. The settings with the hole are below, and then the last cycles without it and with it.

```
ENCUT = 450
LREAL = Auto
NBANDS = 345
ISMEAR = 0
SIGMA = 0.03
NELECT = 658.0
METAGGA = R2SCAN
ICORELEVEL = 2
CLNT = 4
CLN = 2
CLL = 1
CLZ = 1

       N       E                     dE             d eps       ncg     rms          rms(c)
DAV:   9    -0.113148649545E+04   -0.21310E-03   -0.93027E-04  5730   0.726E-02    0.420E-02
DAV:  10    -0.113148645677E+04    0.38681E-04   -0.10757E-04  3480   0.327E-02
   1 F= -.11314865E+04 E0= -.11314865E+04  d E =-.411417E-15
the core state eigenenergies are
  81-  1s  -3980.7708  2s   -417.5646  2p   -338.3019

       N       E                     dE             d eps       ncg     rms          rms(c)
DAV:  17    -0.129939688406E+04    0.10425E-03   -0.20973E-04  4035   0.570E-02    0.173E-01
DAV:  18    -0.129939683995E+04    0.44105E-04   -0.28592E-04  4485   0.583E-02
   1 F= -.12993968E+04 E0= -.12993968E+04  d E =-.342646E-30
```

VASP's list of core levels for the supercell without the hole has it at -338.3019 eV. So the hole adds (-1299.397) − (-1131.486) + (-338.302) + 0.516 = -505.696 eV to the level's depth.

A hole in Ca2's 2p shell, on a 2×2×2 mesh. The settings with the hole are below, and then the last cycles without it and with it.

```
ENCUT = 450
LREAL = Auto
NBANDS = 345
ISMEAR = 0
SIGMA = 0.03
NELECT = 658.0
METAGGA = R2SCAN
ICORELEVEL = 2
CLNT = 4
CLN = 2
CLL = 1
CLZ = 1

       N       E                     dE             d eps       ncg     rms          rms(c)
DAV:   9    -0.113148356849E+04   -0.18344E-03   -0.88766E-04  5670   0.673E-02    0.419E-02
DAV:  10    -0.113148352420E+04    0.44291E-04   -0.89165E-05  3480   0.307E-02
   1 F= -.11314835E+04 E0= -.11314835E+04  d E =-.204154E-35
the core state eigenenergies are
  81-  1s  -3980.9828  2s   -417.7731  2p   -338.5109

       N       E                     dE             d eps       ncg     rms          rms(c)
DAV:  17    -0.129923029424E+04    0.12331E-03   -0.53615E-04  5730   0.885E-02    0.248E-01
DAV:  18    -0.129923019444E+04    0.99794E-04   -0.35890E-04  4410   0.673E-02
   1 F= -.12992302E+04 E0= -.12992302E+04  d E =-.617209E-39
```

VASP's list of core levels for the supercell without the hole has it at -338.5109 eV. So the hole adds (-1299.230) − (-1131.484) + (-338.511) + 0.516 = -505.742 eV to the level's depth.

A hole in Se1's 3d shell, on a 2×2×2 mesh. The settings with the hole are below, and then the last cycles without it and with it.

```
ENCUT = 450
LREAL = Auto
NBANDS = 344
ISMEAR = 0
SIGMA = 0.03
METAGGA = R2SCAN
ICORELEVEL = 2
CLNT = 5
CLN = 3
CLL = 2
CLZ = 1
NELECT = 656.0

       N       E                     dE             d eps       ncg     rms          rms(c)
DAV:   7    -0.112652503662E+04   -0.43411E-03   -0.20844E-03  5865   0.928E-02    0.919E-02
DAV:   8    -0.112652493540E+04    0.10122E-03   -0.33844E-04  4575   0.580E-02
   1 F= -.11265249E+04 E0= -.11265249E+04  d E =-.337442E-18
the core state eigenenergies are
  85-  1s -12574.5456  2s  -1628.3710  2p  -1436.2797  3s   -220.5542  3p   -159.2418
       3d    -57.4610

       N       E                     dE             d eps       ncg     rms          rms(c)
DAV:  15    -0.116914023502E+04    0.19153E-03   -0.47451E-04  5325   0.707E-02    0.549E-02
DAV:  16    -0.116914020639E+04    0.28625E-04   -0.42310E-04  5160   0.580E-02
   1 F= -.11691402E+04 E0= -.11691402E+04  d E =-.110969E-17
```

VASP's list of core levels for the supercell without the hole has it at -57.4610 eV. So the hole adds (-1169.140) − (-1126.525) + (-57.461) + 0.516 = -99.560 eV to the level's depth.

A hole in Se3's 3d shell, on a 2×2×2 mesh. The settings with the hole are below, and then the last cycles without it and with it.

```
ENCUT = 450
LREAL = Auto
NBANDS = 344
ISMEAR = 0
SIGMA = 0.03
METAGGA = R2SCAN
ICORELEVEL = 2
CLNT = 5
CLN = 3
CLL = 2
CLZ = 1
NELECT = 656.0

       N       E                     dE             d eps       ncg     rms          rms(c)
DAV:   7    -0.112652414597E+04   -0.41982E-03   -0.21508E-03  5820   0.944E-02    0.929E-02
DAV:   8    -0.112652405296E+04    0.93009E-04   -0.33755E-04  4545   0.585E-02
   1 F= -.11265241E+04 E0= -.11265241E+04  d E =-.454008E-16
the core state eigenenergies are
  85-  1s -12574.7617  2s  -1628.5884  2p  -1436.4969  3s   -220.7768  3p   -159.4646
       3d    -57.6840

       N       E                     dE             d eps       ncg     rms          rms(c)
DAV:  15    -0.116895660801E+04    0.15036E-03   -0.10326E-03  6465   0.102E-01    0.500E-02
DAV:  16    -0.116895657433E+04    0.33687E-04   -0.27341E-04  4050   0.594E-02
   1 F= -.11689566E+04 E0= -.11689566E+04  d E =-.172715E-26
```

VASP's list of core levels for the supercell without the hole has it at -57.6840 eV. So the hole adds (-1168.957) − (-1126.524) + (-57.684) + 0.516 = -99.601 eV to the level's depth.

A hole in Pb2's 4f shell, on a 2×2×2 mesh. The settings with the hole are below, and then the last cycles without it and with it.

```
ENCUT = 450
LREAL = Auto
NBANDS = 350
ISMEAR = 0
SIGMA = 0.03
NELECT = 668.0
METAGGA = R2SCAN
ICORELEVEL = 2
CLNT = 6
CLN = 4
CLL = 3
CLZ = 1

       N       E                     dE             d eps       ncg     rms          rms(c)
DAV:   9    -0.112611159368E+04   -0.11281E-03   -0.30770E-04  4845   0.449E-02    0.264E-02
DAV:  10    -0.112611156192E+04    0.31766E-04   -0.54401E-05  3600   0.299E-02
   1 F= -.11261116E+04 E0= -.11261116E+04  d E =-.319686E-40
the core state eigenenergies are
 101-  1s -88310.1116  2s -15835.3697  2p -13590.1438  3s  -3818.3155  3p  -3172.8759
       3d  -2516.7263  4s   -873.0471  4p   -660.4507  4d   -414.2242  4f   -142.3545
       5p    -86.9650  5p    -86.9650

       N       E                     dE             d eps       ncg     rms          rms(c)
DAV:  15    -0.139517896870E+04    0.32262E-03   -0.38876E-04  4635   0.104E-01    0.613E-02
DAV:  16    -0.139517891133E+04    0.57370E-04   -0.90554E-04  6270   0.101E-01
   1 F= -.13951789E+04 E0= -.13951789E+04  d E =-.768688-120
```

VASP's list of core levels for the supercell without the hole has it at -142.3545 eV. So the hole adds (-1395.179) − (-1126.112) + (-142.355) + 0.516 = -410.906 eV to the level's depth.

| Site | Depth (eV) | Hole taken from | What it adds (eV) | Sum (eV) |
| --- | --- | --- | --- | --- |
| O1 | 517.234 | O20 | -644.669 | -127.434 |
| O2 | 517.121 | O3 | -644.703 | -127.582 |
| O3 | 517.075 | O3 | -644.703 | -127.627 |
| O4 | 517.294 | O9 | -644.934 | -127.641 |
| O5 | 517.332 | O21 | -644.864 | -127.531 |
| O6 | 517.154 | O8 | -644.657 | -127.504 |
| O7 | 517.144 | O3 | -644.703 | -127.559 |
| O8 | 517.266 | O8 | -644.657 | -127.391 |
| O9 | 517.505 | O9 | -644.934 | -127.430 |
| O10 | 517.363 | O20 | -644.669 | -127.306 |
| O11 | 517.077 | O3 | -644.703 | -127.626 |
| O12 | 517.494 | O9 | -644.934 | -127.440 |
| O13 | 517.153 | O20 | -644.669 | -127.516 |
| O14 | 517.311 | O9 | -644.934 | -127.623 |
| O15 | 517.255 | O23 | -644.901 | -127.647 |
| O16 | 517.102 | O3 | -644.703 | -127.601 |
| O17 | 517.504 | O9 | -644.934 | -127.431 |
| O18 | 517.216 | O20 | -644.669 | -127.453 |
| O19 | 517.483 | O9 | -644.934 | -127.451 |
| O20 | 517.369 | O20 | -644.669 | -127.300 |
| O21 | 517.339 | O21 | -644.864 | -127.524 |
| O22 | 517.269 | O8 | -644.657 | -127.388 |
| O23 | 517.251 | O23 | -644.901 | -127.651 |
| O24 | 517.167 | O23 | -644.901 | -127.735 |
| F1 | 667.623 | F1 | -844.878 | -177.255 |
| F2 | 667.878 | F2 | -845.137 | -177.258 |
| F3 | 667.860 | F2 | -845.137 | -177.277 |
| F4 | 667.627 | F1 | -844.878 | -177.251 |
| K1 | 284.622 | K1 | -422.341 | -137.719 |
| K2 | 284.640 | K2 | -422.486 | -137.846 |
| K3 | 284.786 | K3 | -422.352 | -137.566 |
| K4 | 284.331 | K4 | -422.478 | -138.147 |
| K5 | 283.860 | K5 | -422.561 | -138.701 |
| K6 | 284.393 | K2 | -422.486 | -138.093 |
| K7 | 284.709 | K3 | -422.352 | -137.643 |
| K8 | 284.646 | K2 | -422.486 | -137.840 |
| K9 | 284.397 | K2 | -422.486 | -138.089 |
| K10 | 284.768 | K3 | -422.352 | -137.585 |
| K11 | 284.334 | K4 | -422.478 | -138.145 |
| K12 | 283.893 | K5 | -422.561 | -138.669 |
| Ca1 | 337.697 | Ca1 | -505.696 | -167.999 |
| Ca2 | 337.895 | Ca2 | -505.742 | -167.846 |
| Se1 | 56.773 | Se1 | -99.560 | -42.787 |
| Se2 | 56.785 | Se1 | -99.560 | -42.775 |
| Se3 | 56.988 | Se3 | -99.601 | -42.613 |
| Se4 | 56.815 | Se3 | -99.601 | -42.785 |
| Se5 | 56.776 | Se1 | -99.560 | -42.784 |
| Se6 | 56.827 | Se3 | -99.601 | -42.773 |
| Se7 | 56.984 | Se3 | -99.601 | -42.617 |
| Se8 | 56.773 | Se1 | -99.560 | -42.787 |
| Pb1 | 141.664 | Pb2 | -410.906 | -269.242 |
| Pb2 | 141.658 | Pb2 | -410.906 | -269.248 |

### K2SeO3, a competing phase

Within 0.02 Å its space group is P-3, and its cell of 12 atoms has these vectors in Å, which fix x, y and z: a₁ = (6.0943, 0.0000, 0.0000); a₂ = (-3.0472, 5.2778, 0.0000); a₃ = (0.0000, 0.0000, 6.8509). Each atom's number in VASP's tables for this cell (a supercell has its own), its site and its fractional coordinates are:

(This output is printed above, under “NMR shieldings of K6CaPbSe4O12F2, polymorph F1”.)

(This table is printed above, under “NMR shieldings of K6CaPbSe4O12F2, polymorph F1”.)

The ground state in r²SCAN, on a 5×5×4 mesh, where the highest filled level is at 1.5943 and the lowest empty one at 6.4186 eV. Its core levels, by atom, are:

```
       N       E                     dE             d eps       ncg     rms          rms(c)
DAV:   8    -0.117911383716E+03   -0.12093E-05   -0.65192E-06  2428   0.155E-02
   1 F= -.11791138E+03 E0= -.11791138E+03  d E =-.777742E-20

the core state eigenenergies are
   1-  1s   -515.5018
   2-  1s   -515.5019
   3-  1s   -515.5018
   4-  1s   -515.5019
   5-  1s   -515.5019
   6-  1s   -515.5017
   7-  1s  -3551.1410  2s   -355.6648  2p   -282.6167
   8-  1s  -3551.5990  2s   -356.1067  2p   -283.0603
   9-  1s  -3551.0001  2s   -355.5332  2p   -282.4841
  10-  1s  -3551.5990  2s   -356.1067  2p   -283.0603
  11-  1s -12572.1979  2s  -1626.0227  2p  -1433.9310  3s   -218.2193  3p   -156.9071
       3d    -55.1262
  12-  1s -12572.1979  2s  -1626.0227  2p  -1433.9310  3s   -218.2193  3p   -156.9070
       3d    -55.1262
```

The ground state in LAK, on a 5×5×4 mesh, where the highest filled level is at 1.6314 and the lowest empty one at 6.4615 eV. Its core levels, by atom, are:

```
       N       E                     dE             d eps       ncg     rms          rms(c)
DAV:   8    -0.192309561521E+02    0.16148E-05   -0.57577E-06  1988   0.235E-02
   1 F= -.19230956E+02 E0= -.19230956E+02  d E =-.830291E-24

the core state eigenenergies are
   1-  1s   -516.2242
   2-  1s   -516.2243
   3-  1s   -516.2242
   4-  1s   -516.2243
   5-  1s   -516.2243
   6-  1s   -516.2242
   7-  1s  -3557.1724  2s   -358.6497  2p   -285.6443
   8-  1s  -3557.6331  2s   -359.0956  2p   -286.0916
   9-  1s  -3557.0291  2s   -358.5146  2p   -285.5084
  10-  1s  -3557.6331  2s   -359.0956  2p   -286.0916
  11-  1s -12586.5305  2s  -1633.3539  2p  -1442.0745  3s   -221.7364  3p   -160.1209
       3d    -57.5694
  12-  1s -12586.5305  2s  -1633.3539  2p  -1442.0745  3s   -221.7364  3p   -160.1209
       3d    -57.5694
```

A level's depth is the highest filled level less its own energy:

| Site | Shell | Depth in r²SCAN (eV) | Depth in LAK (eV) |
| --- | --- | --- | --- |
| O1 | 1s | 517.096 | 517.856 |
| K1 | 2p | 284.211 | 287.276 |
| K2 | 2p | 284.655 | 287.723 |
| K3 | 2p | 284.078 | 287.140 |
| Se1 | 3d | 56.720 | 59.201 |

Its holes are made in a supercell of 36 atoms, in which a hole's images lie at least 9.2 Å away. The electron leaves the cell, whose charge a uniform background cancels.

The charge's images are screened by the electrons' permittivity, which r²SCAN gives, for independent particles and at zero frequency, as:

```
  frequency dependent      REAL DIELECTRIC FUNCTION (independent particle, no local field effects) density-density
     E(ev)        X           Y           Z          XY          YZ          ZX
  --------------------------------------------------------------------------------------------------------------
    0.000000    3.017652    3.017652    2.634177    0.004479   -0.000000    0.000000
```

With it, Ewald's sum for a point charge in this supercell gives 0.825 eV, which the images have taken off the hole's energy and is added back.

A hole in O1's 1s shell, on a 2×2×2 mesh. The settings with the hole are below, and then the last cycles without it and with it.

```
ENCUT = 450
LREAL = Auto
NBANDS = 122
ISMEAR = 0
SIGMA = 0.03
METAGGA = R2SCAN
ICORELEVEL = 2
CLNT = 1
CLN = 1
CLL = 0
CLZ = 1
NELECT = 228.0

       N       E                     dE             d eps       ncg     rms          rms(c)
DAV:   7    -0.322549144459E+03   -0.63699E-04   -0.29716E-05  1208   0.247E-02    0.204E-02
DAV:   8    -0.322549180214E+03   -0.35755E-04   -0.27342E-05  1216   0.243E-02
   1 F= -.32254918E+03 E0= -.32254918E+03  d E =-.748562E-18
the core state eigenenergies are
   1-  1s   -518.8356

       N       E                     dE             d eps       ncg     rms          rms(c)
DAV:  12    -0.449106508743E+03    0.27318E-04   -0.12321E-03  2112   0.130E-01    0.545E-02
DAV:  13    -0.449106492640E+03    0.16103E-04   -0.15817E-04  1720   0.551E-02
   1 F= -.44910649E+03 E0= -.44910649E+03  d E =-.157158E-11
```

VASP's list of core levels for the supercell without the hole has it at -518.8356 eV. So the hole adds (-449.106) − (-322.549) + (-518.836) + 0.825 = -644.568 eV to the level's depth.

A hole in K1's 2p shell, on a 2×2×2 mesh. The settings with the hole are below, and then the last cycles without it and with it.

```
ENCUT = 450
LREAL = Auto
NBANDS = 123
ISMEAR = 0
SIGMA = 0.03
NELECT = 230.0
METAGGA = R2SCAN
ICORELEVEL = 2
CLNT = 2
CLN = 2
CLL = 1
CLZ = 1

       N       E                     dE             d eps       ncg     rms          rms(c)
DAV:   7    -0.325088011918E+03   -0.15187E-03   -0.89511E-04  1000   0.105E-01    0.490E-02
DAV:   8    -0.325088001484E+03    0.10434E-04   -0.95217E-05   780   0.522E-02
   1 F= -.32508800E+03 E0= -.32508800E+03  d E =-.725196E-27
the core state eigenenergies are
  19-  1s  -3554.1281  2s   -358.6570  2p   -285.6084

       N       E                     dE             d eps       ncg     rms          rms(c)
DAV:  15    -0.462779323342E+03    0.10424E-03   -0.72261E-04  1160   0.929E-02    0.108E-01
DAV:  16    -0.462779305987E+03    0.17355E-04   -0.81030E-05   784   0.379E-02
   1 F= -.46277931E+03 E0= -.46277931E+03  d E =-.159357E-23
```

VASP's list of core levels for the supercell without the hole has it at -285.6084 eV. So the hole adds (-462.779) − (-325.088) + (-285.608) + 0.825 = -422.474 eV to the level's depth.

A hole in K2's 2p shell, on a 2×2×2 mesh. The settings with the hole are below, and then the last cycles without it and with it.

```
ENCUT = 450
LREAL = Auto
NBANDS = 123
ISMEAR = 0
SIGMA = 0.03
NELECT = 230.0
METAGGA = R2SCAN
ICORELEVEL = 2
CLNT = 2
CLN = 2
CLL = 1
CLZ = 1

       N       E                     dE             d eps       ncg     rms          rms(c)
DAV:   7    -0.325066848180E+03   -0.16143E-03   -0.30613E-04   880   0.652E-02    0.388E-02
DAV:   8    -0.325066831885E+03    0.16294E-04   -0.43718E-05   664   0.423E-02
   1 F= -.32506683E+03 E0= -.32506683E+03  d E =-.297751E-20
the core state eigenenergies are
  19-  1s  -3554.5866  2s   -359.1005  2p   -286.0535

       N       E                     dE             d eps       ncg     rms          rms(c)
DAV:  17    -0.462265031485E+03    0.14291E-03   -0.49043E-04  1208   0.892E-02    0.458E-02
DAV:  18    -0.462265027610E+03    0.38747E-05   -0.29803E-04  1128   0.585E-02
   1 F= -.46226503E+03 E0= -.46226503E+03  d E =-.126093E-33
```

VASP's list of core levels for the supercell without the hole has it at -286.0535 eV. So the hole adds (-462.265) − (-325.067) + (-286.053) + 0.825 = -422.426 eV to the level's depth.

A hole in K3's 2p shell, on a 2×2×2 mesh. The settings with the hole are below, and then the last cycles without it and with it.

```
ENCUT = 450
LREAL = Auto
NBANDS = 123
ISMEAR = 0
SIGMA = 0.03
NELECT = 230.0
METAGGA = R2SCAN
ICORELEVEL = 2
CLNT = 2
CLN = 2
CLL = 1
CLZ = 1

       N       E                     dE             d eps       ncg     rms          rms(c)
DAV:   7    -0.325128404436E+03   -0.14419E-03   -0.72555E-04   976   0.981E-02    0.436E-02
DAV:   8    -0.325128382976E+03    0.21460E-04   -0.14831E-04   888   0.631E-02
   1 F= -.32512838E+03 E0= -.32512838E+03  d E =-.111605E-10
the core state eigenenergies are
  19-  1s  -3553.9727  2s   -358.5117  2p   -285.4621

       N       E                     dE             d eps       ncg     rms          rms(c)
DAV:  17    -0.463058628192E+03    0.41463E-04   -0.34095E-04  1000   0.569E-02    0.277E-02
DAV:  18    -0.463058629488E+03   -0.12967E-05   -0.21617E-05   624   0.198E-02
   1 F= -.46305863E+03 E0= -.46305863E+03  d E =-.272579E-11
```

VASP's list of core levels for the supercell without the hole has it at -285.4621 eV. So the hole adds (-463.059) − (-325.128) + (-285.462) + 0.825 = -422.567 eV to the level's depth.

A hole in Se1's 3d shell, on a 2×2×2 mesh. The settings with the hole are below, and then the last cycles without it and with it.

```
ENCUT = 450
LREAL = Auto
NBANDS = 122
ISMEAR = 0
SIGMA = 0.03
METAGGA = R2SCAN
ICORELEVEL = 2
CLNT = 3
CLN = 3
CLL = 2
CLZ = 1
NELECT = 228.0

       N       E                     dE             d eps       ncg     rms          rms(c)
DAV:   7    -0.322559754886E+03   -0.14009E-03   -0.26367E-05   616   0.173E-02    0.169E-02
DAV:   8    -0.322559744184E+03    0.10702E-04   -0.16890E-05   584   0.130E-02
   1 F= -.32255974E+03 E0= -.32255974E+03  d E =-.240512E-13
the core state eigenenergies are
  31-  1s -12575.4320  2s  -1629.2601  2p  -1437.1679  3s   -221.4644  3p   -160.1525
       3d    -58.3725

       N       E                     dE             d eps       ncg     rms          rms(c)
DAV:  10    -0.364413891612E+03    0.11543E-03   -0.94328E-04  1120   0.101E-01    0.394E-02
DAV:  11    -0.364413856764E+03    0.34849E-04   -0.16733E-04   920   0.497E-02
   1 F= -.36441386E+03 E0= -.36441386E+03  d E =-.118712E-14
```

VASP's list of core levels for the supercell without the hole has it at -58.3725 eV. So the hole adds (-364.414) − (-322.560) + (-58.373) + 0.825 = -99.401 eV to the level's depth.

| Site | Depth (eV) | Hole taken from | What it adds (eV) | Sum (eV) |
| --- | --- | --- | --- | --- |
| O1 | 517.096 | O1 | -644.568 | -127.471 |
| K1 | 284.211 | K1 | -422.474 | -138.263 |
| K2 | 284.655 | K2 | -422.426 | -137.772 |
| K3 | 284.078 | K3 | -422.567 | -138.489 |
| Se1 | 56.720 | Se1 | -99.401 | -42.681 |

### PbSeO3, a competing phase

Within 0.02 Å its space group is P21/m, and its cell of 10 atoms has these vectors in Å, which fix x, y and z: a₁ = (4.5351, 0.0000, 0.0017); a₂ = (0.0000, 5.4902, 0.0000); a₃ = (-1.8280, 0.0000, 6.2595). Each atom's number in VASP's tables for this cell (a supercell has its own), its site and its fractional coordinates are:

(This output is printed above, under “NMR shieldings of K6CaPbSe4O12F2, polymorph F1”.)

(This table is printed above, under “NMR shieldings of K6CaPbSe4O12F2, polymorph F1”.)

The ground state in r²SCAN, on a 5×4×4 mesh, where the highest filled level is at 2.4470 and the lowest empty one at 6.1243 eV. Its core levels, by atom, are:

```
       N       E                     dE             d eps       ncg     rms          rms(c)
DAV:  10    -0.188044344403E+03   -0.52940E-07   -0.10278E-06  2508   0.157E-02
   1 F= -.18804434E+03 E0= -.18804434E+03  d E =-.494265E-27

the core state eigenenergies are
   1-  1s   -515.5054
   2-  1s   -515.5054
   3-  1s   -515.5054
   4-  1s   -515.5054
   5-  1s   -515.3197
   6-  1s   -515.3197
   7-  1s -12571.9679  2s  -1625.8017  2p  -1433.7101  3s   -217.9779  3p   -156.6658
       3d    -54.8867
   8-  1s -12571.9679  2s  -1625.8017  2p  -1433.7101  3s   -217.9779  3p   -156.6658
       3d    -54.8867
   9-  1s -88307.3173  2s -15832.5688  2p -13587.3436  3s  -3815.5046  3p  -3170.0648
       3d  -2513.9162  4s   -870.2228  4p   -657.6251  4d   -411.3975  4f   -139.5264
       5p    -84.1170  5p    -84.1170
  10-  1s -88307.3173  2s -15832.5688  2p -13587.3436  3s  -3815.5046  3p  -3170.0648
       3d  -2513.9162  4s   -870.2228  4p   -657.6251  4d   -411.3975  4f   -139.5264
       5p    -84.1170  5p    -84.1170
```

The ground state in LAK, on a 5×4×4 mesh, where the highest filled level is at 2.6189 and the lowest empty one at 6.4744 eV. Its core levels, by atom, are:

```
       N       E                     dE             d eps       ncg     rms          rms(c)
DAV:   9     0.978989720466E+02    0.13394E-05   -0.15256E-06  2388   0.203E-02
   1 F= 0.97898972E+02 E0= 0.97898972E+02  d E =-.982125E-39

the core state eigenenergies are
   1-  1s   -515.9932
   2-  1s   -515.9932
   3-  1s   -515.9932
   4-  1s   -515.9932
   5-  1s   -515.8144
   6-  1s   -515.8144
   7-  1s -12586.1045  2s  -1632.9444  2p  -1441.6643  3s   -221.3255  3p   -159.7115
       3d    -57.1650
   8-  1s -12586.1044  2s  -1632.9443  2p  -1441.6642  3s   -221.3254  3p   -159.7115
       3d    -57.1650
   9-  1s -88341.8905  2s -15854.9008  2p -13611.9144  3s  -3825.6507  3p  -3180.8079
       3d  -2525.9956  4s   -875.0025  4p   -662.3386  4d   -416.2236  4f   -143.8721
       5p    -85.5798  5p    -85.5798
  10-  1s -88341.8905  2s -15854.9008  2p -13611.9144  3s  -3825.6507  3p  -3180.8079
       3d  -2525.9956  4s   -875.0025  4p   -662.3386  4d   -416.2236  4f   -143.8721
       5p    -85.5798  5p    -85.5798
```

A level's depth is the highest filled level less its own energy:

| Site | Shell | Depth in r²SCAN (eV) | Depth in LAK (eV) |
| --- | --- | --- | --- |
| O1 | 1s | 517.952 | 518.612 |
| O2 | 1s | 517.767 | 518.433 |
| Se1 | 3d | 57.334 | 59.784 |
| Pb1 | 4f | 141.973 | 146.491 |

Its holes are made in a supercell of 40 atoms, in which a hole's images lie at least 8.8 Å away. The electron leaves the cell, whose charge a uniform background cancels.

The charge's images are screened by the electrons' permittivity, which r²SCAN gives, for independent particles and at zero frequency, as:

```
  frequency dependent      REAL DIELECTRIC FUNCTION (independent particle, no local field effects) density-density
     E(ev)        X           Y           Z          XY          YZ          ZX
  --------------------------------------------------------------------------------------------------------------
    0.000000    4.684952    4.612671    4.476848    0.000000    0.000000    0.252863
```

With it, Ewald's sum for a point charge in this supercell gives 0.526 eV, which the images have taken off the hole's energy and is added back.

A hole in O1's 1s shell, on a 2×2×2 mesh. The settings with the hole are below, and then the last cycles without it and with it.

```
ENCUT = 450
LREAL = Auto
NBANDS = 120
ISMEAR = 0
SIGMA = 0.03
METAGGA = R2SCAN
ICORELEVEL = 2
CLNT = 1
CLN = 1
CLL = 0
CLZ = 1
NELECT = 224.0

       N       E                     dE             d eps       ncg     rms          rms(c)
DAV:   7    -0.754506435525E+03   -0.21959E-04   -0.73489E-04  2896   0.127E-01    0.876E-02
DAV:   8    -0.754506421242E+03    0.14284E-04   -0.52241E-05  1304   0.453E-02
   1 F= -.75450642E+03 E0= -.75450642E+03  d E =-.301970E-19
the core state eigenenergies are
   1-  1s   -515.6103

       N       E                     dE             d eps       ncg     rms          rms(c)
DAV:  13    -0.884740155542E+03   -0.67600E-05   -0.76380E-04  2240   0.930E-02    0.913E-02
DAV:  14    -0.884740157535E+03   -0.19932E-05   -0.29383E-05  1152   0.218E-02
   1 F= -.88474016E+03 E0= -.88474016E+03  d E =-.810270E-14
```

VASP's list of core levels for the supercell without the hole has it at -515.6103 eV. So the hole adds (-884.740) − (-754.506) + (-515.610) + 0.526 = -645.318 eV to the level's depth.

A hole in O2's 1s shell, on a 2×2×2 mesh. The settings with the hole are below, and then the last cycles without it and with it.

```
ENCUT = 450
LREAL = Auto
NBANDS = 120
ISMEAR = 0
SIGMA = 0.03
METAGGA = R2SCAN
ICORELEVEL = 2
CLNT = 1
CLN = 1
CLL = 0
CLZ = 1
NELECT = 224.0

       N       E                     dE             d eps       ncg     rms          rms(c)
DAV:   7    -0.754510979410E+03   -0.26828E-04   -0.44639E-04  1960   0.963E-02    0.959E-02
DAV:   8    -0.754510973171E+03    0.62385E-05   -0.31005E-05   912   0.295E-02
   1 F= -.75451097E+03 E0= -.75451097E+03  d E =-.215248E-22
the core state eigenenergies are
   1-  1s   -515.4373

       N       E                     dE             d eps       ncg     rms          rms(c)
DAV:  12    -0.884895070220E+03    0.20637E-03   -0.33841E-03  2048   0.253E-01    0.814E-02
DAV:  13    -0.884895045500E+03    0.24720E-04   -0.38092E-04  1632   0.757E-02
   1 F= -.88489505E+03 E0= -.88489505E+03  d E =-.133227E-15
```

VASP's list of core levels for the supercell without the hole has it at -515.4373 eV. So the hole adds (-884.895) − (-754.511) + (-515.437) + 0.526 = -645.295 eV to the level's depth.

A hole in Se1's 3d shell, on a 2×2×2 mesh. The settings with the hole are below, and then the last cycles without it and with it.

```
ENCUT = 450
LREAL = Auto
NBANDS = 120
ISMEAR = 0
SIGMA = 0.03
METAGGA = R2SCAN
ICORELEVEL = 2
CLNT = 2
CLN = 3
CLL = 2
CLZ = 1
NELECT = 224.0

       N       E                     dE             d eps       ncg     rms          rms(c)
DAV:   6    -0.754517898919E+03    0.69642E-04   -0.96531E-04  1776   0.804E-02    0.879E-02
DAV:   7    -0.754517919850E+03   -0.20932E-04   -0.15441E-04  1192   0.475E-02
   1 F= -.75451792E+03 E0= -.75451792E+03  d E =-.520012E-21
the core state eigenenergies are
  25-  1s -12571.9559  2s  -1625.7917  2p  -1433.6998  3s   -217.9727  3p   -156.6609
       3d    -54.8823

       N       E                     dE             d eps       ncg     rms          rms(c)
DAV:  10    -0.800150788059E+03    0.12169E-03   -0.21586E-03  1592   0.152E-01    0.130E-01
DAV:  11    -0.800150762946E+03    0.25113E-04   -0.30153E-04  1584   0.736E-02
   1 F= -.80015076E+03 E0= -.80015076E+03  d E =-.103157E-10
```

VASP's list of core levels for the supercell without the hole has it at -54.8823 eV. So the hole adds (-800.151) − (-754.518) + (-54.882) + 0.526 = -99.989 eV to the level's depth.

A hole in Pb1's 4f shell, on a 2×2×2 mesh. The settings with the hole are below, and then the last cycles without it and with it.

```
ENCUT = 450
LREAL = Auto
NBANDS = 126
ISMEAR = 0
SIGMA = 0.03
NELECT = 236.0
METAGGA = R2SCAN
ICORELEVEL = 2
CLNT = 3
CLN = 4
CLL = 3
CLZ = 1

       N       E                     dE             d eps       ncg     rms          rms(c)
DAV:   7    -0.754103879846E+03   -0.24137E-04   -0.52145E-04  1774   0.761E-02    0.143E-01
DAV:   8    -0.754103891967E+03   -0.12121E-04   -0.34529E-05   992   0.352E-02
   1 F= -.75410389E+03 E0= -.75410389E+03  d E =-.122856E-13
the core state eigenenergies are
  33-  1s -88307.3301  2s -15832.5840  2p -13587.3586  3s  -3815.5233  3p  -3170.0835
       3d  -2513.9345  4s   -870.2467  4p   -657.6495  4d   -411.4224  4f   -139.5517
       5p    -84.1493  5p    -84.1493

       N       E                     dE             d eps       ncg     rms          rms(c)
DAV:  10    -0.102614101163E+04    0.19730E-05   -0.28279E-03  1958   0.203E-01    0.284E-01
DAV:  11    -0.102614100023E+04    0.11402E-04   -0.39075E-04  1872   0.104E-01
   1 F= -.10261410E+04 E0= -.10261410E+04  d E =-.215721E-99
```

VASP's list of core levels for the supercell without the hole has it at -139.5517 eV. So the hole adds (-1026.141) − (-754.104) + (-139.552) + 0.526 = -411.063 eV to the level's depth.

| Site | Depth (eV) | Hole taken from | What it adds (eV) | Sum (eV) |
| --- | --- | --- | --- | --- |
| O1 | 517.952 | O1 | -645.318 | -127.365 |
| O2 | 517.767 | O2 | -645.295 | -127.528 |
| Se1 | 57.334 | Se1 | -99.989 | -42.655 |
| Pb1 | 141.973 | Pb1 | -411.063 | -269.089 |

### CaF2, a competing phase

Within 0.02 Å its space group is Fm-3m, and its cell of 3 atoms has these vectors in Å, which fix x, y and z: a₁ = (0.0000, 2.7067, 2.7067); a₂ = (2.7067, 0.0000, 2.7067); a₃ = (2.7067, 2.7067, 0.0000). Each atom's number in VASP's tables for this cell (a supercell has its own), its site and its fractional coordinates are:

```
  1 F1    0.25000 0.25000 0.25000
  2 F1    0.75000 0.75000 0.75000
  3 Ca1   0.50000 0.50000 0.50000
```

| Site | Atoms in the cell | Neighbours (within 1.2 times either atom's nearest, as they are or scaled by covalent radii, with no atom but hydrogen between; a cation among anions lists only those) |
| --- | --- | --- |
| F1 | 2 | 4 Ca at 2.34 Å; 6 F at 2.71 Å |
| Ca1 | 1 | 8 F at 2.34 Å |

The ground state in r²SCAN, on a 7×7×7 mesh, where the highest filled level is at 0.6171 and the lowest empty one at 8.7607 eV. Its core levels, by atom, are:

```
       N       E                     dE             d eps       ncg     rms          rms(c)
DAV:   7    -0.309325982784E+02    0.85060E-07   -0.14549E-07  1360   0.310E-03
   1 F= -.30932598E+02 E0= -.30932598E+02  d E =-.375743E-23

the core state eigenenergies are
   1-  1s   -665.1922
   2-  1s   -665.1922
   3-  1s  -3977.7750  2s   -414.5385  2p   -335.2797
```

The ground state in LAK, on a 7×7×7 mesh, where the highest filled level is at 0.6337 and the lowest empty one at 8.5526 eV. Its core levels, by atom, are:

```
       N       E                     dE             d eps       ncg     rms          rms(c)
DAV:   8    -0.185772061566E+02   -0.57066E-06   -0.70661E-07  1696   0.794E-03
   1 F= -.18577206E+02 E0= -.18577206E+02  d E =-.113871E-24

the core state eigenenergies are
   1-  1s   -666.1345
   2-  1s   -666.1345
   3-  1s  -3984.5610  2s   -417.7792  2p   -338.6701
```

A level's depth is the highest filled level less its own energy:

| Site | Shell | Depth in r²SCAN (eV) | Depth in LAK (eV) |
| --- | --- | --- | --- |
| F1 | 1s | 665.809 | 666.768 |
| Ca1 | 2p | 335.897 | 339.304 |

Its holes are made in a supercell of 39 atoms, in which a hole's images lie at least 8.6 Å away. The electron leaves the cell, whose charge a uniform background cancels.

The charge's images are screened by the electrons' permittivity, which r²SCAN gives, for independent particles and at zero frequency, as:

```
  frequency dependent      REAL DIELECTRIC FUNCTION (independent particle, no local field effects) density-density
     E(ev)        X           Y           Z          XY          YZ          ZX
  --------------------------------------------------------------------------------------------------------------
    0.000000    2.252370    2.252370    2.252370    0.000000    0.000000   -0.000000
```

With it, Ewald's sum for a point charge in this supercell gives 1.150 eV, which the images have taken off the hole's energy and is added back.

A hole in F1's 1s shell, on a 3×3×3 mesh. The settings with the hole are below, and then the last cycles without it and with it.

```
ENCUT = 450
LREAL = Auto
NBANDS = 151
ISMEAR = 0
SIGMA = 0.03
METAGGA = R2SCAN
ICORELEVEL = 2
CLNT = 1
CLN = 1
CLL = 0
CLZ = 1
NELECT = 286.0

       N       E                     dE             d eps       ncg     rms          rms(c)
DAV:   7    -0.337500401888E+03   -0.99244E-04   -0.39243E-04  2352   0.868E-02    0.299E-02
DAV:   8    -0.337500373796E+03    0.28092E-04   -0.29919E-05  1104   0.461E-02
   1 F= -.33750037E+03 E0= -.33750037E+03  d E =-.609543E-18
the core state eigenenergies are
   1-  1s   -667.2749

       N       E                     dE             d eps       ncg     rms          rms(c)
DAV:  14    -0.515880388113E+03   -0.41453E-04   -0.39534E-04  2136   0.802E-02    0.346E-02
DAV:  15    -0.515880383583E+03    0.45295E-05   -0.20392E-05  1080   0.346E-02
   1 F= -.51588038E+03 E0= -.51588038E+03  d E =-.262795E-35
```

VASP's list of core levels for the supercell without the hole has it at -667.2749 eV. So the hole adds (-515.880) − (-337.500) + (-667.275) + 1.150 = -844.505 eV to the level's depth.

A hole in Ca1's 2p shell, on a 3×3×3 mesh. The settings with the hole are below, and then the last cycles without it and with it.

```
ENCUT = 450
LREAL = Auto
NBANDS = 152
ISMEAR = 0
SIGMA = 0.03
NELECT = 288.0
METAGGA = R2SCAN
ICORELEVEL = 2
CLNT = 2
CLN = 2
CLL = 1
CLZ = 1

       N       E                     dE             d eps       ncg     rms          rms(c)
DAV:   6    -0.342500956763E+03   -0.44628E-04   -0.18604E-04  1528   0.958E-02    0.371E-02
DAV:   7    -0.342500935772E+03    0.20991E-04   -0.37527E-04  2216   0.107E-01
   1 F= -.34250094E+03 E0= -.34250094E+03  d E =-.222256E-23
the core state eigenenergies are
  27-  1s  -3979.4478  2s   -416.2324  2p   -336.9713

       N       E                     dE             d eps       ncg     rms          rms(c)
DAV:  19    -0.511548544950E+03    0.49005E-04   -0.77365E-04  2336   0.114E-01    0.118E-01
DAV:  20    -0.511548564566E+03   -0.19616E-04   -0.22075E-04  1768   0.776E-02
   1 F= -.51154856E+03 E0= -.51154856E+03  d E =-.219454E-14
```

VASP's list of core levels for the supercell without the hole has it at -336.9713 eV. So the hole adds (-511.549) − (-342.501) + (-336.971) + 1.150 = -504.869 eV to the level's depth.

| Site | Depth (eV) | Hole taken from | What it adds (eV) | Sum (eV) |
| --- | --- | --- | --- | --- |
| F1 | 665.809 | F1 | -844.505 | -178.696 |
| Ca1 | 335.897 | Ca1 | -504.869 | -168.972 |

### Shifts

The mean of O's sums in K2SeO3, weighted by atoms, is -127.471 eV. So O1's line lies at -127.742 − (-127.471) = -0.27 eV from it. The column without the hole is the same difference of the depths alone, and the error bar is how much that changes in LAK.

| Element | Reference | Mean of its sums (eV) |
| --- | --- | --- |
| O | K2SeO3 | -127.471 |
| F | CaF2 | -178.696 |
| K | K2SeO3 | -138.074 |
| Ca | CaF2 | -168.972 |
| Se | K2SeO3 | -42.681 |
| Pb | PbSeO3 | -269.089 |

| Line | Phase | Site | Atoms | Reference | Shift (eV) | That shell's level, without the hole (eV) | Own hole |
| --- | --- | --- | --- | --- | --- | --- | --- |
| O 1s | F1-3 | O1 | 1 | K2SeO3 | -0.27 ± 0.02 | +0.07 | no |
| O 1s | F1-3 | O2 | 1 | K2SeO3 | +0.08 ± 0.03 | +0.18 | no |
| O 1s | F1-3 | O3 | 1 | K2SeO3 | +0.10 ± 0.05 | +0.24 | no |
| O 1s | F1-3 | O4 | 1 | K2SeO3 | +0.08 ± 0.04 | +0.17 | yes |
| O 1s | F1-3 | O5 | 1 | K2SeO3 | -0.15 ± 0.05 | -0.02 | no |
| O 1s | F1-3 | O6 | 1 | K2SeO3 | -0.09 ± 0.02 | +0.04 | no |
| O 1s | F1-3 | O7 | 1 | K2SeO3 | -0.04 ± 0.04 | +0.05 | no |
| O 1s | F1-3 | O8 | 1 | K2SeO3 | -0.17 ± 0.09 | +0.19 | no |
| O 1s | F1-3 | O9 | 1 | K2SeO3 | -0.16 ± 0.05 | -0.02 | yes |
| O 1s | F1-3 | O10 | 1 | K2SeO3 | -0.15 ± 0.09 | +0.22 | no |
| O 1s | F1-3 | O11 | 1 | K2SeO3 | +0.04 ± 0.08 | +0.40 | yes |
| O 1s | F1-3 | O12 | 1 | K2SeO3 | -0.04 ± 0.04 | +0.05 | no |
| O 1s | F1-3 | O13 | 1 | K2SeO3 | +0.03 ± 0.07 | +0.40 | no |
| O 1s | F1-3 | O14 | 1 | K2SeO3 | +0.17 ± 0.02 | +0.27 | yes |
| O 1s | F1-3 | O15 | 1 | K2SeO3 | +0.03 ± 0.08 | +0.39 | no |
| O 1s | F1-3 | O16 | 1 | K2SeO3 | +0.18 ± 0.02 | +0.27 | no |
| O 1s | F1-3 | O17 | 1 | K2SeO3 | -0.17 ± 0.05 | +0.16 | no |
| O 1s | F1-3 | O18 | 1 | K2SeO3 | +0.01 ± 0.07 | +0.37 | no |
| O 1s | F1-3 | O19 | 1 | K2SeO3 | +0.02 ± 0.03 | +0.12 | no |
| O 1s | F1-3 | O20 | 1 | K2SeO3 | -0.14 ± 0.02 | -0.01 | no |
| O 1s | F1-3 | O21 | 1 | K2SeO3 | -0.18 ± 0.06 | +0.15 | yes |
| O 1s | F1-3 | O22 | 1 | K2SeO3 | -0.10 ± 0.02 | +0.04 | no |
| O 1s | F1-3 | O23 | 1 | K2SeO3 | -0.07 ± 0.06 | +0.22 | yes |
| O 1s | F1-3 | O24 | 1 | K2SeO3 | +0.06 ± 0.03 | +0.15 | no |
| O 1s | F1-1 | O1 | 1 | K2SeO3 | +0.04 ± 0.03 | +0.14 | no |
| O 1s | F1-1 | O2 | 1 | K2SeO3 | -0.11 ± 0.02 | +0.02 | no |
| O 1s | F1-1 | O3 | 1 | K2SeO3 | -0.16 ± 0.04 | -0.02 | yes |
| O 1s | F1-1 | O4 | 1 | K2SeO3 | -0.17 ± 0.09 | +0.20 | no |
| O 1s | F1-1 | O5 | 1 | K2SeO3 | -0.06 ± 0.06 | +0.24 | no |
| O 1s | F1-1 | O6 | 1 | K2SeO3 | -0.03 ± 0.04 | +0.06 | no |
| O 1s | F1-1 | O7 | 1 | K2SeO3 | -0.09 ± 0.02 | +0.05 | no |
| O 1s | F1-1 | O8 | 1 | K2SeO3 | +0.08 ± 0.03 | +0.17 | yes |
| O 1s | F1-1 | O9 | 1 | K2SeO3 | +0.04 ± 0.08 | +0.41 | yes |
| O 1s | F1-1 | O10 | 1 | K2SeO3 | +0.17 ± 0.02 | +0.27 | no |
| O 1s | F1-1 | O11 | 1 | K2SeO3 | -0.15 ± 0.04 | -0.02 | no |
| O 1s | F1-1 | O12 | 1 | K2SeO3 | +0.03 ± 0.07 | +0.40 | no |
| O 1s | F1-1 | O13 | 1 | K2SeO3 | -0.04 ± 0.04 | +0.06 | no |
| O 1s | F1-1 | O14 | 1 | K2SeO3 | -0.15 ± 0.09 | +0.22 | no |
| O 1s | F1-1 | O15 | 1 | K2SeO3 | -0.18 ± 0.05 | +0.16 | no |
| O 1s | F1-1 | O16 | 1 | K2SeO3 | -0.13 ± 0.02 | +0.01 | no |
| O 1s | F1-1 | O17 | 1 | K2SeO3 | +0.04 ± 0.08 | +0.41 | no |
| O 1s | F1-1 | O18 | 1 | K2SeO3 | +0.02 ± 0.04 | +0.12 | no |
| O 1s | F1-1 | O19 | 1 | K2SeO3 | +0.02 ± 0.08 | +0.39 | no |
| O 1s | F1-1 | O20 | 1 | K2SeO3 | +0.17 ± 0.02 | +0.27 | yes |
| O 1s | F1-1 | O21 | 1 | K2SeO3 | -0.05 ± 0.06 | +0.24 | yes |
| O 1s | F1-1 | O22 | 1 | K2SeO3 | +0.08 ± 0.04 | +0.17 | no |
| O 1s | F1-1 | O23 | 1 | K2SeO3 | -0.18 ± 0.06 | +0.15 | yes |
| O 1s | F1-1 | O24 | 1 | K2SeO3 | -0.26 ± 0.02 | +0.07 | no |
| O 1s | PbSeO3 | O1 | 4 | K2SeO3 | +0.11 ± 0.10 | +0.86 | yes |
| O 1s | PbSeO3 | O2 | 2 | K2SeO3 | -0.06 ± 0.09 | +0.67 | yes |
| F 1s | F1-3 | F1 | 1 | CaF2 | +1.45 ± 0.07 | +1.82 | no |
| F 1s | F1-3 | F2 | 1 | CaF2 | +1.45 ± 0.07 | +1.82 | yes |
| F 1s | F1-3 | F3 | 1 | CaF2 | +1.40 ± 0.07 | +2.03 | no |
| F 1s | F1-3 | F4 | 1 | CaF2 | +1.44 ± 0.07 | +2.07 | yes |
| F 1s | F1-1 | F1 | 1 | CaF2 | +1.44 ± 0.07 | +1.81 | yes |
| F 1s | F1-1 | F2 | 1 | CaF2 | +1.44 ± 0.07 | +2.07 | yes |
| F 1s | F1-1 | F3 | 1 | CaF2 | +1.42 ± 0.07 | +2.05 | no |
| F 1s | F1-1 | F4 | 1 | CaF2 | +1.44 ± 0.07 | +1.82 | no |
| K 2p | F1-3 | K1 | 1 | K2SeO3 | +0.49 ± 0.02 | +0.38 | yes |
| K 2p | F1-3 | K2 | 1 | K2SeO3 | -0.12 ± <0.01 | -0.12 | no |
| K 2p | F1-3 | K3 | 1 | K2SeO3 | +0.33 ± <0.01 | +0.21 | yes |
| K 2p | F1-3 | K4 | 1 | K2SeO3 | +0.01 ± 0.02 | +0.01 | yes |
| K 2p | F1-3 | K5 | 1 | K2SeO3 | -0.06 ± <0.01 | -0.06 | yes |
| K 2p | F1-3 | K6 | 1 | K2SeO3 | +0.47 ± 0.02 | +0.35 | no |
| K 2p | F1-3 | K7 | 1 | K2SeO3 | +0.45 ± 0.04 | +0.32 | no |
| K 2p | F1-3 | K8 | 1 | K2SeO3 | +0.24 ± 0.01 | +0.24 | no |
| K 2p | F1-3 | K9 | 1 | K2SeO3 | -0.61 ± <0.01 | -0.53 | yes |
| K 2p | F1-3 | K10 | 1 | K2SeO3 | -0.59 ± 0.01 | -0.51 | no |
| K 2p | F1-3 | K11 | 1 | K2SeO3 | +0.01 ± 0.02 | +0.01 | no |
| K 2p | F1-3 | K12 | 1 | K2SeO3 | +0.22 ± 0.02 | +0.22 | no |
| K 2p | F1-1 | K1 | 1 | K2SeO3 | +0.35 ± 0.01 | +0.22 | yes |
| K 2p | F1-1 | K2 | 1 | K2SeO3 | +0.23 ± 0.02 | +0.24 | yes |
| K 2p | F1-1 | K3 | 1 | K2SeO3 | +0.51 ± 0.02 | +0.39 | yes |
| K 2p | F1-1 | K4 | 1 | K2SeO3 | -0.07 ± 0.01 | -0.07 | yes |
| K 2p | F1-1 | K5 | 1 | K2SeO3 | -0.63 ± <0.01 | -0.54 | yes |
| K 2p | F1-1 | K6 | 1 | K2SeO3 | -0.02 ± 0.01 | -0.01 | no |
| K 2p | F1-1 | K7 | 1 | K2SeO3 | +0.43 ± 0.04 | +0.31 | no |
| K 2p | F1-1 | K8 | 1 | K2SeO3 | +0.23 ± 0.02 | +0.25 | no |
| K 2p | F1-1 | K9 | 1 | K2SeO3 | -0.02 ± 0.01 | +0.00 | no |
| K 2p | F1-1 | K10 | 1 | K2SeO3 | +0.49 ± 0.02 | +0.37 | no |
| K 2p | F1-1 | K11 | 1 | K2SeO3 | -0.07 ± 0.01 | -0.07 | no |
| K 2p | F1-1 | K12 | 1 | K2SeO3 | -0.59 ± <0.01 | -0.51 | no |
| K 2p | K2SeO3 | K1 | 1 | K2SeO3 | -0.19 ± <0.01 | -0.19 | yes |
| K 2p | K2SeO3 | K2 | 2 | K2SeO3 | +0.30 ± <0.01 | +0.25 | yes |
| K 2p | K2SeO3 | K3 | 1 | K2SeO3 | -0.41 ± <0.01 | -0.32 | yes |
| Ca 2p | F1-3 | Ca1 | 1 | CaF2 | +0.98 ± 0.04 | +1.81 | yes |
| Ca 2p | F1-3 | Ca2 | 1 | CaF2 | +1.11 ± 0.07 | +1.98 | yes |
| Ca 2p | F1-1 | Ca1 | 1 | CaF2 | +0.97 ± 0.05 | +1.80 | yes |
| Ca 2p | F1-1 | Ca2 | 1 | CaF2 | +1.13 ± 0.07 | +2.00 | yes |
| Se 3d | F1-3 | Se1 | 1 | K2SeO3 | -0.11 ± 0.03 | +0.09 | no |
| Se 3d | F1-3 | Se2 | 1 | K2SeO3 | -0.09 ± 0.03 | +0.11 | no |
| Se 3d | F1-3 | Se3 | 1 | K2SeO3 | -0.11 ± 0.04 | +0.05 | no |
| Se 3d | F1-3 | Se4 | 1 | K2SeO3 | -0.12 ± 0.04 | +0.04 | yes |
| Se 3d | F1-3 | Se5 | 1 | K2SeO3 | +0.07 ± 0.02 | +0.27 | yes |
| Se 3d | F1-3 | Se6 | 1 | K2SeO3 | -0.08 ± 0.03 | +0.08 | no |
| Se 3d | F1-3 | Se7 | 1 | K2SeO3 | -0.11 ± 0.03 | +0.05 | no |
| Se 3d | F1-3 | Se8 | 1 | K2SeO3 | +0.05 ± 0.02 | +0.25 | no |
| Se 3d | F1-1 | Se1 | 1 | K2SeO3 | -0.11 ± 0.04 | +0.05 | yes |
| Se 3d | F1-1 | Se2 | 1 | K2SeO3 | -0.09 ± 0.02 | +0.06 | no |
| Se 3d | F1-1 | Se3 | 1 | K2SeO3 | +0.07 ± 0.02 | +0.27 | yes |
| Se 3d | F1-1 | Se4 | 1 | K2SeO3 | -0.10 ± 0.03 | +0.09 | no |
| Se 3d | F1-1 | Se5 | 1 | K2SeO3 | -0.10 ± 0.04 | +0.06 | no |
| Se 3d | F1-1 | Se6 | 1 | K2SeO3 | -0.09 ± 0.03 | +0.11 | no |
| Se 3d | F1-1 | Se7 | 1 | K2SeO3 | +0.06 ± 0.02 | +0.26 | no |
| Se 3d | F1-1 | Se8 | 1 | K2SeO3 | -0.11 ± 0.03 | +0.05 | no |
| Se 3d | PbSeO3 | Se1 | 2 | K2SeO3 | +0.03 ± 0.03 | +0.61 | yes |
| Pb 4f | F1-3 | Pb1 | 1 | PbSeO3 | -0.17 ± 0.02 | -0.33 | yes |
| Pb 4f | F1-3 | Pb2 | 1 | PbSeO3 | -0.15 ± 0.02 | -0.31 | no |
| Pb 4f | F1-1 | Pb1 | 1 | PbSeO3 | -0.15 ± 0.02 | -0.31 | no |
| Pb 4f | F1-1 | Pb2 | 1 | PbSeO3 | -0.16 ± 0.02 | -0.32 | yes |

The spacing of two elements' lines needs no valence top, and no correction for images while both holes stay compact, so its change from a competing phase is the surer mark. Its error bar is how much the same change, taken from the depths alone, differs in LAK.

| Lines | Phase | Competing phase | Difference of the mean sums (eV) | The same in the competing phase (eV) | Change (eV) |
| --- | --- | --- | --- | --- | --- |
| K 2p − O 1s | F1-3 | K2SeO3 | -10.492 | -10.602 | +0.11 ± 0.05 |
| K 2p − O 1s | F1-1 | K2SeO3 | -10.487 | -10.602 | +0.12 ± 0.06 |
| Se 3d − O 1s | F1-3 | K2SeO3 | 84.769 | 84.791 | -0.02 ± 0.02 |
| Se 3d − O 1s | F1-3 | PbSeO3 | 84.769 | 84.765 | +0.00 ± 0.05 |
| Se 3d − O 1s | F1-1 | K2SeO3 | 84.776 | 84.791 | -0.01 ± 0.02 |
| Se 3d − O 1s | F1-1 | PbSeO3 | 84.776 | 84.765 | +0.01 ± 0.05 |
| Pb 4f − O 1s | F1-3 | PbSeO3 | -141.741 | -141.669 | -0.07 ± 0.08 |
| Pb 4f − O 1s | F1-1 | PbSeO3 | -141.728 | -141.669 | -0.06 ± 0.07 |
| Ca 2p − F 1s | F1-3 | CaF2 | 9.335 | 9.723 | -0.39 ± 0.01 |
| Ca 2p − F 1s | F1-1 | CaF2 | 9.338 | 9.723 | -0.39 ± 0.01 |
| Se 3d − K 2p | F1-3 | K2SeO3 | 95.261 | 95.393 | -0.13 ± 0.04 |
| Se 3d − K 2p | F1-1 | K2SeO3 | 95.263 | 95.393 | -0.13 ± 0.04 |
| Pb 4f − Se 3d | F1-3 | PbSeO3 | -226.510 | -226.434 | -0.08 ± 0.02 |
| Pb 4f − Se 3d | F1-1 | PbSeO3 | -226.505 | -226.434 | -0.07 ± 0.03 |

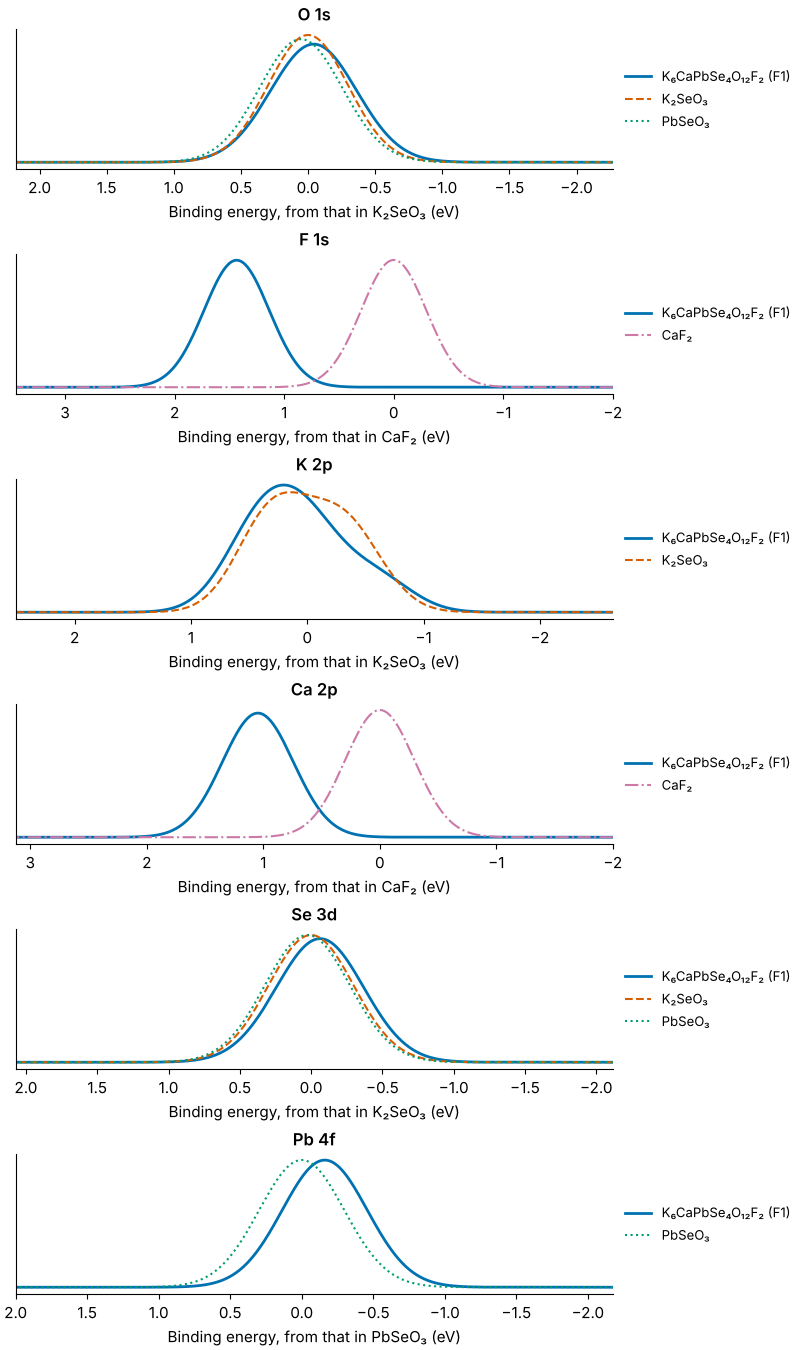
The core-level photoemission lines of K6CaPbSe4O12F2 (F1) and of its competing phases, with a core hole, in r²SCAN. Each crystal's energies are counted from its own valence top, or Fermi level if it has no gap, so unless both are metals, an offset between two crystals' lines includes the difference between those zeros. Each panel's zero is the mean line of the phase that its axis names. Lines are drawn 0.7 eV wide, without spin–orbit partners or satellites.

### Wall times

Each is the whole time from the start to the converged result. Like runs can differ several times over from one machine to another.

```
VASP, r²SCAN, core levels, K6CaPbSe4O12F2 (F1-3), 52 atoms, 500 eV, 4×3×2 k-points: 7.1 min on 60 virtual CPU cores (Intel(R) Xeon(R) Processor)
VASP, LAK, core levels, K6CaPbSe4O12F2 (F1-3), 52 atoms, 500 eV, 4×3×2 k-points: 4.3 min on 60 virtual CPU cores (AMD EPYC)
VASP, r²SCAN, permittivity, K6CaPbSe4O12F2 (F1-3), 52 atoms, 450 eV, 3×3×2 k-points: 10.4 min on 60 virtual CPU cores (Intel(R) Xeon(R) Processor)
VASP, r²SCAN, ground state, a hole in O4's 1s and its K edge, K6CaPbSe4O12F2 (F1-3), 104 atoms, 450 eV, 2×2×2 k-points, then 1320 bands on 3×2×2: 23.1 min on 60 virtual CPU cores (Intel(R) Xeon(R) Processor)
VASP, r²SCAN, ground state, a hole in O9's 1s and its K edge, K6CaPbSe4O12F2 (F1-3), 104 atoms, 450 eV, 2×2×2 k-points, then 1320 bands on 3×2×2: 17.7 min on 60 virtual CPU cores (Intel(R) Xeon(R) Processor)
VASP, r²SCAN, ground state, a hole in O11's 1s and its K edge, K6CaPbSe4O12F2 (F1-3), 104 atoms, 450 eV, 2×2×2 k-points, then 1320 bands on 3×2×2: 37.0 min on 60 virtual CPU cores (AMD EPYC)
VASP, r²SCAN, ground state, a hole in O14's 1s and its K edge, K6CaPbSe4O12F2 (F1-3), 104 atoms, 450 eV, 2×2×2 k-points, then 1320 bands on 3×2×2: 21.9 min on 60 virtual CPU cores (AMD EPYC)
VASP, r²SCAN, ground state, a hole in O21's 1s and its K edge, K6CaPbSe4O12F2 (F1-3), 104 atoms, 450 eV, 2×2×2 k-points, then 1320 bands on 3×2×2: 19.4 min on 60 virtual CPU cores (Intel(R) Xeon(R) Processor)
VASP, r²SCAN, ground state, a hole in O23's 1s and its K edge, K6CaPbSe4O12F2 (F1-3), 104 atoms, 450 eV, 2×2×2 k-points, then 1320 bands on 3×2×2: 17.6 min on 60 virtual CPU cores (Intel(R) Xeon(R) Processor)
VASP, r²SCAN, ground state, a hole in F2's 1s and its K edge, K6CaPbSe4O12F2 (F1-3), 104 atoms, 450 eV, 2×2×2 k-points, then 1320 bands on 3×2×2: 18.6 min on 60 virtual CPU cores (Intel(R) Xeon(R) Processor)
VASP, r²SCAN, ground state, a hole in F4's 1s and its K edge, K6CaPbSe4O12F2 (F1-3), 104 atoms, 450 eV, 2×2×2 k-points, then 1320 bands on 3×2×2: 20.9 min on 60 virtual CPU cores (AMD EPYC)
VASP, r²SCAN, ground state and a hole in K1's 2p, K6CaPbSe4O12F2 (F1-3), 104 atoms, 450 eV, 2×2×2 k-points: 6.9 min on 60 virtual CPU cores (AMD EPYC)
VASP, r²SCAN, ground state and a hole in K3's 2p, K6CaPbSe4O12F2 (F1-3), 104 atoms, 450 eV, 2×2×2 k-points: 14.6 min on 60 virtual CPU cores (Intel(R) Xeon(R) Processor)
VASP, r²SCAN, ground state and a hole in K4's 2p, K6CaPbSe4O12F2 (F1-3), 104 atoms, 450 eV, 2×2×2 k-points: 14.6 min on 60 virtual CPU cores (Intel(R) Xeon(R) Processor)
VASP, r²SCAN, ground state and a hole in K5's 2p, K6CaPbSe4O12F2 (F1-3), 104 atoms, 450 eV, 2×2×2 k-points: 9.5 min on 60 virtual CPU cores (AMD EPYC)
VASP, r²SCAN, ground state and a hole in K9's 2p, K6CaPbSe4O12F2 (F1-3), 104 atoms, 450 eV, 2×2×2 k-points: 10.2 min on 60 virtual CPU cores (Intel(R) Xeon(R) Processor)
VASP, r²SCAN, ground state and a hole in Ca1's 2p, K6CaPbSe4O12F2 (F1-3), 104 atoms, 450 eV, 2×2×2 k-points: 10.6 min on 60 virtual CPU cores (Intel(R) Xeon(R) Processor)
VASP, r²SCAN, ground state and a hole in Ca2's 2p, K6CaPbSe4O12F2 (F1-3), 104 atoms, 450 eV, 2×2×2 k-points: 12.3 min on 60 virtual CPU cores (Intel(R) Xeon(R) Processor)
VASP, r²SCAN, ground state and a hole in Se4's 3d, K6CaPbSe4O12F2 (F1-3), 104 atoms, 450 eV, 2×2×2 k-points: 9.3 min on 60 virtual CPU cores (Intel(R) Xeon(R) Processor)
VASP, r²SCAN, ground state and a hole in Se5's 3d, K6CaPbSe4O12F2 (F1-3), 104 atoms, 450 eV, 2×2×2 k-points: 19.0 min on 60 virtual CPU cores (AMD EPYC)
VASP, r²SCAN, ground state and a hole in Pb1's 4f, K6CaPbSe4O12F2 (F1-3), 104 atoms, 450 eV, 2×2×2 k-points: 10.8 min on 60 virtual CPU cores (Intel(R) Xeon(R) Processor)
VASP, r²SCAN, core levels, K6CaPbSe4O12F2 (F1-1), 52 atoms, 500 eV, 4×3×2 k-points: 8.6 min on 60 virtual CPU cores (Intel(R) Xeon(R) Processor)
VASP, LAK, core levels, K6CaPbSe4O12F2 (F1-1), 52 atoms, 500 eV, 4×3×2 k-points: 7.5 min on 60 virtual CPU cores (Intel(R) Xeon(R) Processor)
VASP, r²SCAN, permittivity, K6CaPbSe4O12F2 (F1-1), 52 atoms, 450 eV, 3×3×2 k-points: 6.5 min on 60 virtual CPU cores (Intel(R) Xeon(R) Processor)
VASP, r²SCAN, ground state, a hole in O3's 1s and its K edge, K6CaPbSe4O12F2 (F1-1), 104 atoms, 450 eV, 2×2×2 k-points, then 1320 bands on 3×2×2: 36.8 min on 60 virtual CPU cores (AMD EPYC)
VASP, r²SCAN, ground state, a hole in O8's 1s and its K edge, K6CaPbSe4O12F2 (F1-1), 104 atoms, 450 eV, 2×2×2 k-points, then 1320 bands on 3×2×2: 21.6 min on 60 virtual CPU cores (Intel(R) Xeon(R) Processor)
VASP, r²SCAN, ground state, a hole in O9's 1s and its K edge, K6CaPbSe4O12F2 (F1-1), 104 atoms, 450 eV, 2×2×2 k-points, then 1320 bands on 3×2×2: 19.6 min on 60 virtual CPU cores (Intel(R) Xeon(R) Processor)
VASP, r²SCAN, ground state, a hole in O20's 1s and its K edge, K6CaPbSe4O12F2 (F1-1), 104 atoms, 450 eV, 2×2×2 k-points, then 1320 bands on 3×2×2: 19.5 min on 60 virtual CPU cores (Intel(R) Xeon(R) Processor)
VASP, r²SCAN, ground state, a hole in O21's 1s and its K edge, K6CaPbSe4O12F2 (F1-1), 104 atoms, 450 eV, 2×2×2 k-points, then 1320 bands on 3×2×2: 17.5 min on 60 virtual CPU cores (Intel(R) Xeon(R) Processor)
VASP, r²SCAN, ground state, a hole in O23's 1s and its K edge, K6CaPbSe4O12F2 (F1-1), 104 atoms, 450 eV, 2×2×2 k-points, then 1320 bands on 3×2×2: 20.0 min on 60 virtual CPU cores (Intel(R) Xeon(R) Processor)
VASP, r²SCAN, ground state, a hole in F1's 1s and its K edge, K6CaPbSe4O12F2 (F1-1), 104 atoms, 450 eV, 2×2×2 k-points, then 1320 bands on 3×2×2: 17.1 min on 60 virtual CPU cores (Intel(R) Xeon(R) Processor)
VASP, r²SCAN, ground state, a hole in F2's 1s and its K edge, K6CaPbSe4O12F2 (F1-1), 104 atoms, 450 eV, 2×2×2 k-points, then 1320 bands on 3×2×2: 28.6 min on 60 virtual CPU cores (Intel(R) Xeon(R) Processor)
VASP, r²SCAN, ground state and a hole in K1's 2p, K6CaPbSe4O12F2 (F1-1), 104 atoms, 450 eV, 2×2×2 k-points: 16.5 min on 60 virtual CPU cores (Intel(R) Xeon(R) Processor)
VASP, r²SCAN, ground state and a hole in K2's 2p, K6CaPbSe4O12F2 (F1-1), 104 atoms, 450 eV, 2×2×2 k-points: 14.2 min on 60 virtual CPU cores (Intel(R) Xeon(R) Processor)
VASP, r²SCAN, ground state and a hole in K3's 2p, K6CaPbSe4O12F2 (F1-1), 104 atoms, 450 eV, 2×2×2 k-points: 9.8 min on 60 virtual CPU cores (Intel(R) Xeon(R) Processor)
VASP, r²SCAN, ground state and a hole in K4's 2p, K6CaPbSe4O12F2 (F1-1), 104 atoms, 450 eV, 2×2×2 k-points: 5.8 min on 60 virtual CPU cores (AMD EPYC)
VASP, r²SCAN, ground state and a hole in K5's 2p, K6CaPbSe4O12F2 (F1-1), 104 atoms, 450 eV, 2×2×2 k-points: 9.6 min on 60 virtual CPU cores (Intel(R) Xeon(R) Processor)
VASP, r²SCAN, ground state and a hole in Ca1's 2p, K6CaPbSe4O12F2 (F1-1), 104 atoms, 450 eV, 2×2×2 k-points: 14.4 min on 60 virtual CPU cores (Intel(R) Xeon(R) Processor)
VASP, r²SCAN, ground state and a hole in Ca2's 2p, K6CaPbSe4O12F2 (F1-1), 104 atoms, 450 eV, 2×2×2 k-points: 12.2 min on 60 virtual CPU cores (Intel(R) Xeon(R) Processor)
VASP, r²SCAN, ground state and a hole in Se1's 3d, K6CaPbSe4O12F2 (F1-1), 104 atoms, 450 eV, 2×2×2 k-points: 17.6 min on 60 virtual CPU cores (AMD EPYC)
VASP, r²SCAN, ground state and a hole in Se3's 3d, K6CaPbSe4O12F2 (F1-1), 104 atoms, 450 eV, 2×2×2 k-points: 17.2 min on 60 virtual CPU cores (AMD EPYC)
VASP, r²SCAN, ground state and a hole in Pb2's 4f, K6CaPbSe4O12F2 (F1-1), 104 atoms, 450 eV, 2×2×2 k-points: 15.1 min on 60 virtual CPU cores (Intel(R) Xeon(R) Processor)
VASP, r²SCAN, core levels, K2SeO3, 12 atoms, 500 eV, 5×5×4 k-points: 0.87 min on 16 virtual CPU cores (AMD EPYC)
VASP, LAK, core levels, K2SeO3, 12 atoms, 500 eV, 5×5×4 k-points: 0.88 min on 16 virtual CPU cores (Intel(R) Xeon(R) Processor)
VASP, r²SCAN, permittivity, K2SeO3, 12 atoms, 450 eV, 4×4×3 k-points: 0.92 min on 16 virtual CPU cores (AMD EPYC)
VASP, r²SCAN, ground state, a hole in O1's 1s and its K edge, K2SeO3, 36 atoms, 450 eV, 2×2×2 k-points, then 496 bands on 3×3×3: 7.4 min on 16 virtual CPU cores (AMD EPYC)
VASP, r²SCAN, ground state and a hole in K1's 2p, K2SeO3, 36 atoms, 450 eV, 2×2×2 k-points: 2.9 min on 16 virtual CPU cores (AMD EPYC)
VASP, r²SCAN, ground state and a hole in K2's 2p, K2SeO3, 36 atoms, 450 eV, 2×2×2 k-points: 3.0 min on 16 virtual CPU cores (AMD EPYC)
VASP, r²SCAN, ground state and a hole in K3's 2p, K2SeO3, 36 atoms, 450 eV, 2×2×2 k-points: 2.4 min on 16 virtual CPU cores (AMD EPYC)
VASP, r²SCAN, ground state and a hole in Se1's 3d, K2SeO3, 36 atoms, 450 eV, 2×2×2 k-points: 1.8 min on 16 virtual CPU cores (AMD EPYC)
VASP, r²SCAN, core levels, PbSeO3, 10 atoms, 500 eV, 5×4×4 k-points: 1.1 min on 16 virtual CPU cores (AMD EPYC)
VASP, LAK, core levels, PbSeO3, 10 atoms, 500 eV, 5×4×4 k-points: 0.98 min on 16 virtual CPU cores (AMD EPYC)
VASP, r²SCAN, permittivity, PbSeO3, 10 atoms, 450 eV, 5×4×4 k-points: 0.90 min on 16 virtual CPU cores (Intel(R) Xeon(R) Processor @ 2.80GHz)
VASP, r²SCAN, ground state, a hole in O1's 1s and its K edge, PbSeO3, 40 atoms, 450 eV, 2×2×2 k-points, then 464 bands on 3×3×3: 7.2 min on 16 virtual CPU cores (Intel(R) Xeon(R) Processor @ 2.80GHz)
VASP, r²SCAN, ground state, a hole in O2's 1s and its K edge, PbSeO3, 40 atoms, 450 eV, 2×2×2 k-points, then 464 bands on 3×3×3: 5.9 min on 16 virtual CPU cores (AMD EPYC)
VASP, r²SCAN, ground state and a hole in Se1's 3d, PbSeO3, 40 atoms, 450 eV, 2×2×2 k-points: 4.3 min on 16 virtual CPU cores (Intel(R) Xeon(R) Processor @ 2.80GHz)
VASP, r²SCAN, ground state and a hole in Pb1's 4f, PbSeO3, 40 atoms, 450 eV, 2×2×2 k-points: 3.1 min on 16 virtual CPU cores (AMD EPYC)
VASP, r²SCAN, core levels, CaF2, 3 atoms, 500 eV, 7×7×7 k-points: 0.17 min on 16 virtual CPU cores (AMD EPYC)
VASP, LAK, core levels, CaF2, 3 atoms, 500 eV, 7×7×7 k-points: 0.45 min on 16 virtual CPU cores (AMD EPYC)
VASP, r²SCAN, permittivity, CaF2, 3 atoms, 450 eV, 7×7×7 k-points: 0.18 min on 16 virtual CPU cores (AMD EPYC)
VASP, r²SCAN, ground state, a hole in F1's 1s and its K edge, CaF2, 39 atoms, 450 eV, 3×3×3 k-points, then 448 bands on 4×4×4: 7.6 min on 16 virtual CPU cores (AMD EPYC)
VASP, r²SCAN, ground state and a hole in Ca1's 2p, CaF2, 39 atoms, 450 eV, 3×3×3 k-points: 4.4 min on 16 virtual CPU cores (AMD EPYC)
```

Further known sources of error: the form of the fit or interpolation.

## Valence photoemission of K6CaPbSe4O12F2, polymorph F1

An X-ray ejects a valence electron from close to a nucleus, where its orbital is much as in the free atom. So the spectrum is the density of filled states, with each element's s, p, d and f parts weighted by that atomic shell's cross-section: I(E) = Σ (σ/s) × D(E), with s the share that is explained below. The weights fall at different rates as the photons harden, so two photon energies tell the orbitals apart.

The states are from r²SCAN, at a cutoff of 500 eV, on the structure that r²SCAN+rVV10 relaxed, and are repeated in LAK, a meta-GGA of another design, for an error bar. Their energies are Kohn–Sham levels, which put localised bands at too small a binding energy. Spin–orbit splitting, satellites, lifetimes and the angle of emission are left out. Spectra are broadened to 0.6 eV at half height.

A cross-section is for a whole electron, while D(E) counts only the part of each state that lies inside the atoms' spheres. So each cross-section is divided by the share of the free atom's orbital that lies inside the same sphere. That is rough where the share is small, as for a cation's empty outer shells.

Nothing bound by more than 34 eV is shown.

Orderings of polymorph F1: F1-3, P1, 52 atoms, standing for orderings with 70% of the polymorph's weight at 300 K; F1-1, P1, 52 atoms, standing for orderings with 26% of the polymorph's weight at 300 K.

For reference, K2SeO3, PbSeO3 and CaF2 are relaxed in the same way and put through the same calculation. They made up the lowest mixture of competing phases at 0 K in the learned potential of the structure search. DFT may favour another mixture, so a sample that split could hold other phases, with other spectra.

The cross-sections are calculated for free atoms in their ground configurations, in the Hartree–Fock–Slater model, without relativity. For each electron of a shell l they are σ = (4π²αω/3)[l R(l − 1)² + (l + 1) R(l + 1)²]/(2l + 1), with R the radial dipole integral to the continuum. Each orbital is given the cross-section of the element's outermost shell of that kind. Where the filled s or p shell beneath is in the valence too, states within 6 eV of that deep band's peak are given the deep shell's cross-section instead. A d or f part with no such shell in the valence is mostly the neighbours' tails, and gets no weight.

| Shell | Level in the free atom (eV) | Barns per electron at 1.5 keV | Barns per electron at 6 keV | Radius set for the sphere (Å) | Share inside it |
| --- | --- | --- | --- | --- | --- |
| O 2s | -29.2 | 934 | 18.3 | 0.85 | 0.85 |
| O 2p | -14.2 | 63.5 | 0.31 | 0.85 | 0.778 |
| F 2s | -35.9 | 1400 | 29.8 | 0.85 | 0.908 |
| F 2p | -17.0 | 126 | 0.679 | 0.85 | 0.846 |
| K 4s | -4.2 | 92.7 | 3.65 | 1.45 | 0.0918 |
| K 3s | -40.2 | 1890 | 75.2 | 1.45 | 0.992 |
| K 4p | -2.7 | 19.1 | 0.226 | 1.45 | 0.0236 |
| K 3p | -23.6 | 799 | 9.34 | 1.45 | 0.975 |
| K 3d | -1.8 | 2.96 | 0.00784 | 1.45 | 0.185 |
| Ca 4p | -3.1 | 40.2 | 0.508 | 1.45 | 0.0626 |
| Ca 3p | -33.8 | 1120 | 13.9 | 1.45 | 0.99 |
| Ca 3d | -5.7 | 32.7 | 0.0921 | 1.45 | 0.853 |
| Se 4s | -20.4 | 1070 | 63.6 | 1.2 | 0.805 |
| Se 4p | -9.6 | 695 | 18 | 1.2 | 0.602 |
| Pb 6s | -12.1 | 567 | 44.1 | 1.45 | 0.658 |
| Pb 6p | -5.8 | 339 | 24.6 | 1.45 | 0.385 |
| Pb 5d | -30.8 | 3830 | 153 | 1.45 | 0.992 |
| Ca 4s | -5.4 | 179 | 7.33 | 1.45 | 0.208 |

### K6CaPbSe4O12F2, polymorph F1, ordering F1-3

In r²SCAN, on a 4×4×2 mesh, the highest filled level is at 1.9195 eV. The settings and the last cycles are below, and then, as a sample of VASP's projections, those of the highest filled band at the first k-point. The atoms are 24 O, 4 F, 12 K, 2 Ca, 8 Se, 2 Pb, in that order.

```
ENCUT = 500
ISMEAR = 0
SIGMA = 0.03
METAGGA = R2SCAN
LORBIT = 1
RWIGS = 0.85 0.85 1.45 1.45 1.2 1.45

       N       E                     dE             d eps       ncg     rms          rms(c)
DAV:   7    -0.603713923222E+03    0.10005E-03   -0.18701E-04 10080   0.976E-02    0.844E-02
DAV:   8    -0.603713873607E+03    0.49615E-04   -0.17225E-04  9700   0.704E-02
   1 F= -.60371387E+03 E0= -.60371387E+03  d E =-.107578-136

band   190 # energy    1.76019302 # occ.  2.00000000
ion      s     py     pz     px    dxy    dyz    dz2    dxz  x2-y2  fy3x2   fxyz   fyz2    fz3   fxz2   fzx2    fx3    tot
    1  0.000  0.006  0.000  0.000  0.000  0.000  0.000  0.000  0.000  0.000  0.000  0.000  0.000  0.000  0.000  0.000  0.006
    2  0.000  0.001  0.000  0.002  0.000  0.000  0.000  0.000  0.000  0.000  0.000  0.000  0.000  0.000  0.000  0.000  0.003
    3  0.000  0.006  0.007  0.000  0.000  0.000  0.000  0.000  0.000  0.000  0.000  0.000  0.000  0.000  0.000  0.000  0.013
    4  0.000  0.000  0.000  0.000  0.000  0.000  0.000  0.000  0.000  0.000  0.000  0.000  0.000  0.000  0.000  0.000  0.000
    5  0.000  0.012  0.008  0.014  0.000  0.000  0.000  0.000  0.000  0.000  0.000  0.000  0.000  0.000  0.000  0.000  0.033
    6  0.000  0.000  0.001  0.000  0.000  0.000  0.000  0.000  0.000  0.000  0.000  0.000  0.000  0.000  0.000  0.000  0.001
    7  0.000  0.002  0.000  0.001  0.000  0.000  0.000  0.000  0.000  0.000  0.000  0.000  0.000  0.000  0.000  0.000  0.004
    8  0.000  0.000  0.011  0.000  0.000  0.000  0.000  0.000  0.000  0.000  0.000  0.000  0.000  0.000  0.000  0.000  0.012
    9  0.000  0.002  0.004  0.011  0.000  0.000  0.000  0.000  0.000  0.000  0.000  0.000  0.000  0.000  0.000  0.000  0.017
   10  0.000  0.001  0.026  0.000  0.000  0.000  0.000  0.000  0.000  0.000  0.000  0.000  0.000  0.000  0.000  0.000  0.027
   11  0.000  0.004  0.000  0.000  0.000  0.000  0.000  0.000  0.000  0.000  0.000  0.000  0.000  0.000  0.000  0.000  0.004
   12  0.000  0.004  0.001  0.004  0.000  0.000  0.000  0.000  0.000  0.000  0.000  0.000  0.000  0.000  0.000  0.000  0.010
   13  0.000  0.005  0.000  0.000  0.000  0.000  0.000  0.000  0.000  0.000  0.000  0.000  0.000  0.000  0.000  0.000  0.006
   14  0.000  0.006  0.000  0.001  0.000  0.000  0.000  0.000  0.000  0.000  0.000  0.000  0.000  0.000  0.000  0.000  0.007
   15  0.000  0.010  0.001  0.001  0.000  0.000  0.000  0.000  0.000  0.000  0.000  0.000  0.000  0.000  0.000  0.000  0.011
   16  0.000  0.017  0.002  0.001  0.000  0.000  0.000  0.000  0.000  0.000  0.000  0.000  0.000  0.000  0.000  0.000  0.019
   17  0.000  0.011  0.010  0.003  0.000  0.000  0.000  0.000  0.000  0.000  0.000  0.000  0.000  0.000  0.000  0.000  0.024
   18  0.001  0.017  0.010  0.000  0.000  0.000  0.000  0.000  0.000  0.000  0.000  0.000  0.000  0.000  0.000  0.000  0.027
   19  0.000  0.074  0.001  0.002  0.000  0.000  0.000  0.000  0.000  0.000  0.000  0.000  0.000  0.000  0.000  0.000  0.077
   20  0.000  0.045  0.001  0.022  0.000  0.000  0.000  0.000  0.000  0.000  0.000  0.000  0.000  0.000  0.000  0.000  0.068
   21  0.000  0.045  0.020  0.013  0.000  0.000  0.000  0.000  0.000  0.000  0.000  0.000  0.000  0.000  0.000  0.000  0.078
   22  0.000  0.004  0.001  0.008  0.000  0.000  0.000  0.000  0.000  0.000  0.000  0.000  0.000  0.000  0.000  0.000  0.013
   23  0.000  0.009  0.015  0.000  0.000  0.000  0.000  0.000  0.000  0.000  0.000  0.000  0.000  0.000  0.000  0.000  0.025
   24  0.000  0.020  0.000  0.002  0.000  0.000  0.000  0.000  0.000  0.000  0.000  0.000  0.000  0.000  0.000  0.000  0.022
   25  0.000  0.000  0.000  0.000  0.000  0.000  0.000  0.000  0.000  0.000  0.000  0.000  0.000  0.000  0.000  0.000  0.000
   26  0.000  0.000  0.000  0.000  0.000  0.000  0.000  0.000  0.000  0.000  0.000  0.000  0.000  0.000  0.000  0.000  0.000
   27  0.000  0.005  0.001  0.000  0.000  0.000  0.000  0.000  0.000  0.000  0.000  0.000  0.000  0.000  0.000  0.000  0.006
   28  0.000  0.001  0.001  0.000  0.000  0.000  0.000  0.000  0.000  0.000  0.000  0.000  0.000  0.000  0.000  0.000  0.002
   29  0.000  0.000  0.000  0.000  0.000  0.000  0.000  0.000  0.000  0.000  0.000  0.000  0.000  0.000  0.000  0.000  0.000
   30  0.000  0.000  0.000  0.000  0.000  0.000  0.000  0.000  0.000  0.000  0.000  0.000  0.000  0.000  0.000  0.000  0.001
   31  0.000  0.000  0.000  0.000  0.000  0.000  0.000  0.000  0.000  0.000  0.000  0.000  0.000  0.000  0.000  0.000  0.000
   32  0.000  0.000  0.000  0.000  0.000  0.000  0.000  0.000  0.000  0.000  0.000  0.000  0.000  0.000  0.000  0.000  0.000
   33  0.000  0.000  0.000  0.000  0.000  0.000  0.000  0.000  0.000  0.000  0.000  0.000  0.000  0.000  0.000  0.000  0.000
   34  0.000  0.000  0.000  0.000  0.000  0.000  0.000  0.000  0.000  0.000  0.000  0.000  0.000  0.000  0.000  0.000  0.001
   35  0.000  0.000  0.000  0.000  0.000  0.000  0.000  0.000  0.000  0.000  0.000  0.000  0.000  0.000  0.000  0.000  0.001
   36  0.000  0.000  0.000  0.000  0.000  0.000  0.000  0.000  0.000  0.000  0.000  0.000  0.000  0.000  0.000  0.000  0.001
   37  0.000  0.000  0.000  0.000  0.000  0.000  0.000  0.000  0.000  0.000  0.000  0.000  0.000  0.000  0.000  0.000  0.001
   38  0.000  0.001  0.000  0.000  0.001  0.001  0.000  0.000  0.000  0.000  0.000  0.000  0.000  0.000  0.000  0.000  0.003
   39  0.000  0.000  0.000  0.000  0.000  0.000  0.000  0.000  0.000  0.000  0.000  0.000  0.000  0.000  0.000  0.000  0.001
   40  0.000  0.000  0.000  0.000  0.000  0.000  0.000  0.000  0.000  0.000  0.000  0.000  0.000  0.000  0.000  0.000  0.001
   41  0.000  0.000  0.000  0.000  0.000  0.000  0.000  0.000  0.000  0.000  0.000  0.000  0.000  0.000  0.000  0.000  0.001
   42  0.001  0.000  0.000  0.000  0.003  0.001  0.001  0.000  0.001  0.000  0.000  0.000  0.000  0.000  0.000  0.000  0.008
   43  0.000  0.000  0.000  0.000  0.000  0.000  0.000  0.000  0.000  0.000  0.000  0.000  0.000  0.000  0.000  0.000  0.000
   44  0.001  0.002  0.000  0.001  0.000  0.000  0.000  0.000  0.000  0.000  0.000  0.000  0.000  0.000  0.000  0.000  0.005
   45  0.001  0.004  0.000  0.003  0.000  0.000  0.000  0.001  0.000  0.000  0.000  0.000  0.000  0.000  0.000  0.000  0.011
   46  0.001  0.002  0.000  0.002  0.000  0.000  0.000  0.000  0.000  0.000  0.000  0.000  0.000  0.000  0.000  0.000  0.006
   47  0.002  0.004  0.001  0.000  0.000  0.000  0.000  0.000  0.001  0.000  0.000  0.000  0.000  0.000  0.000  0.000  0.009
   48  0.003  0.007  0.001  0.003  0.001  0.000  0.000  0.000  0.001  0.000  0.000  0.000  0.000  0.001  0.000  0.000  0.018
   49  0.017  0.039  0.002  0.008  0.003  0.001  0.002  0.000  0.005  0.000  0.001  0.000  0.000  0.003  0.000  0.000  0.082
   50  0.005  0.010  0.002  0.001  0.000  0.002  0.000  0.000  0.002  0.000  0.000  0.000  0.000  0.000  0.001  0.000  0.023
   51  0.027  0.001  0.001  0.001  0.000  0.000  0.000  0.000  0.000  0.000  0.000  0.000  0.000  0.000  0.000  0.000  0.031
   52  0.012  0.000  0.000  0.000  0.000  0.000  0.000  0.000  0.000  0.000  0.000  0.000  0.000  0.000  0.000  0.000  0.013
tot    0.075  0.377  0.128  0.104  0.010  0.006  0.005  0.002  0.012  0.001  0.002  0.000  0.001  0.004  0.002  0.000  0.730
```

In LAK, on a 4×4×2 mesh, the highest filled level is at 1.9809 eV. The settings and the last cycles are below, and then, as a sample of VASP's projections, those of the highest filled band at the first k-point. The atoms are 24 O, 4 F, 12 K, 2 Ca, 8 Se, 2 Pb, in that order.

```
ENCUT = 500
ISMEAR = 0
SIGMA = 0.03
METAGGA = LAK
LORBIT = 1
RWIGS = 0.85 0.85 1.45 1.45 1.2 1.45

       N       E                     dE             d eps       ncg     rms          rms(c)
DAV:   7     0.312771897985E+01    0.52453E-04   -0.29305E-04 11070   0.907E-02    0.264E-02
DAV:   8     0.312771603922E+01   -0.29406E-05   -0.64196E-05  7880   0.495E-02
   1 F= 0.31277160E+01 E0= 0.31277160E+01  d E =-.184919-111

band   190 # energy    1.83084611 # occ.  2.00000000
ion      s     py     pz     px    dxy    dyz    dz2    dxz  x2-y2  fy3x2   fxyz   fyz2    fz3   fxz2   fzx2    fx3    tot
    1  0.000  0.006  0.000  0.001  0.000  0.000  0.000  0.000  0.000  0.000  0.000  0.000  0.000  0.000  0.000  0.000  0.007
    2  0.000  0.000  0.000  0.003  0.000  0.000  0.000  0.000  0.000  0.000  0.000  0.000  0.000  0.000  0.000  0.000  0.003
    3  0.000  0.002  0.001  0.000  0.000  0.000  0.000  0.000  0.000  0.000  0.000  0.000  0.000  0.000  0.000  0.000  0.003
    4  0.000  0.000  0.000  0.000  0.000  0.000  0.000  0.000  0.000  0.000  0.000  0.000  0.000  0.000  0.000  0.000  0.001
    5  0.000  0.034  0.001  0.027  0.000  0.000  0.000  0.000  0.000  0.000  0.000  0.000  0.000  0.000  0.000  0.000  0.062
    6  0.000  0.000  0.000  0.002  0.000  0.000  0.000  0.000  0.000  0.000  0.000  0.000  0.000  0.000  0.000  0.000  0.002
    7  0.000  0.004  0.001  0.001  0.000  0.000  0.000  0.000  0.000  0.000  0.000  0.000  0.000  0.000  0.000  0.000  0.005
    8  0.000  0.002  0.004  0.011  0.000  0.000  0.000  0.000  0.000  0.000  0.000  0.000  0.000  0.000  0.000  0.000  0.018
    9  0.000  0.002  0.006  0.000  0.000  0.000  0.000  0.000  0.000  0.000  0.000  0.000  0.000  0.000  0.000  0.000  0.009
   10  0.000  0.002  0.023  0.008  0.000  0.000  0.000  0.000  0.000  0.000  0.000  0.000  0.000  0.000  0.000  0.000  0.034
   11  0.000  0.005  0.000  0.000  0.000  0.000  0.000  0.000  0.000  0.000  0.000  0.000  0.000  0.000  0.000  0.000  0.005
   12  0.000  0.027  0.002  0.013  0.000  0.000  0.000  0.000  0.000  0.000  0.000  0.000  0.000  0.000  0.000  0.000  0.042
   13  0.000  0.001  0.000  0.000  0.000  0.000  0.000  0.000  0.000  0.000  0.000  0.000  0.000  0.000  0.000  0.000  0.002
   14  0.000  0.001  0.000  0.001  0.000  0.000  0.000  0.000  0.000  0.000  0.000  0.000  0.000  0.000  0.000  0.000  0.002
   15  0.000  0.004  0.000  0.000  0.000  0.000  0.000  0.000  0.000  0.000  0.000  0.000  0.000  0.000  0.000  0.000  0.005
   16  0.000  0.022  0.004  0.000  0.000  0.000  0.000  0.000  0.000  0.000  0.000  0.000  0.000  0.000  0.000  0.000  0.027
   17  0.000  0.008  0.005  0.004  0.000  0.000  0.000  0.000  0.000  0.000  0.000  0.000  0.000  0.000  0.000  0.000  0.018
   18  0.000  0.022  0.014  0.000  0.000  0.000  0.000  0.000  0.000  0.000  0.000  0.000  0.000  0.000  0.000  0.000  0.037
   19  0.000  0.056  0.001  0.001  0.000  0.000  0.000  0.000  0.000  0.000  0.000  0.000  0.000  0.000  0.000  0.000  0.059
   20  0.000  0.029  0.001  0.018  0.000  0.000  0.000  0.000  0.000  0.000  0.000  0.000  0.000  0.000  0.000  0.000  0.048
   21  0.000  0.032  0.016  0.007  0.000  0.000  0.000  0.000  0.000  0.000  0.000  0.000  0.000  0.000  0.000  0.000  0.055
   22  0.000  0.004  0.000  0.005  0.000  0.000  0.000  0.000  0.000  0.000  0.000  0.000  0.000  0.000  0.000  0.000  0.009
   23  0.000  0.012  0.024  0.000  0.000  0.000  0.000  0.000  0.000  0.000  0.000  0.000  0.000  0.000  0.000  0.000  0.036
   24  0.000  0.013  0.000  0.002  0.000  0.000  0.000  0.000  0.000  0.000  0.000  0.000  0.000  0.000  0.000  0.000  0.016
   25  0.000  0.000  0.000  0.000  0.000  0.000  0.000  0.000  0.000  0.000  0.000  0.000  0.000  0.000  0.000  0.000  0.000
   26  0.000  0.000  0.000  0.000  0.000  0.000  0.000  0.000  0.000  0.000  0.000  0.000  0.000  0.000  0.000  0.000  0.000
   27  0.000  0.002  0.000  0.000  0.000  0.000  0.000  0.000  0.000  0.000  0.000  0.000  0.000  0.000  0.000  0.000  0.003
   28  0.000  0.001  0.001  0.000  0.000  0.000  0.000  0.000  0.000  0.000  0.000  0.000  0.000  0.000  0.000  0.000  0.002
   29  0.000  0.000  0.000  0.000  0.000  0.000  0.000  0.000  0.000  0.000  0.000  0.000  0.000  0.000  0.000  0.000  0.000
   30  0.000  0.000  0.000  0.000  0.000  0.000  0.000  0.000  0.000  0.000  0.000  0.000  0.000  0.000  0.000  0.000  0.001
   31  0.000  0.001  0.000  0.000  0.000  0.000  0.000  0.000  0.000  0.000  0.000  0.000  0.000  0.000  0.000  0.000  0.001
   32  0.000  0.000  0.000  0.000  0.000  0.000  0.000  0.000  0.000  0.000  0.000  0.000  0.000  0.000  0.000  0.000  0.001
   33  0.000  0.000  0.000  0.000  0.000  0.000  0.000  0.000  0.000  0.000  0.000  0.000  0.000  0.000  0.000  0.000  0.000
   34  0.000  0.000  0.000  0.000  0.000  0.000  0.000  0.000  0.000  0.000  0.000  0.000  0.000  0.000  0.000  0.000  0.001
   35  0.000  0.000  0.000  0.000  0.000  0.000  0.000  0.000  0.000  0.000  0.000  0.000  0.000  0.000  0.000  0.000  0.001
   36  0.000  0.000  0.000  0.000  0.000  0.000  0.000  0.000  0.000  0.000  0.000  0.000  0.000  0.000  0.000  0.000  0.000
   37  0.000  0.000  0.000  0.000  0.000  0.000  0.000  0.000  0.000  0.000  0.000  0.000  0.000  0.000  0.000  0.000  0.000
   38  0.000  0.000  0.000  0.000  0.001  0.001  0.000  0.000  0.000  0.000  0.000  0.000  0.000  0.000  0.000  0.000  0.003
   39  0.000  0.000  0.001  0.000  0.000  0.000  0.000  0.000  0.000  0.000  0.000  0.000  0.000  0.000  0.000  0.000  0.001
   40  0.000  0.000  0.000  0.000  0.000  0.000  0.000  0.000  0.000  0.000  0.000  0.000  0.000  0.000  0.000  0.000  0.001
   41  0.000  0.000  0.000  0.000  0.000  0.000  0.000  0.000  0.000  0.000  0.000  0.000  0.000  0.000  0.000  0.000  0.001
   42  0.001  0.000  0.000  0.000  0.002  0.001  0.001  0.000  0.001  0.000  0.000  0.000  0.000  0.000  0.000  0.000  0.006
   43  0.000  0.000  0.000  0.000  0.000  0.000  0.000  0.000  0.000  0.000  0.000  0.000  0.000  0.000  0.000  0.000  0.001
   44  0.001  0.001  0.000  0.000  0.000  0.000  0.000  0.000  0.000  0.000  0.000  0.000  0.000  0.000  0.000  0.000  0.003
   45  0.008  0.018  0.000  0.013  0.003  0.000  0.002  0.001  0.001  0.000  0.000  0.000  0.000  0.002  0.000  0.000  0.047
   46  0.001  0.001  0.000  0.000  0.000  0.000  0.000  0.000  0.000  0.000  0.000  0.000  0.000  0.000  0.000  0.000  0.004
   47  0.001  0.000  0.000  0.000  0.000  0.000  0.000  0.000  0.000  0.000  0.000  0.000  0.000  0.000  0.000  0.000  0.002
   48  0.002  0.006  0.001  0.002  0.000  0.000  0.000  0.000  0.001  0.000  0.000  0.000  0.000  0.000  0.000  0.000  0.014
   49  0.013  0.029  0.002  0.005  0.003  0.001  0.001  0.000  0.004  0.000  0.001  0.000  0.000  0.002  0.000  0.000  0.061
   50  0.006  0.015  0.005  0.001  0.000  0.002  0.000  0.000  0.003  0.000  0.000  0.000  0.000  0.000  0.001  0.000  0.034
   51  0.017  0.001  0.000  0.000  0.000  0.000  0.000  0.000  0.000  0.000  0.000  0.000  0.000  0.000  0.000  0.000  0.019
   52  0.010  0.000  0.000  0.000  0.000  0.000  0.000  0.000  0.000  0.000  0.000  0.000  0.000  0.000  0.000  0.000  0.011
tot    0.063  0.367  0.117  0.128  0.012  0.006  0.005  0.001  0.010  0.001  0.002  0.000  0.001  0.005  0.002  0.001  0.721
```

The filled states of r²SCAN, per eV and atom, summed from VASP's projections with a Gaussian of standard deviation 0.15 eV, and the two spectra in barns per eV and atom, are below. Rows with next to no filled states are left out.

| Binding energy (eV) | O s | O p | F s | F p | K s | K p | K d | Ca p | Ca d | Se s | Se p | Se d | Se f | Pb s | Pb p | Pb d | At 1.5 keV | At 6 keV |
| --- | --- | --- | --- | --- | --- | --- | --- | --- | --- | --- | --- | --- | --- | --- | --- | --- | --- | --- |
| -0.4 | 0.000 | 0.001 | 0.000 | 0.000 | 0.000 | 0.000 | 0.000 | 0.000 | 0.000 | 0.000 | 0.000 | 0.000 | 0.000 | 0.000 | 0.000 | 0.000 | 5.31 | 0.207 |
| -0.2 | 0.000 | 0.015 | 0.000 | 0.000 | 0.000 | 0.000 | 0.000 | 0.000 | 0.000 | 0.001 | 0.002 | 0.001 | 0.000 | 0.002 | 0.000 | 0.000 | 21.9 | 0.819 |
| 0.0 | 0.000 | 0.110 | 0.000 | 0.002 | 0.000 | 0.001 | 0.001 | 0.000 | 0.000 | 0.006 | 0.017 | 0.004 | 0.002 | 0.011 | 0.001 | 0.000 | 56 | 1.99 |
| 0.2 | 0.001 | 0.286 | 0.000 | 0.003 | 0.001 | 0.002 | 0.002 | 0.001 | 0.001 | 0.014 | 0.042 | 0.011 | 0.005 | 0.017 | 0.003 | 0.000 | 92.7 | 3.1 |
| 0.4 | 0.001 | 0.387 | 0.000 | 0.004 | 0.001 | 0.003 | 0.002 | 0.001 | 0.002 | 0.015 | 0.046 | 0.013 | 0.007 | 0.014 | 0.003 | 0.000 | 107 | 3.29 |
| 0.6 | 0.001 | 0.453 | 0.000 | 0.004 | 0.001 | 0.003 | 0.002 | 0.001 | 0.001 | 0.009 | 0.027 | 0.010 | 0.008 | 0.007 | 0.002 | 0.001 | 97.4 | 2.59 |
| 0.8 | 0.001 | 0.542 | 0.000 | 0.004 | 0.001 | 0.003 | 0.003 | 0.001 | 0.002 | 0.004 | 0.011 | 0.008 | 0.009 | 0.004 | 0.002 | 0.001 | 82.3 | 1.75 |
| 1.0 | 0.001 | 0.603 | 0.000 | 0.005 | 0.001 | 0.004 | 0.004 | 0.001 | 0.002 | 0.001 | 0.004 | 0.013 | 0.010 | 0.003 | 0.002 | 0.001 | 74.6 | 1.31 |
| 1.2 | 0.001 | 0.627 | 0.000 | 0.007 | 0.001 | 0.005 | 0.004 | 0.001 | 0.002 | 0.001 | 0.004 | 0.018 | 0.010 | 0.003 | 0.004 | 0.002 | 69.5 | 1.17 |
| 1.4 | 0.001 | 0.461 | 0.000 | 0.007 | 0.001 | 0.004 | 0.002 | 0.001 | 0.002 | 0.001 | 0.003 | 0.015 | 0.007 | 0.001 | 0.005 | 0.002 | 58.9 | 1.04 |
| 1.6 | 0.001 | 0.251 | 0.000 | 0.004 | 0.001 | 0.002 | 0.001 | 0.000 | 0.001 | 0.000 | 0.002 | 0.010 | 0.003 | 0.001 | 0.004 | 0.001 | 48.4 | 0.863 |
| 1.8 | 0.001 | 0.335 | 0.000 | 0.008 | 0.001 | 0.004 | 0.002 | 0.001 | 0.001 | 0.000 | 0.003 | 0.019 | 0.003 | 0.001 | 0.002 | 0.001 | 49.2 | 0.809 |
| 2.0 | 0.001 | 0.506 | 0.000 | 0.018 | 0.002 | 0.006 | 0.003 | 0.001 | 0.002 | 0.000 | 0.004 | 0.030 | 0.004 | 0.002 | 0.003 | 0.001 | 57.4 | 0.895 |
| 2.2 | 0.001 | 0.465 | 0.000 | 0.029 | 0.002 | 0.006 | 0.003 | 0.001 | 0.002 | 0.000 | 0.004 | 0.028 | 0.004 | 0.001 | 0.004 | 0.001 | 61.3 | 0.958 |
| 2.4 | 0.001 | 0.307 | 0.000 | 0.073 | 0.001 | 0.005 | 0.002 | 0.002 | 0.002 | 0.000 | 0.004 | 0.018 | 0.002 | 0.000 | 0.006 | 0.001 | 62 | 0.929 |
| 2.6 | 0.001 | 0.120 | 0.000 | 0.228 | 0.001 | 0.006 | 0.002 | 0.004 | 0.001 | 0.000 | 0.002 | 0.007 | 0.001 | 0.000 | 0.004 | 0.000 | 68.2 | 0.901 |
| 2.8 | 0.001 | 0.042 | 0.000 | 0.423 | 0.002 | 0.009 | 0.003 | 0.004 | 0.003 | 0.000 | 0.003 | 0.002 | 0.000 | 0.002 | 0.002 | 0.000 | 77.8 | 0.964 |
| 3.0 | 0.001 | 0.040 | 0.000 | 0.432 | 0.002 | 0.007 | 0.003 | 0.003 | 0.006 | 0.000 | 0.005 | 0.001 | 0.000 | 0.004 | 0.003 | 0.000 | 74.7 | 0.957 |
| 3.2 | 0.001 | 0.018 | 0.000 | 0.240 | 0.001 | 0.003 | 0.002 | 0.001 | 0.007 | 0.000 | 0.003 | 0.001 | 0.000 | 0.002 | 0.002 | 0.000 | 52.9 | 0.701 |
| 3.4 | 0.000 | 0.003 | 0.000 | 0.099 | 0.001 | 0.001 | 0.001 | 0.000 | 0.005 | 0.000 | 0.000 | 0.000 | 0.000 | 0.000 | 0.000 | 0.000 | 28 | 0.383 |
| 3.6 | 0.000 | 0.001 | 0.000 | 0.022 | 0.000 | 0.000 | 0.000 | 0.000 | 0.001 | 0.000 | 0.000 | 0.000 | 0.000 | 0.000 | 0.000 | 0.000 | 17.9 | 0.366 |
| 3.8 | 0.001 | 0.010 | 0.000 | 0.002 | 0.000 | 0.000 | 0.000 | 0.000 | 0.000 | 0.000 | 0.006 | 0.000 | 0.000 | 0.002 | 0.000 | 0.000 | 35.8 | 1.01 |
| 4.0 | 0.005 | 0.073 | 0.000 | 0.006 | 0.000 | 0.001 | 0.000 | 0.000 | 0.000 | 0.001 | 0.044 | 0.001 | 0.000 | 0.008 | 0.001 | 0.000 | 84.9 | 2.42 |
| 4.2 | 0.011 | 0.166 | 0.000 | 0.009 | 0.000 | 0.003 | 0.001 | 0.000 | 0.001 | 0.003 | 0.103 | 0.003 | 0.000 | 0.012 | 0.002 | 0.000 | 143 | 3.96 |
| 4.4 | 0.015 | 0.198 | 0.000 | 0.006 | 0.001 | 0.003 | 0.001 | 0.001 | 0.001 | 0.003 | 0.120 | 0.003 | 0.000 | 0.010 | 0.002 | 0.001 | 182 | 4.88 |
| 4.6 | 0.019 | 0.209 | 0.000 | 0.003 | 0.001 | 0.003 | 0.001 | 0.001 | 0.001 | 0.002 | 0.121 | 0.003 | 0.000 | 0.007 | 0.001 | 0.001 | 207 | 5.32 |
| 4.8 | 0.027 | 0.260 | 0.000 | 0.002 | 0.001 | 0.004 | 0.001 | 0.003 | 0.001 | 0.001 | 0.144 | 0.004 | 0.000 | 0.004 | 0.001 | 0.001 | 234 | 5.78 |
| 5.0 | 0.033 | 0.315 | 0.000 | 0.001 | 0.001 | 0.006 | 0.001 | 0.003 | 0.003 | 0.001 | 0.175 | 0.004 | 0.000 | 0.003 | 0.002 | 0.001 | 250 | 6.06 |
| 5.2 | 0.028 | 0.281 | 0.000 | 0.001 | 0.001 | 0.004 | 0.001 | 0.002 | 0.004 | 0.001 | 0.156 | 0.003 | 0.000 | 0.002 | 0.002 | 0.001 | 229 | 5.54 |
| 5.4 | 0.019 | 0.207 | 0.000 | 0.000 | 0.000 | 0.003 | 0.001 | 0.001 | 0.003 | 0.001 | 0.114 | 0.003 | 0.000 | 0.002 | 0.003 | 0.001 | 169 | 4.13 |
| 5.6 | 0.008 | 0.087 | 0.000 | 0.000 | 0.000 | 0.001 | 0.000 | 0.000 | 0.001 | 0.000 | 0.048 | 0.001 | 0.000 | 0.001 | 0.002 | 0.001 | 93.5 | 2.32 |
| 5.8 | 0.001 | 0.012 | 0.000 | 0.000 | 0.000 | 0.000 | 0.000 | 0.000 | 0.000 | 0.000 | 0.007 | 0.000 | 0.000 | 0.000 | 0.000 | 0.000 | 35.3 | 0.89 |
| 6.0 | 0.000 | 0.000 | 0.000 | 0.000 | 0.000 | 0.000 | 0.000 | 0.000 | 0.000 | 0.000 | 0.000 | 0.000 | 0.000 | 0.000 | 0.000 | 0.000 | 8.42 | 0.215 |
| 6.6 | 0.000 | 0.001 | 0.000 | 0.000 | 0.000 | 0.000 | 0.000 | 0.000 | 0.000 | 0.000 | 0.000 | 0.000 | 0.000 | 0.002 | 0.000 | 0.000 | 14.7 | 0.902 |
| 6.8 | 0.001 | 0.013 | 0.000 | 0.000 | 0.000 | 0.000 | 0.000 | 0.000 | 0.000 | 0.001 | 0.006 | 0.000 | 0.000 | 0.026 | 0.000 | 0.000 | 37.8 | 2.32 |
| 7.0 | 0.003 | 0.034 | 0.000 | 0.001 | 0.000 | 0.001 | 0.000 | 0.000 | 0.000 | 0.003 | 0.015 | 0.001 | 0.000 | 0.067 | 0.000 | 0.000 | 54.9 | 3.36 |
| 7.2 | 0.002 | 0.020 | 0.000 | 0.001 | 0.000 | 0.000 | 0.000 | 0.000 | 0.000 | 0.002 | 0.009 | 0.001 | 0.000 | 0.039 | 0.000 | 0.000 | 44.6 | 2.72 |
| 7.4 | 0.000 | 0.003 | 0.000 | 0.000 | 0.000 | 0.000 | 0.000 | 0.000 | 0.000 | 0.000 | 0.001 | 0.000 | 0.000 | 0.005 | 0.000 | 0.000 | 20.3 | 1.24 |
| 9.6 | 0.003 | 0.001 | 0.000 | 0.000 | 0.000 | 0.001 | 0.000 | 0.000 | 0.000 | 0.004 | 0.000 | 0.000 | 0.000 | 0.000 | 0.000 | 0.000 | 52.8 | 2.23 |
| 9.8 | 0.032 | 0.015 | 0.000 | 0.000 | 0.000 | 0.009 | 0.000 | 0.001 | 0.000 | 0.048 | 0.001 | 0.000 | 0.000 | 0.000 | 0.000 | 0.000 | 153 | 6.45 |
| 10.0 | 0.097 | 0.044 | 0.000 | 0.000 | 0.000 | 0.028 | 0.000 | 0.001 | 0.001 | 0.146 | 0.004 | 0.000 | 0.000 | 0.001 | 0.000 | 0.001 | 274 | 11.6 |
| 10.2 | 0.116 | 0.053 | 0.000 | 0.000 | 0.000 | 0.035 | 0.000 | 0.002 | 0.001 | 0.174 | 0.005 | 0.000 | 0.000 | 0.002 | 0.001 | 0.001 | 320 | 13.5 |
| 10.4 | 0.079 | 0.038 | 0.000 | 0.000 | 0.000 | 0.023 | 0.000 | 0.001 | 0.001 | 0.120 | 0.003 | 0.000 | 0.000 | 0.003 | 0.001 | 0.001 | 253 | 10.7 |
| 10.6 | 0.029 | 0.014 | 0.000 | 0.000 | 0.000 | 0.008 | 0.000 | 0.000 | 0.000 | 0.044 | 0.001 | 0.000 | 0.000 | 0.001 | 0.000 | 0.000 | 137 | 5.8 |
| 10.8 | 0.003 | 0.002 | 0.000 | 0.000 | 0.000 | 0.001 | 0.000 | 0.000 | 0.000 | 0.005 | 0.000 | 0.000 | 0.000 | 0.000 | 0.000 | 0.000 | 60.8 | 2.2 |
| 11.0 | 0.000 | 0.000 | 0.000 | 0.000 | 0.000 | 0.010 | 0.000 | 0.000 | 0.000 | 0.000 | 0.000 | 0.000 | 0.000 | 0.000 | 0.000 | 0.000 | 82.2 | 1.35 |
| 11.2 | 0.001 | 0.001 | 0.000 | 0.001 | 0.000 | 0.160 | 0.000 | 0.000 | 0.000 | 0.002 | 0.000 | 0.000 | 0.000 | 0.000 | 0.000 | 0.000 | 243 | 3.11 |
| 11.4 | 0.005 | 0.006 | 0.001 | 0.001 | 0.000 | 0.611 | 0.000 | 0.000 | 0.000 | 0.008 | 0.001 | 0.000 | 0.000 | 0.000 | 0.000 | 0.000 | 542 | 6.81 |
| 11.6 | 0.006 | 0.007 | 0.001 | 0.001 | 0.000 | 1.082 | 0.000 | 0.000 | 0.000 | 0.010 | 0.001 | 0.000 | 0.000 | 0.000 | 0.000 | 0.000 | 904 | 11.2 |
| 11.8 | 0.005 | 0.007 | 0.001 | 0.001 | 0.000 | 1.633 | 0.000 | 0.000 | 0.000 | 0.010 | 0.001 | 0.000 | 0.000 | 0.000 | 0.000 | 0.000 | 1170 | 14.4 |
| 12.0 | 0.004 | 0.006 | 0.001 | 0.001 | 0.000 | 1.759 | 0.000 | 0.000 | 0.000 | 0.009 | 0.001 | 0.000 | 0.000 | 0.000 | 0.000 | 0.000 | 1130 | 13.8 |
| 12.2 | 0.002 | 0.003 | 0.001 | 0.001 | 0.000 | 0.886 | 0.000 | 0.000 | 0.000 | 0.005 | 0.000 | 0.000 | 0.000 | 0.000 | 0.000 | 0.000 | 749 | 9.1 |
| 12.4 | 0.000 | 0.000 | 0.000 | 0.000 | 0.000 | 0.126 | 0.000 | 0.000 | 0.000 | 0.001 | 0.000 | 0.000 | 0.000 | 0.000 | 0.000 | 0.000 | 313 | 3.79 |
| 12.6 | 0.000 | 0.000 | 0.000 | 0.000 | 0.000 | 0.004 | 0.000 | 0.000 | 0.000 | 0.000 | 0.000 | 0.000 | 0.000 | 0.000 | 0.000 | 0.000 | 78.3 | 0.949 |
| 15.0 | 0.000 | 0.000 | 0.000 | 0.000 | 0.000 | 0.000 | 0.000 | 0.000 | 0.000 | 0.000 | 0.000 | 0.000 | 0.000 | 0.000 | 0.000 | 0.014 | 450 | 17.9 |
| 15.2 | 0.004 | 0.001 | 0.000 | 0.000 | 0.000 | 0.000 | 0.000 | 0.000 | 0.000 | 0.000 | 0.001 | 0.000 | 0.000 | 0.000 | 0.000 | 0.237 | 1310 | 51.9 |
| 15.4 | 0.009 | 0.003 | 0.000 | 0.000 | 0.000 | 0.000 | 0.000 | 0.000 | 0.000 | 0.001 | 0.002 | 0.000 | 0.000 | 0.000 | 0.000 | 0.843 | 2110 | 83.8 |
| 15.6 | 0.005 | 0.002 | 0.000 | 0.000 | 0.000 | 0.000 | 0.000 | 0.000 | 0.000 | 0.001 | 0.001 | 0.000 | 0.000 | 0.000 | 0.000 | 0.634 | 1890 | 75.2 |
| 15.8 | 0.000 | 0.000 | 0.000 | 0.000 | 0.000 | 0.000 | 0.000 | 0.000 | 0.000 | 0.000 | 0.000 | 0.000 | 0.000 | 0.000 | 0.000 | 0.099 | 943 | 37.5 |
| 16.0 | 0.000 | 0.000 | 0.000 | 0.000 | 0.000 | 0.000 | 0.000 | 0.000 | 0.000 | 0.000 | 0.000 | 0.000 | 0.000 | 0.000 | 0.000 | 0.003 | 260 | 10.3 |
| 17.4 | 0.001 | 0.000 | 0.000 | 0.000 | 0.000 | 0.000 | 0.000 | 0.000 | 0.000 | 0.000 | 0.000 | 0.000 | 0.000 | 0.000 | 0.000 | 0.000 | 26 | 0.495 |
| 17.6 | 0.022 | 0.001 | 0.000 | 0.000 | 0.000 | 0.000 | 0.000 | 0.007 | 0.000 | 0.000 | 0.003 | 0.001 | 0.000 | 0.000 | 0.000 | 0.000 | 110 | 2.12 |
| 17.8 | 0.149 | 0.005 | 0.000 | 0.000 | 0.000 | 0.000 | 0.000 | 0.039 | 0.000 | 0.000 | 0.017 | 0.005 | 0.001 | 0.000 | 0.000 | 0.001 | 301 | 5.91 |
| 18.0 | 0.423 | 0.012 | 0.000 | 0.000 | 0.000 | 0.001 | 0.000 | 0.062 | 0.000 | 0.001 | 0.048 | 0.015 | 0.003 | 0.000 | 0.000 | 0.003 | 550 | 11.1 |
| 18.2 | 0.669 | 0.017 | 0.000 | 0.000 | 0.000 | 0.002 | 0.000 | 0.030 | 0.001 | 0.001 | 0.072 | 0.023 | 0.004 | 0.000 | 0.001 | 0.008 | 690 | 14.2 |
| 18.4 | 0.529 | 0.012 | 0.000 | 0.000 | 0.000 | 0.001 | 0.000 | 0.007 | 0.001 | 0.001 | 0.055 | 0.018 | 0.003 | 0.001 | 0.001 | 0.008 | 596 | 12.4 |
| 18.6 | 0.193 | 0.004 | 0.001 | 0.000 | 0.000 | 0.001 | 0.000 | 0.019 | 0.000 | 0.000 | 0.020 | 0.006 | 0.001 | 0.001 | 0.000 | 0.003 | 377 | 7.57 |
| 18.8 | 0.026 | 0.001 | 0.007 | 0.000 | 0.000 | 0.000 | 0.000 | 0.095 | 0.000 | 0.000 | 0.003 | 0.001 | 0.000 | 0.000 | 0.000 | 0.000 | 224 | 3.92 |
| 19.0 | 0.001 | 0.000 | 0.010 | 0.001 | 0.000 | 0.000 | 0.000 | 0.144 | 0.000 | 0.000 | 0.000 | 0.000 | 0.000 | 0.000 | 0.000 | 0.000 | 177 | 2.6 |
| 19.2 | 0.006 | 0.000 | 0.005 | 0.000 | 0.000 | 0.000 | 0.000 | 0.105 | 0.000 | 0.001 | 0.000 | 0.000 | 0.000 | 0.000 | 0.000 | 0.000 | 192 | 2.72 |
| 19.4 | 0.038 | 0.001 | 0.001 | 0.000 | 0.000 | 0.000 | 0.000 | 0.189 | 0.000 | 0.004 | 0.003 | 0.001 | 0.000 | 0.000 | 0.000 | 0.000 | 239 | 3.47 |
| 19.6 | 0.052 | 0.002 | 0.000 | 0.000 | 0.000 | 0.000 | 0.000 | 0.248 | 0.000 | 0.005 | 0.004 | 0.001 | 0.000 | 0.000 | 0.000 | 0.000 | 240 | 3.54 |
| 19.8 | 0.019 | 0.001 | 0.000 | 0.000 | 0.000 | 0.000 | 0.000 | 0.089 | 0.000 | 0.002 | 0.001 | 0.000 | 0.000 | 0.000 | 0.000 | 0.000 | 153 | 2.26 |
| 20.0 | 0.002 | 0.000 | 0.000 | 0.000 | 0.000 | 0.000 | 0.000 | 0.008 | 0.000 | 0.000 | 0.000 | 0.000 | 0.000 | 0.000 | 0.000 | 0.000 | 57.6 | 0.867 |
| 20.4 | 0.002 | 0.000 | 0.000 | 0.000 | 0.000 | 0.000 | 0.000 | 0.000 | 0.000 | 0.001 | 0.000 | 0.000 | 0.000 | 0.000 | 0.000 | 0.000 | 51.1 | 1.72 |
| 20.6 | 0.042 | 0.003 | 0.000 | 0.000 | 0.000 | 0.000 | 0.000 | 0.001 | 0.000 | 0.022 | 0.002 | 0.000 | 0.001 | 0.000 | 0.000 | 0.000 | 173 | 5.94 |
| 20.8 | 0.231 | 0.018 | 0.000 | 0.000 | 0.000 | 0.000 | 0.000 | 0.008 | 0.000 | 0.121 | 0.011 | 0.001 | 0.004 | 0.000 | 0.000 | 0.001 | 345 | 11.8 |
| 21.0 | 0.300 | 0.023 | 0.000 | 0.000 | 0.000 | 0.000 | 0.000 | 0.012 | 0.000 | 0.157 | 0.014 | 0.001 | 0.005 | 0.000 | 0.000 | 0.001 | 400 | 13.6 |
| 21.2 | 0.136 | 0.010 | 0.000 | 0.000 | 0.000 | 0.000 | 0.000 | 0.006 | 0.000 | 0.071 | 0.006 | 0.000 | 0.002 | 0.000 | 0.000 | 0.000 | 277 | 9.43 |
| 21.4 | 0.023 | 0.002 | 0.000 | 0.000 | 0.000 | 0.000 | 0.000 | 0.001 | 0.000 | 0.012 | 0.001 | 0.000 | 0.000 | 0.000 | 0.000 | 0.000 | 116 | 3.97 |
| 21.6 | 0.001 | 0.000 | 0.000 | 0.000 | 0.000 | 0.000 | 0.000 | 0.000 | 0.000 | 0.000 | 0.000 | 0.000 | 0.000 | 0.000 | 0.000 | 0.000 | 30.5 | 1.03 |
| 22.0 | 0.000 | 0.000 | 0.004 | 0.000 | 0.000 | 0.000 | 0.000 | 0.000 | 0.000 | 0.000 | 0.000 | 0.000 | 0.000 | 0.000 | 0.000 | 0.000 | 36 | 0.769 |
| 22.2 | 0.000 | 0.000 | 0.046 | 0.000 | 0.000 | 0.000 | 0.000 | 0.000 | 0.000 | 0.000 | 0.000 | 0.000 | 0.000 | 0.000 | 0.000 | 0.000 | 110 | 2.32 |
| 22.4 | 0.000 | 0.000 | 0.153 | 0.000 | 0.000 | 0.000 | 0.000 | 0.003 | 0.001 | 0.000 | 0.000 | 0.000 | 0.000 | 0.000 | 0.000 | 0.000 | 211 | 4.45 |
| 22.6 | 0.000 | 0.000 | 0.222 | 0.000 | 0.000 | 0.001 | 0.000 | 0.010 | 0.001 | 0.000 | 0.000 | 0.000 | 0.000 | 0.000 | 0.000 | 0.000 | 261 | 5.48 |
| 22.8 | 0.000 | 0.000 | 0.146 | 0.000 | 0.000 | 0.000 | 0.000 | 0.010 | 0.000 | 0.000 | 0.000 | 0.000 | 0.000 | 0.000 | 0.000 | 0.000 | 207 | 4.33 |
| 23.0 | 0.000 | 0.000 | 0.035 | 0.000 | 0.000 | 0.000 | 0.000 | 0.003 | 0.000 | 0.000 | 0.000 | 0.000 | 0.000 | 0.000 | 0.000 | 0.000 | 103 | 2.15 |
| 23.2 | 0.000 | 0.000 | 0.002 | 0.000 | 0.000 | 0.000 | 0.000 | 0.000 | 0.000 | 0.000 | 0.000 | 0.000 | 0.000 | 0.000 | 0.000 | 0.000 | 31.4 | 0.653 |
| 28.2 | 0.000 | 0.000 | 0.000 | 0.000 | 0.003 | 0.000 | 0.000 | 0.000 | 0.000 | 0.000 | 0.000 | 0.000 | 0.000 | 0.000 | 0.000 | 0.000 | 57.3 | 2.28 |
| 28.4 | 0.000 | 0.000 | 0.000 | 0.000 | 0.060 | 0.000 | 0.000 | 0.000 | 0.000 | 0.000 | 0.000 | 0.000 | 0.000 | 0.000 | 0.000 | 0.000 | 185 | 7.35 |
| 28.6 | 0.000 | 0.000 | 0.000 | 0.000 | 0.212 | 0.000 | 0.000 | 0.000 | 0.000 | 0.000 | 0.000 | 0.000 | 0.000 | 0.000 | 0.000 | 0.000 | 396 | 15.8 |
| 28.8 | 0.000 | 0.000 | 0.000 | 0.000 | 0.319 | 0.000 | 0.000 | 0.000 | 0.000 | 0.000 | 0.000 | 0.000 | 0.000 | 0.000 | 0.000 | 0.000 | 654 | 26 |
| 29.0 | 0.000 | 0.000 | 0.000 | 0.000 | 0.519 | 0.000 | 0.000 | 0.000 | 0.000 | 0.000 | 0.000 | 0.000 | 0.000 | 0.000 | 0.000 | 0.000 | 885 | 35.2 |
| 29.2 | 0.000 | 0.000 | 0.000 | 0.000 | 0.624 | 0.000 | 0.000 | 0.000 | 0.000 | 0.000 | 0.000 | 0.000 | 0.000 | 0.000 | 0.000 | 0.000 | 920 | 36.6 |
| 29.4 | 0.000 | 0.000 | 0.000 | 0.000 | 0.382 | 0.000 | 0.000 | 0.000 | 0.000 | 0.000 | 0.000 | 0.000 | 0.000 | 0.000 | 0.000 | 0.000 | 658 | 26.2 |
| 29.6 | 0.000 | 0.000 | 0.000 | 0.000 | 0.058 | 0.000 | 0.000 | 0.000 | 0.000 | 0.000 | 0.000 | 0.000 | 0.000 | 0.000 | 0.000 | 0.000 | 295 | 11.7 |
| 29.8 | 0.000 | 0.000 | 0.000 | 0.000 | 0.002 | 0.000 | 0.000 | 0.000 | 0.000 | 0.000 | 0.000 | 0.000 | 0.000 | 0.000 | 0.000 | 0.000 | 77.7 | 3.09 |

The peaks at 1.5 keV are below. A peak's place in LAK is the energy that has the same share of the electrons above it.

| Phase | Binding energy (eV) | In LAK (eV) | Height (b/eV per atom) | Made of |
| --- | --- | --- | --- | --- |
| F1-3 | 0.4 ± <0.1 | 0.4 | 107 | Se p 39%, O p 28%, Se s 15% |
| F1-3 | 2.9 ± 0.1 | 3.0 | 78.8 | F p 68% |
| F1-3 | 5.0 ± <0.1 | 5.0 | 250 | Se p 72%, O s 13% |
| F1-3 | 7.0 ± <0.1 | 7.0 | 54.9 | Pb s 66%, Se p 20% |
| F1-3 | 10.2 ± 0.1 | 10.3 | 320 | Se s 57%, O s 31% |
| F1-3 | 11.9 ± 0.2 | 12.1 | 1200 | K p 98% |
| F1-3 | 15.5 ± 0.2 | 15.7 | 2150 | Pb d 100% |
| F1-3 | 18.2 ± 0.5 | 18.7 | 690 | O s 81% |
| F1-3 | 19.5 ± 0.3 | 19.8 | 251 | Ca p 81%, O s 15% |
| F1-3 | 21.0 ± 0.4 | 21.4 | 400 | O s 58%, Se s 36% |
| F1-3 | 22.6 ± 0.7 | 23.3 | 261 | F s 96% |
| F1-3 | 29.1 ± 0.4 | 29.5 | 939 | K s 100% |

### K6CaPbSe4O12F2, polymorph F1, ordering F1-1

In r²SCAN, on a 4×4×2 mesh, the highest filled level is at 1.9167 eV. The settings and the last cycles are below, and then, as a sample of VASP's projections, those of the highest filled band at the first k-point. The atoms are 24 O, 4 F, 12 K, 2 Ca, 8 Se, 2 Pb, in that order.

```
ENCUT = 500
ISMEAR = 0
SIGMA = 0.03
METAGGA = R2SCAN
LORBIT = 1
RWIGS = 0.85 0.85 1.45 1.45 1.2 1.45

       N       E                     dE             d eps       ncg     rms          rms(c)
DAV:   7    -0.603718143809E+03    0.97563E-04   -0.17084E-04  9900   0.102E-01    0.711E-02
DAV:   8    -0.603718105836E+03    0.37973E-04   -0.11987E-04  8640   0.626E-02
   1 F= -.60371811E+03 E0= -.60371811E+03  d E =-.356406-124

band   190 # energy    1.75493034 # occ.  2.00000000
ion      s     py     pz     px    dxy    dyz    dz2    dxz  x2-y2  fy3x2   fxyz   fyz2    fz3   fxz2   fzx2    fx3    tot
    1  0.000  0.028  0.000  0.002  0.000  0.000  0.000  0.000  0.000  0.000  0.000  0.000  0.000  0.000  0.000  0.000  0.030
    2  0.000  0.009  0.001  0.010  0.000  0.000  0.000  0.000  0.000  0.000  0.000  0.000  0.000  0.000  0.000  0.000  0.019
    3  0.000  0.009  0.008  0.012  0.000  0.000  0.000  0.000  0.000  0.000  0.000  0.000  0.000  0.000  0.000  0.000  0.029
    4  0.000  0.000  0.014  0.000  0.000  0.000  0.000  0.000  0.000  0.000  0.000  0.000  0.000  0.000  0.000  0.000  0.015
    5  0.000  0.007  0.009  0.000  0.000  0.000  0.000  0.000  0.000  0.000  0.000  0.000  0.000  0.000  0.000  0.000  0.016
    6  0.000  0.003  0.000  0.003  0.000  0.000  0.000  0.000  0.000  0.000  0.000  0.000  0.000  0.000  0.000  0.000  0.006
    7  0.000  0.001  0.001  0.000  0.000  0.000  0.000  0.000  0.000  0.000  0.000  0.000  0.000  0.000  0.000  0.000  0.002
    8  0.000  0.000  0.000  0.000  0.000  0.000  0.000  0.000  0.000  0.000  0.000  0.000  0.000  0.000  0.000  0.000  0.000
    9  0.000  0.005  0.000  0.000  0.000  0.000  0.000  0.000  0.000  0.000  0.000  0.000  0.000  0.000  0.000  0.000  0.005
   10  0.000  0.008  0.000  0.001  0.000  0.000  0.000  0.000  0.000  0.000  0.000  0.000  0.000  0.000  0.000  0.000  0.009
   11  0.000  0.005  0.004  0.013  0.000  0.000  0.000  0.000  0.000  0.000  0.000  0.000  0.000  0.000  0.000  0.000  0.022
   12  0.000  0.008  0.001  0.000  0.000  0.000  0.000  0.000  0.000  0.000  0.000  0.000  0.000  0.000  0.000  0.000  0.009
   13  0.000  0.003  0.001  0.003  0.000  0.000  0.000  0.000  0.000  0.000  0.000  0.000  0.000  0.000  0.000  0.000  0.007
   14  0.000  0.001  0.023  0.000  0.000  0.000  0.000  0.000  0.000  0.000  0.000  0.000  0.000  0.000  0.000  0.000  0.025
   15  0.000  0.014  0.013  0.003  0.000  0.000  0.000  0.000  0.000  0.000  0.000  0.000  0.000  0.000  0.000  0.000  0.031
   16  0.000  0.039  0.001  0.019  0.000  0.000  0.000  0.000  0.000  0.000  0.000  0.000  0.000  0.000  0.000  0.000  0.060
   17  0.000  0.010  0.001  0.001  0.000  0.000  0.000  0.000  0.000  0.000  0.000  0.000  0.000  0.000  0.000  0.000  0.011
   18  0.000  0.067  0.001  0.002  0.000  0.000  0.000  0.000  0.000  0.000  0.000  0.000  0.000  0.000  0.000  0.000  0.070
   19  0.000  0.014  0.007  0.000  0.000  0.000  0.000  0.000  0.000  0.000  0.000  0.000  0.000  0.000  0.000  0.000  0.022
   20  0.000  0.014  0.001  0.001  0.000  0.000  0.000  0.000  0.000  0.000  0.000  0.000  0.000  0.000  0.000  0.000  0.016
   21  0.000  0.008  0.012  0.000  0.000  0.000  0.000  0.000  0.000  0.000  0.000  0.000  0.000  0.000  0.000  0.000  0.020
   22  0.000  0.001  0.000  0.001  0.000  0.000  0.000  0.000  0.000  0.000  0.000  0.000  0.000  0.000  0.000  0.000  0.002
   23  0.000  0.040  0.020  0.012  0.000  0.000  0.000  0.000  0.000  0.000  0.000  0.000  0.000  0.000  0.000  0.000  0.072
   24  0.000  0.005  0.000  0.000  0.000  0.000  0.000  0.000  0.000  0.000  0.000  0.000  0.000  0.000  0.000  0.000  0.006
   25  0.000  0.000  0.000  0.000  0.000  0.000  0.000  0.000  0.000  0.000  0.000  0.000  0.000  0.000  0.000  0.000  0.000
   26  0.000  0.001  0.001  0.000  0.000  0.000  0.000  0.000  0.000  0.000  0.000  0.000  0.000  0.000  0.000  0.000  0.002
   27  0.000  0.004  0.001  0.000  0.000  0.000  0.000  0.000  0.000  0.000  0.000  0.000  0.000  0.000  0.000  0.000  0.005
   28  0.000  0.000  0.000  0.000  0.000  0.000  0.000  0.000  0.000  0.000  0.000  0.000  0.000  0.000  0.000  0.000  0.000
   29  0.000  0.000  0.000  0.000  0.000  0.000  0.000  0.000  0.000  0.000  0.000  0.000  0.000  0.000  0.000  0.000  0.000
   30  0.000  0.000  0.000  0.000  0.000  0.000  0.000  0.000  0.000  0.000  0.000  0.000  0.000  0.000  0.000  0.000  0.001
   31  0.000  0.000  0.000  0.000  0.000  0.000  0.000  0.000  0.000  0.000  0.000  0.000  0.000  0.000  0.000  0.000  0.000
   32  0.000  0.000  0.000  0.000  0.000  0.000  0.000  0.000  0.000  0.000  0.000  0.000  0.000  0.000  0.000  0.000  0.000
   33  0.000  0.000  0.000  0.000  0.000  0.000  0.000  0.000  0.000  0.000  0.000  0.000  0.000  0.000  0.000  0.000  0.001
   34  0.000  0.000  0.000  0.000  0.000  0.000  0.000  0.000  0.000  0.000  0.000  0.000  0.000  0.000  0.000  0.000  0.000
   35  0.000  0.000  0.000  0.000  0.000  0.000  0.000  0.000  0.001  0.000  0.000  0.000  0.000  0.000  0.000  0.000  0.001
   36  0.000  0.000  0.000  0.000  0.000  0.000  0.000  0.000  0.000  0.000  0.000  0.000  0.000  0.000  0.000  0.000  0.001
   37  0.000  0.000  0.000  0.000  0.000  0.000  0.000  0.000  0.000  0.000  0.000  0.000  0.000  0.000  0.000  0.000  0.001
   38  0.000  0.000  0.000  0.000  0.000  0.000  0.000  0.000  0.000  0.000  0.000  0.000  0.000  0.000  0.000  0.000  0.001
   39  0.000  0.000  0.000  0.000  0.000  0.000  0.000  0.000  0.000  0.000  0.000  0.000  0.000  0.000  0.000  0.000  0.001
   40  0.000  0.001  0.000  0.000  0.001  0.001  0.000  0.000  0.000  0.000  0.000  0.000  0.000  0.000  0.000  0.000  0.002
   41  0.000  0.000  0.000  0.000  0.000  0.000  0.000  0.000  0.000  0.000  0.000  0.000  0.000  0.000  0.000  0.000  0.001
   42  0.001  0.000  0.000  0.000  0.004  0.001  0.001  0.000  0.001  0.000  0.000  0.000  0.000  0.000  0.000  0.000  0.009
   43  0.001  0.003  0.000  0.003  0.000  0.000  0.000  0.000  0.000  0.000  0.000  0.000  0.000  0.000  0.000  0.000  0.009
   44  0.005  0.011  0.001  0.003  0.001  0.000  0.000  0.000  0.002  0.000  0.000  0.000  0.000  0.001  0.000  0.000  0.026
   45  0.003  0.005  0.001  0.000  0.000  0.001  0.000  0.000  0.001  0.000  0.000  0.000  0.000  0.000  0.000  0.000  0.012
   46  0.000  0.000  0.000  0.000  0.000  0.000  0.000  0.000  0.000  0.000  0.000  0.000  0.000  0.000  0.000  0.000  0.001
   47  0.001  0.003  0.000  0.003  0.000  0.000  0.000  0.001  0.000  0.000  0.000  0.000  0.000  0.000  0.000  0.000  0.009
   48  0.001  0.002  0.000  0.001  0.000  0.000  0.000  0.000  0.000  0.000  0.000  0.000  0.000  0.000  0.000  0.000  0.005
   49  0.004  0.008  0.002  0.001  0.000  0.001  0.000  0.000  0.002  0.000  0.000  0.000  0.000  0.000  0.001  0.000  0.019
   50  0.016  0.035  0.002  0.007  0.003  0.001  0.002  0.000  0.004  0.000  0.001  0.000  0.000  0.002  0.000  0.000  0.074
   51  0.015  0.000  0.000  0.000  0.000  0.000  0.000  0.000  0.000  0.000  0.000  0.000  0.000  0.000  0.000  0.000  0.017
   52  0.026  0.001  0.001  0.000  0.000  0.000  0.000  0.000  0.000  0.000  0.000  0.000  0.000  0.000  0.000  0.000  0.029
tot    0.077  0.376  0.128  0.103  0.011  0.006  0.005  0.002  0.012  0.001  0.002  0.000  0.001  0.004  0.002  0.000  0.731
```

In LAK, on a 4×4×2 mesh, the highest filled level is at 1.9771 eV. The settings and the last cycles are below, and then, as a sample of VASP's projections, those of the highest filled band at the first k-point. The atoms are 24 O, 4 F, 12 K, 2 Ca, 8 Se, 2 Pb, in that order.

```
ENCUT = 500
ISMEAR = 0
SIGMA = 0.03
METAGGA = LAK
LORBIT = 1
RWIGS = 0.85 0.85 1.45 1.45 1.2 1.45

       N       E                     dE             d eps       ncg     rms          rms(c)
DAV:   6     0.312212239894E+01    0.28852E-03   -0.25520E-03 16000   0.193E-01    0.768E-02
DAV:   7     0.312211592399E+01   -0.64749E-05   -0.27058E-04 11050   0.870E-02
   1 F= 0.31221159E+01 E0= 0.31221159E+01  d E =-.205943-123

band   190 # energy    1.82420554 # occ.  2.00000000
ion      s     py     pz     px    dxy    dyz    dz2    dxz  x2-y2  fy3x2   fxyz   fyz2    fz3   fxz2   fzx2    fx3    tot
    1  0.000  0.027  0.000  0.002  0.000  0.000  0.000  0.000  0.000  0.000  0.000  0.000  0.000  0.000  0.000  0.000  0.029
    2  0.000  0.008  0.001  0.009  0.000  0.000  0.000  0.000  0.000  0.000  0.000  0.000  0.000  0.000  0.000  0.000  0.018
    3  0.000  0.010  0.007  0.012  0.000  0.000  0.000  0.000  0.000  0.000  0.000  0.000  0.000  0.000  0.000  0.000  0.029
    4  0.000  0.000  0.013  0.000  0.000  0.000  0.000  0.000  0.000  0.000  0.000  0.000  0.000  0.000  0.000  0.000  0.014
    5  0.000  0.007  0.009  0.000  0.000  0.000  0.000  0.000  0.000  0.000  0.000  0.000  0.000  0.000  0.000  0.000  0.017
    6  0.000  0.004  0.000  0.003  0.000  0.000  0.000  0.000  0.000  0.000  0.000  0.000  0.000  0.000  0.000  0.000  0.007
    7  0.000  0.001  0.001  0.000  0.000  0.000  0.000  0.000  0.000  0.000  0.000  0.000  0.000  0.000  0.000  0.000  0.002
    8  0.000  0.000  0.000  0.000  0.000  0.000  0.000  0.000  0.000  0.000  0.000  0.000  0.000  0.000  0.000  0.000  0.000
    9  0.000  0.005  0.000  0.000  0.000  0.000  0.000  0.000  0.000  0.000  0.000  0.000  0.000  0.000  0.000  0.000  0.005
   10  0.000  0.008  0.000  0.001  0.000  0.000  0.000  0.000  0.000  0.000  0.000  0.000  0.000  0.000  0.000  0.000  0.009
   11  0.000  0.006  0.003  0.014  0.000  0.000  0.000  0.000  0.000  0.000  0.000  0.000  0.000  0.000  0.000  0.000  0.023
   12  0.000  0.008  0.001  0.000  0.000  0.000  0.000  0.000  0.000  0.000  0.000  0.000  0.000  0.000  0.000  0.000  0.010
   13  0.000  0.003  0.001  0.003  0.000  0.000  0.000  0.000  0.000  0.000  0.000  0.000  0.000  0.000  0.000  0.000  0.008
   14  0.000  0.001  0.022  0.000  0.000  0.000  0.000  0.000  0.000  0.000  0.000  0.000  0.000  0.000  0.000  0.000  0.023
   15  0.000  0.014  0.011  0.004  0.000  0.000  0.000  0.000  0.000  0.000  0.000  0.000  0.000  0.000  0.000  0.000  0.029
   16  0.000  0.039  0.001  0.018  0.000  0.000  0.000  0.000  0.000  0.000  0.000  0.000  0.000  0.000  0.000  0.000  0.058
   17  0.000  0.010  0.001  0.001  0.000  0.000  0.000  0.000  0.000  0.000  0.000  0.000  0.000  0.000  0.000  0.000  0.012
   18  0.000  0.065  0.001  0.002  0.000  0.000  0.000  0.000  0.000  0.000  0.000  0.000  0.000  0.000  0.000  0.000  0.068
   19  0.000  0.015  0.007  0.000  0.000  0.000  0.000  0.000  0.000  0.000  0.000  0.000  0.000  0.000  0.000  0.000  0.022
   20  0.000  0.014  0.001  0.001  0.000  0.000  0.000  0.000  0.000  0.000  0.000  0.000  0.000  0.000  0.000  0.000  0.016
   21  0.000  0.008  0.012  0.000  0.000  0.000  0.000  0.000  0.000  0.000  0.000  0.000  0.000  0.000  0.000  0.000  0.020
   22  0.000  0.001  0.000  0.001  0.000  0.000  0.000  0.000  0.000  0.000  0.000  0.000  0.000  0.000  0.000  0.000  0.003
   23  0.000  0.039  0.018  0.012  0.000  0.000  0.000  0.000  0.000  0.000  0.000  0.000  0.000  0.000  0.000  0.000  0.069
   24  0.000  0.006  0.000  0.000  0.000  0.000  0.000  0.000  0.000  0.000  0.000  0.000  0.000  0.000  0.000  0.000  0.006
   25  0.000  0.000  0.000  0.000  0.000  0.000  0.000  0.000  0.000  0.000  0.000  0.000  0.000  0.000  0.000  0.000  0.000
   26  0.000  0.001  0.001  0.000  0.000  0.000  0.000  0.000  0.000  0.000  0.000  0.000  0.000  0.000  0.000  0.000  0.002
   27  0.000  0.004  0.001  0.000  0.000  0.000  0.000  0.000  0.000  0.000  0.000  0.000  0.000  0.000  0.000  0.000  0.005
   28  0.000  0.000  0.000  0.000  0.000  0.000  0.000  0.000  0.000  0.000  0.000  0.000  0.000  0.000  0.000  0.000  0.000
   29  0.000  0.000  0.000  0.000  0.000  0.000  0.000  0.000  0.000  0.000  0.000  0.000  0.000  0.000  0.000  0.000  0.000
   30  0.000  0.000  0.000  0.000  0.000  0.000  0.000  0.000  0.000  0.000  0.000  0.000  0.000  0.000  0.000  0.000  0.001
   31  0.000  0.000  0.000  0.000  0.000  0.000  0.000  0.000  0.000  0.000  0.000  0.000  0.000  0.000  0.000  0.000  0.000
   32  0.000  0.000  0.000  0.000  0.000  0.000  0.000  0.000  0.000  0.000  0.000  0.000  0.000  0.000  0.000  0.000  0.000
   33  0.000  0.000  0.000  0.000  0.000  0.000  0.000  0.000  0.000  0.000  0.000  0.000  0.000  0.000  0.000  0.000  0.001
   34  0.000  0.000  0.000  0.000  0.000  0.000  0.000  0.000  0.000  0.000  0.000  0.000  0.000  0.000  0.000  0.000  0.001
   35  0.000  0.000  0.000  0.000  0.000  0.000  0.000  0.000  0.001  0.000  0.000  0.000  0.000  0.000  0.000  0.000  0.001
   36  0.000  0.000  0.000  0.000  0.000  0.000  0.000  0.000  0.000  0.000  0.000  0.000  0.000  0.000  0.000  0.000  0.001
   37  0.000  0.000  0.000  0.000  0.000  0.000  0.000  0.000  0.000  0.000  0.000  0.000  0.000  0.000  0.000  0.000  0.001
   38  0.000  0.000  0.000  0.000  0.000  0.000  0.000  0.000  0.000  0.000  0.000  0.000  0.000  0.000  0.000  0.000  0.001
   39  0.000  0.000  0.000  0.000  0.000  0.000  0.000  0.000  0.000  0.000  0.000  0.000  0.000  0.000  0.000  0.000  0.001
   40  0.000  0.001  0.000  0.000  0.001  0.001  0.000  0.000  0.000  0.000  0.000  0.000  0.000  0.000  0.000  0.000  0.002
   41  0.000  0.000  0.000  0.000  0.000  0.000  0.000  0.000  0.000  0.000  0.000  0.000  0.000  0.000  0.000  0.000  0.001
   42  0.001  0.000  0.000  0.000  0.003  0.001  0.001  0.000  0.001  0.000  0.000  0.000  0.000  0.000  0.000  0.000  0.008
   43  0.001  0.003  0.000  0.004  0.001  0.000  0.000  0.000  0.000  0.000  0.000  0.000  0.000  0.000  0.000  0.000  0.010
   44  0.005  0.011  0.001  0.003  0.001  0.000  0.001  0.000  0.002  0.000  0.000  0.000  0.000  0.001  0.000  0.000  0.026
   45  0.003  0.005  0.001  0.000  0.000  0.001  0.000  0.000  0.001  0.000  0.000  0.000  0.000  0.000  0.000  0.000  0.013
   46  0.000  0.000  0.000  0.000  0.000  0.000  0.000  0.000  0.000  0.000  0.000  0.000  0.000  0.000  0.000  0.000  0.001
   47  0.001  0.003  0.000  0.003  0.000  0.000  0.000  0.001  0.000  0.000  0.000  0.000  0.000  0.000  0.000  0.000  0.010
   48  0.001  0.002  0.001  0.001  0.000  0.000  0.000  0.000  0.000  0.000  0.000  0.000  0.000  0.000  0.000  0.000  0.006
   49  0.004  0.009  0.002  0.001  0.000  0.001  0.000  0.000  0.002  0.000  0.000  0.000  0.000  0.000  0.001  0.000  0.020
   50  0.015  0.035  0.002  0.007  0.003  0.001  0.002  0.000  0.004  0.000  0.001  0.000  0.000  0.002  0.000  0.000  0.074
   51  0.014  0.000  0.000  0.000  0.000  0.000  0.000  0.000  0.000  0.000  0.000  0.000  0.000  0.000  0.000  0.000  0.015
   52  0.025  0.001  0.001  0.000  0.000  0.000  0.000  0.000  0.000  0.000  0.000  0.000  0.000  0.000  0.000  0.000  0.028
tot    0.075  0.379  0.121  0.104  0.011  0.006  0.005  0.002  0.013  0.001  0.002  0.000  0.001  0.004  0.002  0.000  0.726
```

The filled states of r²SCAN, per eV and atom, summed from VASP's projections with a Gaussian of standard deviation 0.15 eV, and the two spectra in barns per eV and atom, are below. Rows with next to no filled states are left out.

| Binding energy (eV) | O s | O p | F s | F p | K s | K p | K d | Ca p | Ca d | Se s | Se p | Se d | Se f | Pb s | Pb p | Pb d | At 1.5 keV | At 6 keV |
| --- | --- | --- | --- | --- | --- | --- | --- | --- | --- | --- | --- | --- | --- | --- | --- | --- | --- | --- |
| -0.4 | 0.000 | 0.001 | 0.000 | 0.000 | 0.000 | 0.000 | 0.000 | 0.000 | 0.000 | 0.000 | 0.000 | 0.000 | 0.000 | 0.000 | 0.000 | 0.000 | 5.17 | 0.203 |
| -0.2 | 0.000 | 0.015 | 0.000 | 0.000 | 0.000 | 0.000 | 0.000 | 0.000 | 0.000 | 0.001 | 0.002 | 0.001 | 0.000 | 0.002 | 0.000 | 0.000 | 21.5 | 0.803 |
| 0.0 | 0.000 | 0.107 | 0.000 | 0.002 | 0.000 | 0.001 | 0.001 | 0.000 | 0.000 | 0.005 | 0.016 | 0.004 | 0.002 | 0.011 | 0.001 | 0.000 | 55.3 | 1.96 |
| 0.2 | 0.001 | 0.283 | 0.000 | 0.003 | 0.001 | 0.002 | 0.002 | 0.001 | 0.001 | 0.014 | 0.042 | 0.011 | 0.005 | 0.017 | 0.002 | 0.000 | 92.4 | 3.09 |
| 0.4 | 0.001 | 0.391 | 0.000 | 0.004 | 0.001 | 0.003 | 0.002 | 0.001 | 0.002 | 0.015 | 0.046 | 0.013 | 0.007 | 0.014 | 0.003 | 0.000 | 108 | 3.31 |
| 0.6 | 0.001 | 0.459 | 0.000 | 0.004 | 0.001 | 0.003 | 0.002 | 0.001 | 0.001 | 0.009 | 0.027 | 0.010 | 0.008 | 0.007 | 0.002 | 0.001 | 97.9 | 2.61 |
| 0.8 | 0.001 | 0.537 | 0.000 | 0.004 | 0.001 | 0.003 | 0.003 | 0.001 | 0.002 | 0.004 | 0.011 | 0.008 | 0.009 | 0.004 | 0.002 | 0.001 | 82.3 | 1.76 |
| 1.0 | 0.001 | 0.601 | 0.000 | 0.005 | 0.001 | 0.004 | 0.004 | 0.001 | 0.002 | 0.001 | 0.004 | 0.013 | 0.010 | 0.003 | 0.002 | 0.001 | 74.2 | 1.3 |
| 1.2 | 0.001 | 0.624 | 0.000 | 0.007 | 0.001 | 0.005 | 0.004 | 0.001 | 0.002 | 0.001 | 0.004 | 0.018 | 0.010 | 0.002 | 0.004 | 0.002 | 69.1 | 1.16 |
| 1.4 | 0.001 | 0.459 | 0.000 | 0.007 | 0.001 | 0.004 | 0.002 | 0.001 | 0.002 | 0.001 | 0.003 | 0.015 | 0.007 | 0.001 | 0.005 | 0.002 | 58.9 | 1.04 |
| 1.6 | 0.001 | 0.254 | 0.000 | 0.005 | 0.001 | 0.002 | 0.001 | 0.000 | 0.001 | 0.000 | 0.002 | 0.010 | 0.003 | 0.001 | 0.004 | 0.001 | 48.6 | 0.87 |
| 1.8 | 0.001 | 0.336 | 0.000 | 0.008 | 0.001 | 0.003 | 0.002 | 0.001 | 0.001 | 0.000 | 0.003 | 0.019 | 0.003 | 0.001 | 0.003 | 0.001 | 49.4 | 0.814 |
| 2.0 | 0.001 | 0.508 | 0.000 | 0.018 | 0.002 | 0.006 | 0.003 | 0.001 | 0.002 | 0.000 | 0.004 | 0.030 | 0.004 | 0.002 | 0.003 | 0.001 | 57.4 | 0.895 |
| 2.2 | 0.001 | 0.465 | 0.000 | 0.029 | 0.002 | 0.006 | 0.003 | 0.001 | 0.002 | 0.000 | 0.004 | 0.028 | 0.004 | 0.001 | 0.004 | 0.001 | 61.3 | 0.957 |
| 2.4 | 0.001 | 0.308 | 0.000 | 0.074 | 0.001 | 0.005 | 0.002 | 0.002 | 0.002 | 0.000 | 0.004 | 0.018 | 0.002 | 0.000 | 0.006 | 0.001 | 61.9 | 0.927 |
| 2.6 | 0.001 | 0.121 | 0.000 | 0.228 | 0.001 | 0.006 | 0.002 | 0.004 | 0.001 | 0.000 | 0.002 | 0.007 | 0.001 | 0.000 | 0.004 | 0.000 | 67.8 | 0.894 |
| 2.8 | 0.001 | 0.042 | 0.000 | 0.416 | 0.002 | 0.009 | 0.003 | 0.004 | 0.003 | 0.000 | 0.003 | 0.002 | 0.000 | 0.002 | 0.002 | 0.000 | 77.3 | 0.955 |
| 3.0 | 0.001 | 0.039 | 0.000 | 0.433 | 0.002 | 0.007 | 0.003 | 0.003 | 0.006 | 0.000 | 0.005 | 0.001 | 0.000 | 0.004 | 0.003 | 0.000 | 74.6 | 0.955 |
| 3.2 | 0.001 | 0.019 | 0.000 | 0.243 | 0.001 | 0.003 | 0.002 | 0.001 | 0.006 | 0.000 | 0.003 | 0.001 | 0.000 | 0.002 | 0.002 | 0.000 | 53.3 | 0.708 |
| 3.4 | 0.000 | 0.003 | 0.000 | 0.100 | 0.001 | 0.001 | 0.001 | 0.000 | 0.005 | 0.000 | 0.001 | 0.000 | 0.000 | 0.000 | 0.000 | 0.000 | 28.3 | 0.39 |
| 3.6 | 0.000 | 0.001 | 0.000 | 0.023 | 0.000 | 0.000 | 0.000 | 0.000 | 0.001 | 0.000 | 0.000 | 0.000 | 0.000 | 0.000 | 0.000 | 0.000 | 18.1 | 0.367 |
| 3.8 | 0.001 | 0.010 | 0.000 | 0.002 | 0.000 | 0.000 | 0.000 | 0.000 | 0.000 | 0.000 | 0.006 | 0.000 | 0.000 | 0.002 | 0.000 | 0.000 | 35.9 | 1.01 |
| 4.0 | 0.005 | 0.073 | 0.000 | 0.006 | 0.000 | 0.001 | 0.000 | 0.000 | 0.000 | 0.001 | 0.045 | 0.001 | 0.000 | 0.008 | 0.001 | 0.000 | 85 | 2.42 |
| 4.2 | 0.011 | 0.166 | 0.000 | 0.009 | 0.000 | 0.003 | 0.001 | 0.000 | 0.001 | 0.003 | 0.103 | 0.003 | 0.000 | 0.012 | 0.002 | 0.000 | 143 | 3.96 |
| 4.4 | 0.015 | 0.197 | 0.000 | 0.006 | 0.001 | 0.003 | 0.001 | 0.001 | 0.001 | 0.003 | 0.120 | 0.003 | 0.000 | 0.010 | 0.002 | 0.001 | 182 | 4.87 |
| 4.6 | 0.019 | 0.207 | 0.000 | 0.003 | 0.001 | 0.003 | 0.001 | 0.001 | 0.001 | 0.002 | 0.120 | 0.003 | 0.000 | 0.007 | 0.001 | 0.001 | 206 | 5.29 |
| 4.8 | 0.026 | 0.259 | 0.000 | 0.002 | 0.001 | 0.004 | 0.001 | 0.003 | 0.001 | 0.001 | 0.144 | 0.004 | 0.000 | 0.004 | 0.001 | 0.001 | 233 | 5.76 |
| 5.0 | 0.033 | 0.315 | 0.000 | 0.001 | 0.001 | 0.006 | 0.001 | 0.003 | 0.003 | 0.001 | 0.175 | 0.004 | 0.000 | 0.003 | 0.002 | 0.001 | 250 | 6.06 |
| 5.2 | 0.029 | 0.283 | 0.000 | 0.001 | 0.001 | 0.004 | 0.001 | 0.002 | 0.004 | 0.001 | 0.157 | 0.003 | 0.000 | 0.002 | 0.002 | 0.001 | 229 | 5.56 |
| 5.4 | 0.019 | 0.208 | 0.000 | 0.000 | 0.000 | 0.003 | 0.001 | 0.001 | 0.003 | 0.001 | 0.114 | 0.003 | 0.000 | 0.002 | 0.003 | 0.001 | 169 | 4.15 |
| 5.6 | 0.008 | 0.087 | 0.000 | 0.000 | 0.000 | 0.001 | 0.000 | 0.000 | 0.001 | 0.000 | 0.048 | 0.001 | 0.000 | 0.001 | 0.002 | 0.001 | 93.8 | 2.33 |
| 5.8 | 0.001 | 0.012 | 0.000 | 0.000 | 0.000 | 0.000 | 0.000 | 0.000 | 0.000 | 0.000 | 0.007 | 0.000 | 0.000 | 0.000 | 0.000 | 0.000 | 35.4 | 0.891 |
| 6.0 | 0.000 | 0.000 | 0.000 | 0.000 | 0.000 | 0.000 | 0.000 | 0.000 | 0.000 | 0.000 | 0.000 | 0.000 | 0.000 | 0.000 | 0.000 | 0.000 | 8.44 | 0.215 |
| 6.6 | 0.000 | 0.001 | 0.000 | 0.000 | 0.000 | 0.000 | 0.000 | 0.000 | 0.000 | 0.000 | 0.000 | 0.000 | 0.000 | 0.002 | 0.000 | 0.000 | 14.5 | 0.892 |
| 6.8 | 0.001 | 0.013 | 0.000 | 0.000 | 0.000 | 0.000 | 0.000 | 0.000 | 0.000 | 0.001 | 0.005 | 0.000 | 0.000 | 0.026 | 0.000 | 0.000 | 37.6 | 2.31 |
| 7.0 | 0.003 | 0.034 | 0.000 | 0.001 | 0.000 | 0.001 | 0.000 | 0.000 | 0.000 | 0.003 | 0.015 | 0.001 | 0.000 | 0.067 | 0.000 | 0.000 | 54.8 | 3.36 |
| 7.2 | 0.002 | 0.020 | 0.000 | 0.001 | 0.000 | 0.000 | 0.000 | 0.000 | 0.000 | 0.002 | 0.009 | 0.001 | 0.000 | 0.040 | 0.000 | 0.000 | 44.8 | 2.74 |
| 7.4 | 0.000 | 0.003 | 0.000 | 0.000 | 0.000 | 0.000 | 0.000 | 0.000 | 0.000 | 0.000 | 0.001 | 0.000 | 0.000 | 0.005 | 0.000 | 0.000 | 20.5 | 1.25 |
| 9.6 | 0.003 | 0.001 | 0.000 | 0.000 | 0.000 | 0.001 | 0.000 | 0.000 | 0.000 | 0.004 | 0.000 | 0.000 | 0.000 | 0.000 | 0.000 | 0.000 | 52.4 | 2.21 |
| 9.8 | 0.032 | 0.014 | 0.000 | 0.000 | 0.000 | 0.009 | 0.000 | 0.001 | 0.000 | 0.047 | 0.001 | 0.000 | 0.000 | 0.000 | 0.000 | 0.000 | 152 | 6.41 |
| 10.0 | 0.097 | 0.044 | 0.000 | 0.000 | 0.000 | 0.028 | 0.000 | 0.001 | 0.001 | 0.145 | 0.004 | 0.000 | 0.000 | 0.001 | 0.000 | 0.001 | 273 | 11.5 |
| 10.2 | 0.115 | 0.053 | 0.000 | 0.000 | 0.000 | 0.035 | 0.000 | 0.002 | 0.001 | 0.173 | 0.005 | 0.000 | 0.000 | 0.002 | 0.001 | 0.001 | 319 | 13.5 |
| 10.4 | 0.080 | 0.038 | 0.000 | 0.000 | 0.000 | 0.023 | 0.000 | 0.001 | 0.001 | 0.120 | 0.003 | 0.000 | 0.000 | 0.003 | 0.000 | 0.001 | 254 | 10.7 |
| 10.6 | 0.030 | 0.015 | 0.000 | 0.000 | 0.000 | 0.008 | 0.000 | 0.000 | 0.000 | 0.045 | 0.001 | 0.000 | 0.000 | 0.001 | 0.000 | 0.000 | 139 | 5.86 |
| 10.8 | 0.003 | 0.002 | 0.000 | 0.000 | 0.000 | 0.001 | 0.000 | 0.000 | 0.000 | 0.005 | 0.000 | 0.000 | 0.000 | 0.000 | 0.000 | 0.000 | 61.8 | 2.25 |
| 11.0 | 0.000 | 0.000 | 0.000 | 0.000 | 0.000 | 0.010 | 0.000 | 0.000 | 0.000 | 0.000 | 0.000 | 0.000 | 0.000 | 0.000 | 0.000 | 0.000 | 81.6 | 1.36 |
| 11.2 | 0.001 | 0.001 | 0.000 | 0.001 | 0.000 | 0.159 | 0.000 | 0.000 | 0.000 | 0.002 | 0.000 | 0.000 | 0.000 | 0.000 | 0.000 | 0.000 | 238 | 3.07 |
| 11.4 | 0.005 | 0.006 | 0.001 | 0.001 | 0.000 | 0.594 | 0.000 | 0.000 | 0.000 | 0.008 | 0.001 | 0.000 | 0.000 | 0.000 | 0.000 | 0.000 | 532 | 6.7 |
| 11.6 | 0.006 | 0.007 | 0.001 | 0.001 | 0.000 | 1.063 | 0.000 | 0.000 | 0.000 | 0.010 | 0.001 | 0.000 | 0.000 | 0.000 | 0.000 | 0.000 | 892 | 11.1 |
| 11.8 | 0.005 | 0.007 | 0.001 | 0.001 | 0.000 | 1.614 | 0.000 | 0.000 | 0.000 | 0.010 | 0.001 | 0.000 | 0.000 | 0.000 | 0.000 | 0.000 | 1170 | 14.3 |
| 12.0 | 0.004 | 0.006 | 0.001 | 0.001 | 0.000 | 1.760 | 0.000 | 0.000 | 0.000 | 0.009 | 0.001 | 0.000 | 0.000 | 0.000 | 0.000 | 0.000 | 1140 | 13.9 |
| 12.2 | 0.002 | 0.003 | 0.001 | 0.001 | 0.000 | 0.928 | 0.000 | 0.000 | 0.000 | 0.005 | 0.000 | 0.000 | 0.000 | 0.000 | 0.000 | 0.000 | 764 | 9.27 |
| 12.4 | 0.000 | 0.000 | 0.000 | 0.000 | 0.000 | 0.139 | 0.000 | 0.000 | 0.000 | 0.001 | 0.000 | 0.000 | 0.000 | 0.000 | 0.000 | 0.000 | 325 | 3.94 |
| 12.6 | 0.000 | 0.000 | 0.000 | 0.000 | 0.000 | 0.005 | 0.000 | 0.000 | 0.000 | 0.000 | 0.000 | 0.000 | 0.000 | 0.000 | 0.000 | 0.000 | 82.9 | 1 |
| 15.0 | 0.000 | 0.000 | 0.000 | 0.000 | 0.000 | 0.000 | 0.000 | 0.000 | 0.000 | 0.000 | 0.000 | 0.000 | 0.000 | 0.000 | 0.000 | 0.011 | 423 | 16.8 |
| 15.2 | 0.003 | 0.001 | 0.000 | 0.000 | 0.000 | 0.000 | 0.000 | 0.000 | 0.000 | 0.000 | 0.001 | 0.000 | 0.000 | 0.000 | 0.000 | 0.215 | 1260 | 50.2 |
| 15.4 | 0.009 | 0.003 | 0.000 | 0.000 | 0.000 | 0.000 | 0.000 | 0.000 | 0.000 | 0.001 | 0.002 | 0.000 | 0.000 | 0.000 | 0.000 | 0.826 | 2100 | 83.2 |
| 15.6 | 0.005 | 0.002 | 0.000 | 0.000 | 0.000 | 0.000 | 0.000 | 0.000 | 0.000 | 0.001 | 0.001 | 0.000 | 0.000 | 0.000 | 0.000 | 0.664 | 1930 | 76.6 |
| 15.8 | 0.000 | 0.000 | 0.000 | 0.000 | 0.000 | 0.000 | 0.000 | 0.000 | 0.000 | 0.000 | 0.000 | 0.000 | 0.000 | 0.000 | 0.000 | 0.110 | 984 | 39.1 |
| 16.0 | 0.000 | 0.000 | 0.000 | 0.000 | 0.000 | 0.000 | 0.000 | 0.000 | 0.000 | 0.000 | 0.000 | 0.000 | 0.000 | 0.000 | 0.000 | 0.004 | 278 | 11 |
| 17.4 | 0.001 | 0.000 | 0.000 | 0.000 | 0.000 | 0.000 | 0.000 | 0.000 | 0.000 | 0.000 | 0.000 | 0.000 | 0.000 | 0.000 | 0.000 | 0.000 | 26.4 | 0.501 |
| 17.6 | 0.022 | 0.001 | 0.000 | 0.000 | 0.000 | 0.000 | 0.000 | 0.007 | 0.000 | 0.000 | 0.003 | 0.001 | 0.000 | 0.000 | 0.000 | 0.000 | 111 | 2.13 |
| 17.8 | 0.150 | 0.005 | 0.000 | 0.000 | 0.000 | 0.000 | 0.000 | 0.039 | 0.000 | 0.000 | 0.018 | 0.005 | 0.001 | 0.000 | 0.000 | 0.001 | 301 | 5.91 |
| 18.0 | 0.423 | 0.012 | 0.000 | 0.000 | 0.000 | 0.001 | 0.000 | 0.061 | 0.000 | 0.001 | 0.048 | 0.015 | 0.003 | 0.000 | 0.000 | 0.003 | 548 | 11 |
| 18.2 | 0.665 | 0.017 | 0.000 | 0.000 | 0.000 | 0.002 | 0.000 | 0.030 | 0.001 | 0.001 | 0.072 | 0.023 | 0.004 | 0.000 | 0.000 | 0.008 | 687 | 14.1 |
| 18.4 | 0.528 | 0.012 | 0.000 | 0.000 | 0.000 | 0.001 | 0.000 | 0.007 | 0.001 | 0.001 | 0.055 | 0.017 | 0.003 | 0.001 | 0.001 | 0.009 | 596 | 12.3 |
| 18.6 | 0.197 | 0.004 | 0.001 | 0.000 | 0.000 | 0.001 | 0.000 | 0.020 | 0.000 | 0.000 | 0.020 | 0.006 | 0.001 | 0.001 | 0.000 | 0.003 | 378 | 7.6 |
| 18.8 | 0.027 | 0.001 | 0.007 | 0.000 | 0.000 | 0.000 | 0.000 | 0.094 | 0.000 | 0.000 | 0.003 | 0.001 | 0.000 | 0.000 | 0.000 | 0.000 | 223 | 3.93 |
| 19.0 | 0.001 | 0.000 | 0.010 | 0.001 | 0.000 | 0.000 | 0.000 | 0.137 | 0.000 | 0.000 | 0.000 | 0.000 | 0.000 | 0.000 | 0.000 | 0.000 | 175 | 2.58 |
| 19.2 | 0.006 | 0.000 | 0.005 | 0.000 | 0.000 | 0.000 | 0.000 | 0.109 | 0.000 | 0.001 | 0.000 | 0.000 | 0.000 | 0.000 | 0.000 | 0.000 | 191 | 2.71 |
| 19.4 | 0.037 | 0.001 | 0.001 | 0.000 | 0.000 | 0.000 | 0.000 | 0.188 | 0.000 | 0.004 | 0.003 | 0.001 | 0.000 | 0.000 | 0.000 | 0.000 | 239 | 3.47 |
| 19.6 | 0.051 | 0.002 | 0.000 | 0.000 | 0.000 | 0.000 | 0.000 | 0.247 | 0.000 | 0.005 | 0.004 | 0.001 | 0.000 | 0.000 | 0.000 | 0.000 | 241 | 3.54 |
| 19.8 | 0.019 | 0.001 | 0.000 | 0.000 | 0.000 | 0.000 | 0.000 | 0.094 | 0.000 | 0.002 | 0.002 | 0.000 | 0.000 | 0.000 | 0.000 | 0.000 | 155 | 2.29 |
| 20.0 | 0.002 | 0.000 | 0.000 | 0.000 | 0.000 | 0.000 | 0.000 | 0.008 | 0.000 | 0.000 | 0.000 | 0.000 | 0.000 | 0.000 | 0.000 | 0.000 | 59.4 | 0.892 |
| 20.4 | 0.002 | 0.000 | 0.000 | 0.000 | 0.000 | 0.000 | 0.000 | 0.000 | 0.000 | 0.001 | 0.000 | 0.000 | 0.000 | 0.000 | 0.000 | 0.000 | 52 | 1.75 |
| 20.6 | 0.043 | 0.003 | 0.000 | 0.000 | 0.000 | 0.000 | 0.000 | 0.001 | 0.000 | 0.023 | 0.002 | 0.000 | 0.001 | 0.000 | 0.000 | 0.000 | 175 | 5.98 |
| 20.8 | 0.232 | 0.018 | 0.000 | 0.000 | 0.000 | 0.000 | 0.000 | 0.008 | 0.000 | 0.122 | 0.011 | 0.001 | 0.004 | 0.000 | 0.000 | 0.001 | 346 | 11.8 |
| 21.0 | 0.300 | 0.023 | 0.000 | 0.000 | 0.000 | 0.000 | 0.000 | 0.012 | 0.000 | 0.157 | 0.014 | 0.001 | 0.005 | 0.000 | 0.000 | 0.001 | 399 | 13.6 |
| 21.2 | 0.135 | 0.010 | 0.000 | 0.000 | 0.000 | 0.000 | 0.000 | 0.006 | 0.000 | 0.070 | 0.006 | 0.000 | 0.002 | 0.000 | 0.000 | 0.000 | 275 | 9.39 |
| 21.4 | 0.022 | 0.002 | 0.000 | 0.000 | 0.000 | 0.000 | 0.000 | 0.001 | 0.000 | 0.011 | 0.001 | 0.000 | 0.000 | 0.000 | 0.000 | 0.000 | 115 | 3.92 |
| 21.6 | 0.001 | 0.000 | 0.000 | 0.000 | 0.000 | 0.000 | 0.000 | 0.000 | 0.000 | 0.000 | 0.000 | 0.000 | 0.000 | 0.000 | 0.000 | 0.000 | 29.9 | 1.01 |
| 22.0 | 0.000 | 0.000 | 0.004 | 0.000 | 0.000 | 0.000 | 0.000 | 0.000 | 0.000 | 0.000 | 0.000 | 0.000 | 0.000 | 0.000 | 0.000 | 0.000 | 36.2 | 0.772 |
| 22.2 | 0.000 | 0.000 | 0.047 | 0.000 | 0.000 | 0.000 | 0.000 | 0.000 | 0.000 | 0.000 | 0.000 | 0.000 | 0.000 | 0.000 | 0.000 | 0.000 | 109 | 2.31 |
| 22.4 | 0.000 | 0.000 | 0.151 | 0.000 | 0.000 | 0.000 | 0.000 | 0.003 | 0.001 | 0.000 | 0.000 | 0.000 | 0.000 | 0.000 | 0.000 | 0.000 | 210 | 4.42 |
| 22.6 | 0.000 | 0.000 | 0.220 | 0.000 | 0.000 | 0.001 | 0.000 | 0.010 | 0.001 | 0.000 | 0.000 | 0.000 | 0.000 | 0.000 | 0.000 | 0.000 | 260 | 5.45 |
| 22.8 | 0.000 | 0.000 | 0.147 | 0.000 | 0.000 | 0.000 | 0.000 | 0.010 | 0.000 | 0.000 | 0.000 | 0.000 | 0.000 | 0.000 | 0.000 | 0.000 | 207 | 4.34 |
| 23.0 | 0.000 | 0.000 | 0.037 | 0.000 | 0.000 | 0.000 | 0.000 | 0.003 | 0.000 | 0.000 | 0.000 | 0.000 | 0.000 | 0.000 | 0.000 | 0.000 | 104 | 2.18 |
| 23.2 | 0.000 | 0.000 | 0.002 | 0.000 | 0.000 | 0.000 | 0.000 | 0.000 | 0.000 | 0.000 | 0.000 | 0.000 | 0.000 | 0.000 | 0.000 | 0.000 | 32.2 | 0.67 |
| 28.2 | 0.000 | 0.000 | 0.000 | 0.000 | 0.003 | 0.000 | 0.000 | 0.000 | 0.000 | 0.000 | 0.000 | 0.000 | 0.000 | 0.000 | 0.000 | 0.000 | 57.7 | 2.29 |
| 28.4 | 0.000 | 0.000 | 0.000 | 0.000 | 0.061 | 0.000 | 0.000 | 0.000 | 0.000 | 0.000 | 0.000 | 0.000 | 0.000 | 0.000 | 0.000 | 0.000 | 183 | 7.28 |
| 28.6 | 0.000 | 0.000 | 0.000 | 0.000 | 0.208 | 0.000 | 0.000 | 0.000 | 0.000 | 0.000 | 0.000 | 0.000 | 0.000 | 0.000 | 0.000 | 0.000 | 389 | 15.5 |
| 28.8 | 0.000 | 0.000 | 0.000 | 0.000 | 0.309 | 0.000 | 0.000 | 0.000 | 0.000 | 0.000 | 0.000 | 0.000 | 0.000 | 0.000 | 0.000 | 0.000 | 642 | 25.5 |
| 29.0 | 0.000 | 0.000 | 0.000 | 0.000 | 0.515 | 0.000 | 0.000 | 0.000 | 0.000 | 0.000 | 0.000 | 0.000 | 0.000 | 0.000 | 0.000 | 0.000 | 875 | 34.8 |
| 29.2 | 0.000 | 0.000 | 0.000 | 0.000 | 0.616 | 0.000 | 0.000 | 0.000 | 0.000 | 0.000 | 0.000 | 0.000 | 0.000 | 0.000 | 0.000 | 0.000 | 920 | 36.6 |
| 29.4 | 0.000 | 0.000 | 0.000 | 0.000 | 0.400 | 0.000 | 0.000 | 0.000 | 0.000 | 0.000 | 0.000 | 0.000 | 0.000 | 0.000 | 0.000 | 0.000 | 671 | 26.7 |
| 29.6 | 0.000 | 0.000 | 0.000 | 0.000 | 0.065 | 0.000 | 0.000 | 0.000 | 0.000 | 0.000 | 0.000 | 0.000 | 0.000 | 0.000 | 0.000 | 0.000 | 308 | 12.2 |
| 29.8 | 0.000 | 0.000 | 0.000 | 0.000 | 0.002 | 0.000 | 0.000 | 0.000 | 0.000 | 0.000 | 0.000 | 0.000 | 0.000 | 0.000 | 0.000 | 0.000 | 83.1 | 3.3 |

The peaks at 1.5 keV are below. A peak's place in LAK is the energy that has the same share of the electrons above it.

| Phase | Binding energy (eV) | In LAK (eV) | Height (b/eV per atom) | Made of |
| --- | --- | --- | --- | --- |
| F1-1 | 0.4 ± <0.1 | 0.4 | 108 | Se p 39%, O p 28%, Se s 15% |
| F1-1 | 2.9 ± 0.1 | 3.0 | 78.4 | F p 68% |
| F1-1 | 5.0 ± <0.1 | 5.0 | 250 | Se p 72%, O s 13% |
| F1-1 | 7.0 ± <0.1 | 7.0 | 54.8 | Pb s 67%, Se p 20% |
| F1-1 | 10.2 ± 0.1 | 10.3 | 319 | Se s 57%, O s 31% |
| F1-1 | 11.9 ± 0.2 | 12.1 | 1200 | K p 98% |
| F1-1 | 15.5 ± 0.2 | 15.7 | 2160 | Pb d 100% |
| F1-1 | 18.2 ± 0.5 | 18.7 | 687 | O s 81% |
| F1-1 | 19.5 ± 0.3 | 19.8 | 251 | Ca p 81%, O s 15% |
| F1-1 | 21.0 ± 0.4 | 21.4 | 399 | O s 58%, Se s 36% |
| F1-1 | 22.6 ± 0.7 | 23.3 | 260 | F s 96% |
| F1-1 | 29.1 ± 0.4 | 29.5 | 933 | K s 100% |

### K2SeO3, a competing phase

In r²SCAN, on a 5×5×4 mesh, the highest filled level is at 1.5942 eV. The settings and the last cycles are below, and then, as a sample of VASP's projections, those of the highest filled band at the first k-point. The atoms are 6 O, 4 K, 2 Se, in that order.

```
ENCUT = 500
ISMEAR = 0
SIGMA = 0.03
METAGGA = R2SCAN
LORBIT = 1
RWIGS = 0.85 1.45 1.2

       N       E                     dE             d eps       ncg     rms          rms(c)
DAV:   6    -0.117911389222E+03   -0.23164E-04   -0.67658E-05  2508   0.572E-02    0.345E-02
DAV:   7    -0.117911382561E+03    0.66606E-05   -0.45099E-05  2180   0.663E-02
   1 F= -.11791138E+03 E0= -.11791138E+03  d E =-.885386E-24

band    42 # energy    1.37934381 # occ.  2.00000000
ion      s     py     pz     px    dxy    dyz    dz2    dxz  x2-y2    tot
    1  0.000  0.012  0.075  0.001  0.000  0.000  0.000  0.000  0.000  0.087
    2  0.000  0.001  0.075  0.011  0.000  0.000  0.000  0.000  0.000  0.087
    3  0.000  0.006  0.075  0.006  0.000  0.000  0.000  0.000  0.000  0.087
    4  0.000  0.012  0.075  0.001  0.000  0.000  0.000  0.000  0.000  0.087
    5  0.000  0.006  0.075  0.006  0.000  0.000  0.000  0.000  0.000  0.087
    6  0.000  0.001  0.075  0.011  0.000  0.000  0.000  0.000  0.000  0.087
    7  0.000  0.000  0.002  0.000  0.000  0.000  0.000  0.000  0.000  0.002
    8  0.000  0.000  0.000  0.000  0.000  0.000  0.004  0.000  0.000  0.005
    9  0.000  0.000  0.003  0.000  0.000  0.000  0.000  0.000  0.000  0.003
   10  0.000  0.000  0.000  0.000  0.000  0.000  0.004  0.000  0.000  0.005
   11  0.014  0.000  0.048  0.000  0.000  0.000  0.013  0.000  0.000  0.075
   12  0.014  0.000  0.048  0.000  0.000  0.000  0.013  0.000  0.000  0.075
tot    0.028  0.036  0.550  0.036  0.000  0.000  0.035  0.000  0.000  0.686
```

In LAK, on a 5×5×4 mesh, the highest filled level is at 1.6315 eV. The settings and the last cycles are below, and then, as a sample of VASP's projections, those of the highest filled band at the first k-point. The atoms are 6 O, 4 K, 2 Se, in that order.

```
ENCUT = 500
ISMEAR = 0
SIGMA = 0.03
METAGGA = LAK
LORBIT = 1
RWIGS = 0.85 1.45 1.2

       N       E                     dE             d eps       ncg     rms          rms(c)
DAV:   7    -0.192309570933E+02   -0.15971E-04   -0.69538E-05  2516   0.614E-02    0.136E-02
DAV:   8    -0.192309559419E+02    0.11514E-05   -0.65897E-06  1732   0.313E-02
   1 F= -.19230956E+02 E0= -.19230956E+02  d E =-.867447E-24

band    42 # energy    1.41062927 # occ.  2.00000000
ion      s     py     pz     px    dxy    dyz    dz2    dxz  x2-y2    tot
    1  0.000  0.011  0.074  0.001  0.000  0.000  0.000  0.000  0.000  0.086
    2  0.000  0.001  0.074  0.010  0.000  0.000  0.000  0.000  0.000  0.086
    3  0.000  0.005  0.074  0.006  0.000  0.000  0.000  0.000  0.000  0.086
    4  0.000  0.011  0.074  0.001  0.000  0.000  0.000  0.000  0.000  0.086
    5  0.000  0.005  0.074  0.006  0.000  0.000  0.000  0.000  0.000  0.086
    6  0.000  0.001  0.074  0.010  0.000  0.000  0.000  0.000  0.000  0.086
    7  0.000  0.000  0.002  0.000  0.000  0.000  0.000  0.000  0.000  0.002
    8  0.000  0.000  0.000  0.000  0.000  0.000  0.004  0.000  0.000  0.005
    9  0.000  0.000  0.003  0.000  0.000  0.000  0.000  0.000  0.000  0.003
   10  0.000  0.000  0.000  0.000  0.000  0.000  0.004  0.000  0.000  0.005
   11  0.014  0.000  0.049  0.000  0.000  0.000  0.014  0.000  0.000  0.077
   12  0.014  0.000  0.049  0.000  0.000  0.000  0.014  0.000  0.000  0.077
tot    0.028  0.034  0.549  0.034  0.000  0.000  0.036  0.000  0.000  0.682
```

The filled states of r²SCAN, per eV and atom, summed from VASP's projections with a Gaussian of standard deviation 0.15 eV, and the two spectra in barns per eV and atom, are below. Rows with next to no filled states are left out.

| Binding energy (eV) | O s | O p | O d | K s | K p | K d | Se s | Se p | Se d | At 1.5 keV | At 6 keV |
| --- | --- | --- | --- | --- | --- | --- | --- | --- | --- | --- | --- |
| -0.2 | 0.000 | 0.013 | 0.000 | 0.000 | 0.000 | 0.000 | 0.001 | 0.002 | 0.001 | 22.4 | 0.604 |
| 0.0 | 0.000 | 0.130 | 0.000 | 0.000 | 0.002 | 0.002 | 0.007 | 0.022 | 0.006 | 62.1 | 1.65 |
| 0.2 | 0.001 | 0.396 | 0.000 | 0.002 | 0.007 | 0.005 | 0.020 | 0.063 | 0.018 | 105 | 2.64 |
| 0.4 | 0.001 | 0.573 | 0.000 | 0.003 | 0.008 | 0.006 | 0.016 | 0.050 | 0.015 | 114 | 2.56 |
| 0.6 | 0.000 | 0.679 | 0.000 | 0.003 | 0.007 | 0.006 | 0.005 | 0.014 | 0.006 | 94.1 | 1.63 |
| 0.8 | 0.000 | 0.561 | 0.000 | 0.001 | 0.007 | 0.005 | 0.001 | 0.003 | 0.012 | 76.2 | 0.859 |
| 1.0 | 0.000 | 0.874 | 0.000 | 0.001 | 0.013 | 0.010 | 0.000 | 0.001 | 0.028 | 69.2 | 0.553 |
| 1.2 | 0.000 | 0.648 | 0.000 | 0.003 | 0.009 | 0.008 | 0.000 | 0.000 | 0.023 | 55.8 | 0.419 |
| 1.4 | 0.000 | 0.215 | 0.000 | 0.002 | 0.002 | 0.002 | 0.000 | 0.000 | 0.008 | 38.4 | 0.309 |
| 1.6 | 0.000 | 0.173 | 0.000 | 0.001 | 0.003 | 0.002 | 0.000 | 0.001 | 0.010 | 39.7 | 0.336 |
| 1.8 | 0.000 | 0.684 | 0.001 | 0.003 | 0.013 | 0.008 | 0.000 | 0.003 | 0.042 | 58.1 | 0.502 |
| 2.0 | 0.000 | 0.841 | 0.001 | 0.005 | 0.015 | 0.009 | 0.000 | 0.004 | 0.052 | 61.7 | 0.549 |
| 2.2 | 0.000 | 0.275 | 0.000 | 0.002 | 0.004 | 0.003 | 0.000 | 0.001 | 0.017 | 38.8 | 0.358 |
| 2.4 | 0.000 | 0.022 | 0.000 | 0.000 | 0.000 | 0.000 | 0.000 | 0.000 | 0.001 | 14.1 | 0.134 |
| 3.8 | 0.000 | 0.001 | 0.000 | 0.000 | 0.000 | 0.000 | 0.000 | 0.001 | 0.000 | 17.7 | 0.433 |
| 4.0 | 0.001 | 0.026 | 0.000 | 0.000 | 0.001 | 0.000 | 0.001 | 0.020 | 0.000 | 65.5 | 1.59 |
| 4.2 | 0.006 | 0.137 | 0.001 | 0.001 | 0.005 | 0.002 | 0.003 | 0.104 | 0.002 | 160 | 3.83 |
| 4.4 | 0.017 | 0.269 | 0.003 | 0.001 | 0.011 | 0.003 | 0.003 | 0.189 | 0.004 | 290 | 6.8 |
| 4.6 | 0.049 | 0.495 | 0.005 | 0.002 | 0.020 | 0.004 | 0.002 | 0.294 | 0.006 | 413 | 9.55 |
| 4.8 | 0.075 | 0.677 | 0.006 | 0.003 | 0.022 | 0.007 | 0.001 | 0.380 | 0.007 | 432 | 9.89 |
| 5.0 | 0.038 | 0.334 | 0.003 | 0.003 | 0.008 | 0.004 | 0.000 | 0.185 | 0.004 | 296 | 6.77 |
| 5.2 | 0.005 | 0.047 | 0.000 | 0.001 | 0.001 | 0.001 | 0.000 | 0.026 | 0.001 | 125 | 2.85 |
| 5.4 | 0.000 | 0.002 | 0.000 | 0.000 | 0.000 | 0.000 | 0.000 | 0.001 | 0.000 | 31 | 0.71 |
| 9.4 | 0.003 | 0.001 | 0.000 | 0.000 | 0.001 | 0.000 | 0.004 | 0.000 | 0.000 | 75.5 | 3.07 |
| 9.6 | 0.043 | 0.017 | 0.001 | 0.000 | 0.021 | 0.000 | 0.062 | 0.002 | 0.000 | 226 | 9.21 |
| 9.8 | 0.161 | 0.064 | 0.002 | 0.000 | 0.067 | 0.001 | 0.231 | 0.008 | 0.000 | 386 | 15.8 |
| 10.0 | 0.154 | 0.064 | 0.002 | 0.001 | 0.053 | 0.001 | 0.223 | 0.007 | 0.000 | 378 | 15.6 |
| 10.2 | 0.039 | 0.016 | 0.001 | 0.000 | 0.011 | 0.000 | 0.056 | 0.002 | 0.000 | 212 | 8.8 |
| 10.4 | 0.002 | 0.001 | 0.000 | 0.000 | 0.001 | 0.000 | 0.004 | 0.000 | 0.000 | 68.9 | 2.86 |
| 10.8 | 0.000 | 0.000 | 0.000 | 0.000 | 0.001 | 0.000 | 0.000 | 0.000 | 0.000 | 24.4 | 0.332 |
| 11.0 | 0.000 | 0.000 | 0.000 | 0.000 | 0.025 | 0.000 | 0.000 | 0.000 | 0.000 | 122 | 1.47 |
| 11.2 | 0.001 | 0.001 | 0.000 | 0.000 | 0.260 | 0.000 | 0.001 | 0.000 | 0.000 | 411 | 4.95 |
| 11.4 | 0.004 | 0.007 | 0.000 | 0.000 | 1.087 | 0.000 | 0.004 | 0.002 | 0.000 | 899 | 10.9 |
| 11.6 | 0.009 | 0.014 | 0.000 | 0.000 | 1.935 | 0.000 | 0.012 | 0.003 | 0.000 | 1370 | 16.7 |
| 11.8 | 0.009 | 0.013 | 0.000 | 0.000 | 1.914 | 0.000 | 0.013 | 0.002 | 0.000 | 1620 | 19.8 |
| 12.0 | 0.009 | 0.015 | 0.000 | 0.000 | 2.425 | 0.000 | 0.017 | 0.003 | 0.000 | 1530 | 18.9 |
| 12.2 | 0.005 | 0.010 | 0.000 | 0.000 | 1.244 | 0.000 | 0.015 | 0.001 | 0.000 | 1030 | 12.8 |
| 12.4 | 0.001 | 0.002 | 0.000 | 0.000 | 0.156 | 0.000 | 0.003 | 0.000 | 0.000 | 433 | 5.46 |
| 12.6 | 0.000 | 0.000 | 0.000 | 0.000 | 0.004 | 0.000 | 0.000 | 0.000 | 0.000 | 107 | 1.36 |
| 17.6 | 0.008 | 0.000 | 0.000 | 0.000 | 0.000 | 0.000 | 0.000 | 0.001 | 0.000 | 151 | 3.03 |
| 17.8 | 0.214 | 0.005 | 0.000 | 0.000 | 0.001 | 0.000 | 0.000 | 0.024 | 0.007 | 485 | 9.78 |
| 18.0 | 1.054 | 0.026 | 0.001 | 0.001 | 0.007 | 0.001 | 0.000 | 0.117 | 0.036 | 847 | 17.1 |
| 18.2 | 0.897 | 0.022 | 0.001 | 0.001 | 0.007 | 0.001 | 0.000 | 0.099 | 0.031 | 801 | 16.1 |
| 18.4 | 0.132 | 0.003 | 0.000 | 0.000 | 0.001 | 0.000 | 0.000 | 0.015 | 0.005 | 410 | 8.26 |
| 18.6 | 0.003 | 0.000 | 0.000 | 0.000 | 0.000 | 0.000 | 0.000 | 0.000 | 0.000 | 114 | 2.29 |
| 20.4 | 0.018 | 0.002 | 0.000 | 0.000 | 0.000 | 0.000 | 0.010 | 0.001 | 0.000 | 159 | 5.59 |
| 20.6 | 0.213 | 0.018 | 0.001 | 0.000 | 0.001 | 0.000 | 0.117 | 0.010 | 0.001 | 373 | 13.1 |
| 20.8 | 0.418 | 0.036 | 0.003 | 0.001 | 0.002 | 0.000 | 0.230 | 0.019 | 0.001 | 472 | 16.5 |
| 21.0 | 0.140 | 0.012 | 0.001 | 0.000 | 0.001 | 0.000 | 0.077 | 0.007 | 0.000 | 322 | 11.3 |
| 21.2 | 0.008 | 0.001 | 0.000 | 0.000 | 0.000 | 0.000 | 0.004 | 0.000 | 0.000 | 119 | 4.18 |
| 28.4 | 0.000 | 0.000 | 0.000 | 0.028 | 0.000 | 0.000 | 0.000 | 0.000 | 0.000 | 272 | 10.8 |
| 28.6 | 0.000 | 0.000 | 0.000 | 0.335 | 0.000 | 0.000 | 0.000 | 0.000 | 0.000 | 709 | 28.2 |
| 28.8 | 0.000 | 0.000 | 0.000 | 0.802 | 0.000 | 0.000 | 0.000 | 0.000 | 0.000 | 1130 | 45.1 |
| 29.0 | 0.000 | 0.000 | 0.000 | 0.615 | 0.000 | 0.000 | 0.000 | 0.000 | 0.000 | 1310 | 51.9 |
| 29.2 | 0.000 | 0.000 | 0.000 | 0.844 | 0.000 | 0.000 | 0.000 | 0.000 | 0.000 | 1220 | 48.6 |
| 29.4 | 0.000 | 0.000 | 0.000 | 0.474 | 0.000 | 0.000 | 0.000 | 0.000 | 0.000 | 840 | 33.4 |
| 29.6 | 0.000 | 0.000 | 0.000 | 0.047 | 0.000 | 0.000 | 0.000 | 0.000 | 0.000 | 355 | 14.1 |
| 29.8 | 0.000 | 0.000 | 0.000 | 0.001 | 0.000 | 0.000 | 0.000 | 0.000 | 0.000 | 84.5 | 3.36 |

The peaks at 1.5 keV are below. A peak's place in LAK is the energy that has the same share of the electrons above it.

| Phase | Binding energy (eV) | In LAK (eV) | Height (b/eV per atom) | Made of |
| --- | --- | --- | --- | --- |
| K2SeO3 | 0.3 ± <0.1 | 0.3 | 115 | Se p 44%, O p 32%, Se s 16% |
| K2SeO3 | 1.9 ± <0.1 | 1.9 | 63.6 | O p 76%, K p 14% |
| K2SeO3 | 4.7 ± 0.1 | 4.8 | 443 | Se p 74%, O s 13% |
| K2SeO3 | 9.9 ± 0.1 | 10.0 | 409 | Se s 56%, O s 32% |
| K2SeO3 | 11.9 ± 0.1 | 12.0 | 1620 | K p 98% |
| K2SeO3 | 18.1 ± 0.5 | 18.6 | 889 | O s 89%, Se p 10% |
| K2SeO3 | 20.8 ± 0.4 | 21.2 | 472 | O s 58%, Se s 39% |
| K2SeO3 | 29.0 ± 0.4 | 29.4 | 1310 | K s 100% |

### PbSeO3, a competing phase

In r²SCAN, on a 6×5×5 mesh, the highest filled level is at 2.4934 eV. The settings and the last cycles are below, and then, as a sample of VASP's projections, those of the highest filled band at the first k-point. The atoms are 6 O, 2 Se, 2 Pb, in that order.

```
ENCUT = 500
ISMEAR = 0
SIGMA = 0.03
METAGGA = R2SCAN
LORBIT = 1
RWIGS = 0.85 1.2 1.45

       N       E                     dE             d eps       ncg     rms          rms(c)
DAV:   6    -0.188044138055E+03    0.41421E-04   -0.43815E-04  6432   0.133E-01    0.154E-02
DAV:   7    -0.188044128098E+03    0.99565E-05   -0.21368E-05  4152   0.590E-02
   1 F= -.18804413E+03 E0= -.18804413E+03  d E =-.578639E-81

band    40 # energy    1.78743707 # occ.  2.00000000
ion      s     py     pz     px    dxy    dyz    dz2    dxz  x2-y2  fy3x2   fxyz   fyz2    fz3   fxz2   fzx2    fx3    tot
    1  0.000  0.008  0.078  0.023  0.000  0.000  0.000  0.000  0.000  0.000  0.000  0.000  0.000  0.000  0.000  0.000  0.110
    2  0.000  0.008  0.078  0.023  0.000  0.000  0.000  0.000  0.000  0.000  0.000  0.000  0.000  0.000  0.000  0.000  0.110
    3  0.000  0.008  0.078  0.023  0.000  0.000  0.000  0.000  0.000  0.000  0.000  0.000  0.000  0.000  0.000  0.000  0.110
    4  0.000  0.008  0.078  0.023  0.000  0.000  0.000  0.000  0.000  0.000  0.000  0.000  0.000  0.000  0.000  0.000  0.110
    5  0.000  0.000  0.019  0.014  0.000  0.000  0.000  0.000  0.000  0.000  0.000  0.000  0.000  0.000  0.000  0.000  0.034
    6  0.000  0.000  0.019  0.014  0.000  0.000  0.000  0.000  0.000  0.000  0.000  0.000  0.000  0.000  0.000  0.000  0.034
    7  0.008  0.000  0.010  0.006  0.000  0.000  0.008  0.000  0.001  0.000  0.000  0.000  0.001  0.000  0.000  0.002  0.038
    8  0.008  0.000  0.010  0.006  0.000  0.000  0.008  0.000  0.001  0.000  0.000  0.000  0.001  0.000  0.000  0.002  0.038
    9  0.077  0.000  0.001  0.008  0.000  0.000  0.000  0.000  0.000  0.000  0.000  0.000  0.000  0.000  0.001  0.000  0.088
   10  0.077  0.000  0.001  0.008  0.000  0.000  0.000  0.000  0.000  0.000  0.000  0.000  0.000  0.000  0.001  0.000  0.088
tot    0.171  0.031  0.374  0.150  0.000  0.000  0.018  0.001  0.002  0.000  0.000  0.000  0.002  0.002  0.002  0.004  0.757
```

In LAK, on a 6×5×5 mesh, the highest filled level is at 2.6675 eV. The settings and the last cycles are below, and then, as a sample of VASP's projections, those of the highest filled band at the first k-point. The atoms are 6 O, 2 Se, 2 Pb, in that order.

```
ENCUT = 500
ISMEAR = 0
SIGMA = 0.03
METAGGA = LAK
LORBIT = 1
RWIGS = 0.85 1.2 1.45

       N       E                     dE             d eps       ncg     rms          rms(c)
DAV:   8     0.978991462576E+02    0.10429E-04   -0.12125E-05  3832   0.343E-02    0.261E-03
DAV:   9     0.978991483370E+02    0.20794E-05   -0.47176E-06  3626   0.342E-02
   1 F= 0.97899148E+02 E0= 0.97899148E+02  d E =-.199417-128

band    40 # energy    1.94132209 # occ.  2.00000000
ion      s     py     pz     px    dxy    dyz    dz2    dxz  x2-y2  fy3x2   fxyz   fyz2    fz3   fxz2   fzx2    fx3    tot
    1  0.000  0.007  0.080  0.024  0.000  0.000  0.000  0.000  0.000  0.000  0.000  0.000  0.000  0.000  0.000  0.000  0.111
    2  0.000  0.007  0.080  0.024  0.000  0.000  0.000  0.000  0.000  0.000  0.000  0.000  0.000  0.000  0.000  0.000  0.111
    3  0.000  0.007  0.080  0.024  0.000  0.000  0.000  0.000  0.000  0.000  0.000  0.000  0.000  0.000  0.000  0.000  0.111
    4  0.000  0.007  0.080  0.024  0.000  0.000  0.000  0.000  0.000  0.000  0.000  0.000  0.000  0.000  0.000  0.000  0.111
    5  0.000  0.000  0.014  0.015  0.000  0.000  0.000  0.000  0.000  0.000  0.000  0.000  0.000  0.000  0.000  0.000  0.030
    6  0.000  0.000  0.014  0.015  0.000  0.000  0.000  0.000  0.000  0.000  0.000  0.000  0.000  0.000  0.000  0.000  0.030
    7  0.009  0.000  0.011  0.007  0.000  0.000  0.009  0.001  0.001  0.000  0.000  0.000  0.001  0.000  0.000  0.002  0.041
    8  0.009  0.000  0.011  0.007  0.000  0.000  0.009  0.001  0.001  0.000  0.000  0.000  0.001  0.000  0.000  0.002  0.041
    9  0.073  0.000  0.001  0.008  0.000  0.000  0.000  0.000  0.000  0.000  0.000  0.000  0.000  0.000  0.001  0.000  0.084
   10  0.073  0.000  0.001  0.008  0.000  0.000  0.000  0.000  0.000  0.000  0.000  0.000  0.000  0.000  0.001  0.000  0.084
tot    0.165  0.027  0.372  0.157  0.000  0.000  0.018  0.002  0.002  0.000  0.000  0.000  0.002  0.002  0.002  0.004  0.754
```

The filled states of r²SCAN, per eV and atom, summed from VASP's projections with a Gaussian of standard deviation 0.15 eV, and the two spectra in barns per eV and atom, are below. Rows with next to no filled states are left out.

| Binding energy (eV) | O s | O p | Se s | Se p | Se d | Se f | Pb s | Pb p | Pb d | At 1.5 keV | At 6 keV |
| --- | --- | --- | --- | --- | --- | --- | --- | --- | --- | --- | --- |
| -0.2 | 0.000 | 0.005 | 0.000 | 0.001 | 0.000 | 0.000 | 0.001 | 0.000 | 0.000 | 9.99 | 0.51 |
| 0.0 | 0.000 | 0.038 | 0.002 | 0.004 | 0.002 | 0.001 | 0.010 | 0.001 | 0.000 | 29.1 | 1.49 |
| 0.2 | 0.001 | 0.108 | 0.006 | 0.010 | 0.004 | 0.002 | 0.028 | 0.002 | 0.000 | 61.9 | 3.14 |
| 0.4 | 0.001 | 0.228 | 0.008 | 0.018 | 0.009 | 0.004 | 0.055 | 0.005 | 0.001 | 101 | 5.03 |
| 0.6 | 0.002 | 0.350 | 0.011 | 0.028 | 0.014 | 0.006 | 0.072 | 0.007 | 0.001 | 130 | 6.15 |
| 0.8 | 0.002 | 0.379 | 0.011 | 0.033 | 0.013 | 0.006 | 0.053 | 0.006 | 0.002 | 139 | 5.97 |
| 1.0 | 0.001 | 0.468 | 0.009 | 0.034 | 0.011 | 0.007 | 0.031 | 0.006 | 0.002 | 136 | 5.17 |
| 1.2 | 0.002 | 0.598 | 0.007 | 0.028 | 0.011 | 0.009 | 0.027 | 0.006 | 0.004 | 135 | 4.6 |
| 1.4 | 0.002 | 0.683 | 0.004 | 0.020 | 0.014 | 0.011 | 0.027 | 0.008 | 0.005 | 134 | 4.34 |
| 1.6 | 0.002 | 0.674 | 0.003 | 0.014 | 0.016 | 0.010 | 0.021 | 0.011 | 0.007 | 131 | 4.17 |
| 1.8 | 0.003 | 0.613 | 0.003 | 0.014 | 0.018 | 0.009 | 0.016 | 0.015 | 0.008 | 123 | 3.98 |
| 2.0 | 0.002 | 0.496 | 0.002 | 0.015 | 0.016 | 0.007 | 0.017 | 0.016 | 0.006 | 107 | 3.59 |
| 2.2 | 0.002 | 0.307 | 0.001 | 0.011 | 0.012 | 0.004 | 0.011 | 0.012 | 0.003 | 88.7 | 3.05 |
| 2.4 | 0.002 | 0.325 | 0.001 | 0.011 | 0.014 | 0.004 | 0.008 | 0.016 | 0.003 | 81.1 | 2.78 |
| 2.6 | 0.003 | 0.396 | 0.001 | 0.012 | 0.018 | 0.005 | 0.006 | 0.021 | 0.003 | 83 | 2.82 |
| 2.8 | 0.003 | 0.404 | 0.001 | 0.010 | 0.020 | 0.004 | 0.005 | 0.023 | 0.003 | 83.7 | 2.87 |
| 3.0 | 0.003 | 0.387 | 0.001 | 0.010 | 0.021 | 0.004 | 0.005 | 0.025 | 0.003 | 77.3 | 2.72 |
| 3.2 | 0.002 | 0.267 | 0.001 | 0.008 | 0.014 | 0.003 | 0.006 | 0.019 | 0.002 | 62.6 | 2.29 |
| 3.4 | 0.001 | 0.154 | 0.000 | 0.005 | 0.008 | 0.001 | 0.004 | 0.013 | 0.001 | 45.8 | 1.74 |
| 3.6 | 0.001 | 0.093 | 0.000 | 0.006 | 0.005 | 0.001 | 0.003 | 0.008 | 0.001 | 37.2 | 1.45 |
| 3.8 | 0.001 | 0.045 | 0.001 | 0.014 | 0.002 | 0.000 | 0.009 | 0.003 | 0.000 | 43.4 | 1.7 |
| 4.0 | 0.002 | 0.048 | 0.002 | 0.028 | 0.001 | 0.000 | 0.017 | 0.001 | 0.000 | 65.4 | 2.49 |
| 4.2 | 0.005 | 0.082 | 0.003 | 0.048 | 0.002 | 0.000 | 0.023 | 0.002 | 0.001 | 99.9 | 3.59 |
| 4.4 | 0.009 | 0.137 | 0.004 | 0.076 | 0.003 | 0.000 | 0.024 | 0.004 | 0.001 | 138 | 4.69 |
| 4.6 | 0.014 | 0.191 | 0.005 | 0.102 | 0.004 | 0.000 | 0.023 | 0.005 | 0.002 | 164 | 5.33 |
| 4.8 | 0.015 | 0.179 | 0.004 | 0.091 | 0.004 | 0.000 | 0.020 | 0.005 | 0.002 | 169 | 5.26 |
| 5.0 | 0.017 | 0.171 | 0.002 | 0.083 | 0.004 | 0.000 | 0.015 | 0.004 | 0.002 | 167 | 4.97 |
| 5.2 | 0.021 | 0.195 | 0.001 | 0.093 | 0.004 | 0.000 | 0.010 | 0.003 | 0.002 | 182 | 5.26 |
| 5.4 | 0.027 | 0.236 | 0.001 | 0.116 | 0.004 | 0.000 | 0.022 | 0.004 | 0.002 | 217 | 6.4 |
| 5.6 | 0.034 | 0.267 | 0.002 | 0.138 | 0.004 | 0.000 | 0.035 | 0.005 | 0.003 | 258 | 7.79 |
| 5.8 | 0.036 | 0.306 | 0.001 | 0.164 | 0.004 | 0.000 | 0.034 | 0.008 | 0.004 | 279 | 8.47 |
| 6.0 | 0.032 | 0.292 | 0.001 | 0.163 | 0.004 | 0.000 | 0.028 | 0.010 | 0.004 | 252 | 7.78 |
| 6.2 | 0.017 | 0.157 | 0.001 | 0.089 | 0.002 | 0.000 | 0.026 | 0.005 | 0.002 | 180 | 6.02 |
| 6.4 | 0.006 | 0.045 | 0.002 | 0.024 | 0.001 | 0.000 | 0.032 | 0.001 | 0.000 | 115 | 4.87 |
| 6.6 | 0.004 | 0.030 | 0.002 | 0.014 | 0.001 | 0.000 | 0.055 | 0.001 | 0.000 | 103 | 5.76 |
| 6.8 | 0.006 | 0.053 | 0.004 | 0.023 | 0.002 | 0.001 | 0.112 | 0.001 | 0.000 | 132 | 8.2 |
| 7.0 | 0.006 | 0.067 | 0.003 | 0.024 | 0.003 | 0.001 | 0.147 | 0.001 | 0.001 | 162 | 10.4 |
| 7.2 | 0.005 | 0.077 | 0.002 | 0.022 | 0.003 | 0.001 | 0.172 | 0.001 | 0.001 | 167 | 10.9 |
| 7.4 | 0.004 | 0.063 | 0.001 | 0.020 | 0.002 | 0.000 | 0.138 | 0.001 | 0.000 | 138 | 9.06 |
| 7.6 | 0.002 | 0.033 | 0.001 | 0.013 | 0.001 | 0.000 | 0.069 | 0.000 | 0.000 | 87 | 5.64 |
| 7.8 | 0.000 | 0.009 | 0.000 | 0.004 | 0.000 | 0.000 | 0.018 | 0.000 | 0.000 | 39.4 | 2.51 |
| 8.0 | 0.000 | 0.001 | 0.000 | 0.000 | 0.000 | 0.000 | 0.002 | 0.000 | 0.000 | 12.1 | 0.762 |
| 10.2 | 0.003 | 0.001 | 0.004 | 0.000 | 0.000 | 0.000 | 0.000 | 0.000 | 0.000 | 39.1 | 1.77 |
| 10.4 | 0.024 | 0.011 | 0.037 | 0.001 | 0.000 | 0.000 | 0.001 | 0.000 | 0.001 | 115 | 5.2 |
| 10.6 | 0.070 | 0.033 | 0.111 | 0.003 | 0.000 | 0.000 | 0.002 | 0.001 | 0.002 | 227 | 10.3 |
| 10.8 | 0.101 | 0.050 | 0.165 | 0.004 | 0.000 | 0.000 | 0.004 | 0.001 | 0.003 | 331 | 15.1 |
| 11.0 | 0.126 | 0.065 | 0.210 | 0.006 | 0.000 | 0.000 | 0.008 | 0.002 | 0.003 | 368 | 16.8 |
| 11.2 | 0.098 | 0.051 | 0.165 | 0.004 | 0.000 | 0.000 | 0.008 | 0.001 | 0.002 | 300 | 13.8 |
| 11.4 | 0.036 | 0.019 | 0.060 | 0.002 | 0.000 | 0.000 | 0.003 | 0.000 | 0.001 | 168 | 7.74 |
| 11.6 | 0.005 | 0.003 | 0.008 | 0.000 | 0.000 | 0.000 | 0.001 | 0.000 | 0.000 | 61.4 | 2.83 |
| 11.8 | 0.000 | 0.000 | 0.000 | 0.000 | 0.000 | 0.000 | 0.000 | 0.000 | 0.000 | 14.1 | 0.651 |
| 15.2 | 0.000 | 0.000 | 0.000 | 0.000 | 0.000 | 0.000 | 0.000 | 0.000 | 0.005 | 864 | 34.3 |
| 15.4 | 0.003 | 0.001 | 0.000 | 0.000 | 0.000 | 0.000 | 0.000 | 0.000 | 0.231 | 3700 | 147 |
| 15.6 | 0.018 | 0.005 | 0.003 | 0.003 | 0.001 | 0.000 | 0.000 | 0.000 | 2.341 | 8770 | 348 |
| 15.8 | 0.023 | 0.008 | 0.004 | 0.004 | 0.001 | 0.000 | 0.000 | 0.000 | 4.881 | 11500 | 456 |
| 16.0 | 0.006 | 0.003 | 0.001 | 0.001 | 0.000 | 0.000 | 0.000 | 0.000 | 1.998 | 8260 | 328 |
| 16.2 | 0.000 | 0.000 | 0.000 | 0.000 | 0.000 | 0.000 | 0.000 | 0.000 | 0.153 | 3260 | 130 |
| 16.4 | 0.000 | 0.000 | 0.000 | 0.000 | 0.000 | 0.000 | 0.000 | 0.000 | 0.002 | 707 | 28.1 |
| 18.4 | 0.018 | 0.000 | 0.000 | 0.002 | 0.001 | 0.000 | 0.000 | 0.000 | 0.000 | 180 | 3.89 |
| 18.6 | 0.274 | 0.007 | 0.000 | 0.029 | 0.009 | 0.002 | 0.000 | 0.000 | 0.006 | 544 | 11.8 |
| 18.8 | 0.988 | 0.025 | 0.002 | 0.104 | 0.033 | 0.006 | 0.001 | 0.002 | 0.022 | 956 | 20.7 |
| 19.0 | 1.062 | 0.025 | 0.001 | 0.108 | 0.035 | 0.007 | 0.003 | 0.002 | 0.024 | 992 | 21.5 |
| 19.2 | 0.362 | 0.008 | 0.000 | 0.036 | 0.012 | 0.002 | 0.001 | 0.001 | 0.008 | 609 | 13.2 |
| 19.4 | 0.031 | 0.001 | 0.000 | 0.003 | 0.001 | 0.000 | 0.000 | 0.000 | 0.001 | 219 | 4.75 |
| 19.6 | 0.001 | 0.000 | 0.000 | 0.000 | 0.000 | 0.000 | 0.000 | 0.000 | 0.000 | 45.7 | 0.991 |
| 21.0 | 0.001 | 0.000 | 0.001 | 0.000 | 0.000 | 0.000 | 0.000 | 0.000 | 0.000 | 60.3 | 2.09 |
| 21.2 | 0.046 | 0.004 | 0.023 | 0.002 | 0.000 | 0.001 | 0.000 | 0.000 | 0.000 | 224 | 7.74 |
| 21.4 | 0.307 | 0.025 | 0.158 | 0.015 | 0.001 | 0.005 | 0.001 | 0.001 | 0.002 | 464 | 16.1 |
| 21.6 | 0.446 | 0.036 | 0.231 | 0.022 | 0.001 | 0.007 | 0.001 | 0.001 | 0.003 | 540 | 18.7 |
| 21.8 | 0.155 | 0.012 | 0.080 | 0.007 | 0.000 | 0.002 | 0.001 | 0.000 | 0.001 | 355 | 12.3 |
| 22.0 | 0.014 | 0.001 | 0.007 | 0.001 | 0.000 | 0.000 | 0.000 | 0.000 | 0.000 | 133 | 4.6 |

The peaks at 1.5 keV are below. A peak's place in LAK is the energy that has the same share of the electrons above it.

| Phase | Binding energy (eV) | In LAK (eV) | Height (b/eV per atom) | Made of |
| --- | --- | --- | --- | --- |
| PbSeO3 | 0.8 ± <0.1 | 0.8 | 139 | Pb s 31%, Se p 25%, O p 23% |
| PbSeO3 | 5.8 ± <0.1 | 5.8 | 279 | Se p 62%, O s 13% |
| PbSeO3 | 7.1 ± <0.1 | 7.1 | 169 | Pb s 75%, Se p 15% |
| PbSeO3 | 11.0 ± 0.1 | 11.1 | 368 | Se s 62%, O s 31% |
| PbSeO3 | 15.8 ± 0.2 | 16.0 | 11500 | Pb d 100% |
| PbSeO3 | 18.9 ± 0.5 | 19.4 | 1040 | O s 84% |
| PbSeO3 | 21.6 ± 0.4 | 22.0 | 540 | O s 59%, Se s 37% |

### CaF2, a competing phase

In r²SCAN, on a 9×9×9 mesh, the highest filled level is at 0.6296 eV. The settings and the last cycles are below, and then, as a sample of VASP's projections, those of the highest filled band at the first k-point. The atoms are 2 F, 1 Ca, in that order.

```
ENCUT = 500
ISMEAR = 0
SIGMA = 0.03
METAGGA = R2SCAN
LORBIT = 1
RWIGS = 0.85 1.45

       N       E                     dE             d eps       ncg     rms          rms(c)
DAV:   6    -0.309323965713E+02   -0.59013E-05   -0.95190E-06  2320   0.335E-02    0.976E-03
DAV:   7    -0.309323948264E+02    0.17448E-05   -0.46877E-06  1360   0.330E-02
   1 F= -.30932395E+02 E0= -.30932395E+02  d E =-.104496E-36

band    12 # energy    0.38476482 # occ.  2.00000000
ion      s     py     pz     px    dxy    dyz    dz2    dxz  x2-y2    tot
    1  0.000  0.119  0.066  0.211  0.000  0.000  0.000  0.000  0.000  0.396
    2  0.000  0.119  0.066  0.211  0.000  0.000  0.000  0.000  0.000  0.396
    3  0.000  0.004  0.002  0.006  0.000  0.000  0.000  0.000  0.000  0.012
tot    0.000  0.242  0.135  0.428  0.000  0.000  0.000  0.000  0.000  0.804
```

In LAK, on a 9×9×9 mesh, the highest filled level is at 0.6464 eV. The settings and the last cycles are below, and then, as a sample of VASP's projections, those of the highest filled band at the first k-point. The atoms are 2 F, 1 Ca, in that order.

```
ENCUT = 500
ISMEAR = 0
SIGMA = 0.03
METAGGA = LAK
LORBIT = 1
RWIGS = 0.85 1.45

       N       E                     dE             d eps       ncg     rms          rms(c)
DAV:   7    -0.185770268829E+02    0.55417E-05   -0.36630E-06  1496   0.299E-02    0.597E-03
DAV:   8    -0.185770277384E+02   -0.85548E-06   -0.10047E-06  1200   0.117E-02
   1 F= -.18577028E+02 E0= -.18577028E+02  d E =-.419144E-51

band    12 # energy    0.39763716 # occ.  2.00000000
ion      s     py     pz     px    dxy    dyz    dz2    dxz  x2-y2    tot
    1  0.000  0.066  0.264  0.066  0.000  0.000  0.000  0.000  0.000  0.396
    2  0.000  0.066  0.264  0.066  0.000  0.000  0.000  0.000  0.000  0.396
    3  0.000  0.002  0.008  0.002  0.000  0.000  0.000  0.000  0.000  0.012
tot    0.000  0.133  0.536  0.134  0.000  0.000  0.000  0.000  0.000  0.804
```

The filled states of r²SCAN, per eV and atom, summed from VASP's projections with a Gaussian of standard deviation 0.15 eV, and the two spectra in barns per eV and atom, are below. Rows with next to no filled states are left out.

| Binding energy (eV) | F s | F p | Ca s | Ca p | Ca d | At 1.5 keV | At 6 keV |
| --- | --- | --- | --- | --- | --- | --- | --- |
| -0.4 | 0.000 | 0.002 | 0.000 | 0.000 | 0.000 | 7.3 | 0.0411 |
| -0.2 | 0.000 | 0.051 | 0.000 | 0.000 | 0.000 | 34.7 | 0.197 |
| 0.0 | 0.000 | 0.449 | 0.000 | 0.002 | 0.006 | 102 | 0.589 |
| 0.2 | 0.001 | 1.467 | 0.001 | 0.013 | 0.027 | 190 | 1.12 |
| 0.4 | 0.001 | 1.843 | 0.001 | 0.021 | 0.037 | 239 | 1.44 |
| 0.6 | 0.001 | 1.405 | 0.002 | 0.021 | 0.028 | 227 | 1.42 |
| 0.8 | 0.002 | 1.102 | 0.003 | 0.022 | 0.023 | 192 | 1.27 |
| 1.0 | 0.002 | 0.923 | 0.004 | 0.019 | 0.021 | 166 | 1.18 |
| 1.2 | 0.002 | 0.807 | 0.007 | 0.016 | 0.024 | 163 | 1.26 |
| 1.4 | 0.002 | 1.031 | 0.012 | 0.021 | 0.037 | 185 | 1.5 |
| 1.6 | 0.002 | 1.245 | 0.015 | 0.030 | 0.050 | 219 | 1.8 |
| 1.8 | 0.002 | 1.486 | 0.018 | 0.041 | 0.066 | 235 | 1.95 |
| 2.0 | 0.001 | 1.334 | 0.016 | 0.037 | 0.069 | 209 | 1.78 |
| 2.2 | 0.001 | 0.745 | 0.016 | 0.019 | 0.036 | 146 | 1.35 |
| 2.4 | 0.000 | 0.323 | 0.014 | 0.006 | 0.011 | 82.1 | 0.872 |
| 2.6 | 0.000 | 0.153 | 0.008 | 0.002 | 0.005 | 39.4 | 0.484 |
| 2.8 | 0.000 | 0.044 | 0.003 | 0.000 | 0.002 | 15.9 | 0.214 |
| 3.0 | 0.000 | 0.004 | 0.000 | 0.000 | 0.000 | 4.76 | 0.0672 |
| 16.2 | 0.000 | 0.000 | 0.000 | 0.003 | 0.000 | 83.7 | 1.13 |
| 16.4 | 0.009 | 0.000 | 0.000 | 0.079 | 0.000 | 362 | 4.86 |
| 16.6 | 0.062 | 0.001 | 0.000 | 0.605 | 0.000 | 990 | 13.2 |
| 16.8 | 0.133 | 0.004 | 0.000 | 1.557 | 0.001 | 1860 | 24.4 |
| 17.0 | 0.101 | 0.009 | 0.000 | 2.364 | 0.001 | 2570 | 33.1 |
| 17.2 | 0.040 | 0.014 | 0.000 | 3.092 | 0.000 | 2560 | 32.5 |
| 17.4 | 0.007 | 0.007 | 0.000 | 1.346 | 0.000 | 1670 | 21 |
| 17.6 | 0.000 | 0.001 | 0.000 | 0.124 | 0.000 | 651 | 8.16 |
| 17.8 | 0.000 | 0.000 | 0.000 | 0.002 | 0.000 | 145 | 1.82 |
| 20.0 | 0.005 | 0.000 | 0.000 | 0.000 | 0.000 | 70.4 | 1.49 |
| 20.2 | 0.074 | 0.000 | 0.000 | 0.000 | 0.000 | 263 | 5.56 |
| 20.4 | 0.357 | 0.000 | 0.000 | 0.004 | 0.002 | 649 | 13.7 |
| 20.6 | 0.791 | 0.000 | 0.001 | 0.020 | 0.007 | 1130 | 23.7 |
| 20.8 | 0.999 | 0.000 | 0.001 | 0.046 | 0.008 | 1530 | 32 |
| 21.0 | 1.128 | 0.000 | 0.004 | 0.097 | 0.006 | 1740 | 36.2 |
| 21.2 | 1.272 | 0.000 | 0.006 | 0.133 | 0.003 | 1570 | 32.5 |
| 21.4 | 0.486 | 0.000 | 0.003 | 0.055 | 0.001 | 965 | 19.9 |
| 21.6 | 0.046 | 0.000 | 0.000 | 0.006 | 0.000 | 363 | 7.48 |
| 21.8 | 0.001 | 0.000 | 0.000 | 0.000 | 0.000 | 79.3 | 1.63 |

The peaks at 1.5 keV are below. A peak's place in LAK is the energy that has the same share of the electrons above it.

| Phase | Binding energy (eV) | In LAK (eV) | Height (b/eV per atom) | Made of |
| --- | --- | --- | --- | --- |
| CaF2 | 0.4 ± <0.1 | 0.4 | 239 | F p 94% |
| CaF2 | 1.8 ± <0.1 | 1.8 | 235 | F p 83% |
| CaF2 | 17.1 ± 0.2 | 17.3 | 2690 | Ca p 96% |
| CaF2 | 21.0 ± 0.6 | 21.6 | 1740 | F s 94% |

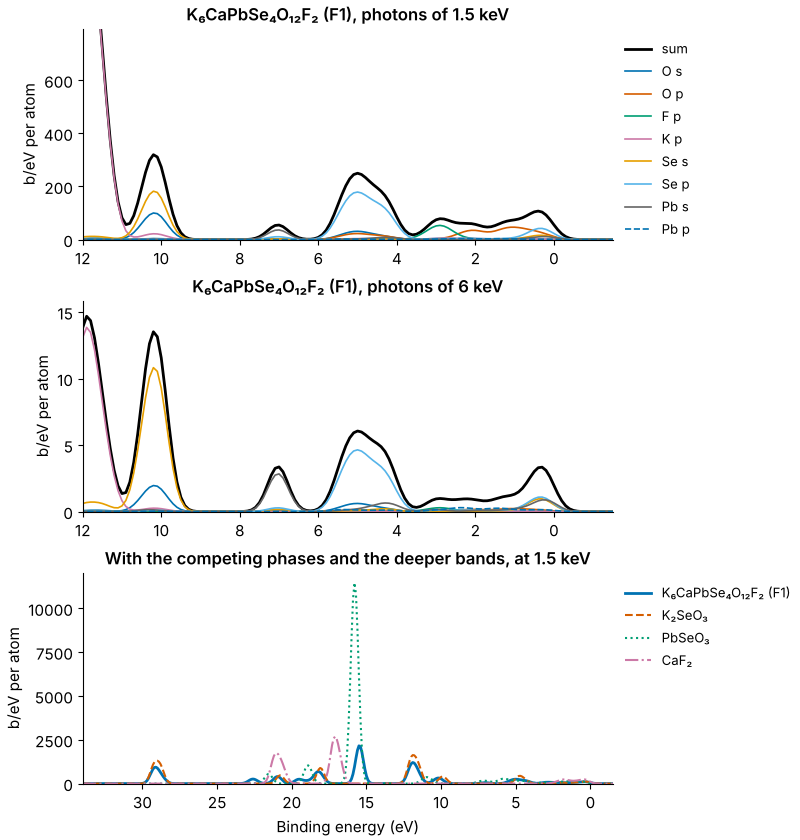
The valence photoemission of K6CaPbSe4O12F2 (F1) in r²SCAN without spin–orbit coupling, by orbital at two photon energies, and beside its competing phases. Each crystal's energies are counted from its own valence top, or Fermi level if it has no gap, and lines are drawn 0.6 eV wide. The first two panels are scaled to the upper band, so a deeper peak may run off them.

### Wall times

Each is the whole time from the start to the converged result. Like runs can differ several times over from one machine to another.

```
VASP, r²SCAN, valence states, K6CaPbSe4O12F2 (F1-3), 52 atoms, 500 eV, 4×4×2 k-points: 8.4 min on 60 virtual CPU cores (AMD EPYC)
VASP, LAK, valence states, K6CaPbSe4O12F2 (F1-3), 52 atoms, 500 eV, 4×4×2 k-points: 11.1 min on 60 virtual CPU cores (AMD EPYC)
VASP, r²SCAN, valence states, K6CaPbSe4O12F2 (F1-1), 52 atoms, 500 eV, 4×4×2 k-points: 11.1 min on 60 virtual CPU cores (AMD EPYC)
VASP, LAK, valence states, K6CaPbSe4O12F2 (F1-1), 52 atoms, 500 eV, 4×4×2 k-points: 7.8 min on 60 virtual CPU cores (Intel(R) Xeon(R) Processor)
VASP, r²SCAN, valence states, K2SeO3, 12 atoms, 500 eV, 5×5×4 k-points: 1.1 min on 16 virtual CPU cores (Intel(R) Xeon(R) Processor @ 2.80GHz)
VASP, LAK, valence states, K2SeO3, 12 atoms, 500 eV, 5×5×4 k-points: 0.73 min on 16 virtual CPU cores (AMD EPYC)
VASP, r²SCAN, valence states, PbSeO3, 10 atoms, 500 eV, 6×5×5 k-points: 1.1 min on 16 virtual CPU cores (Intel(R) Xeon(R) Processor @ 2.80GHz)
VASP, LAK, valence states, PbSeO3, 10 atoms, 500 eV, 6×5×5 k-points: 1.3 min on 16 virtual CPU cores (Intel(R) Xeon(R) Processor @ 2.80GHz)
VASP, r²SCAN, valence states, CaF2, 3 atoms, 500 eV, 9×9×9 k-points: 0.53 min on 16 virtual CPU cores (Intel(R) Xeon(R) Processor @ 2.80GHz)
VASP, LAK, valence states, CaF2, 3 atoms, 500 eV, 9×9×9 k-points: 0.28 min on 16 virtual CPU cores (Intel(R) Xeon(R) Processor)
```

## X-ray absorption at the K edges of K6CaPbSe4O12F2, polymorph F1

At a K edge an X-ray lifts a 1s electron into the empty states that have p character at the same atom. The edge's place follows the atom's charge, and its shape the neighbours' arrangement, so it is a fingerprint of the site that needs no long-range order. An electron-loss spectrum at small angles has the same shape.

The hole pulls those states down, so it is put in. For each absorbing site a supercell is converged in r²SCAN at a cutoff of 450 eV, with the atoms held and one electron taken from that atom's 1s shell. With that density held, many more bands are found on a mesh at least as fine, and VASP sums the dipole transitions into the imaginary permittivity ε₂. It prints that multiplied by the factor CH_AMPLIFICATION, and the cross-section is σ = ωε₂V/c, with V the supercell's volume.

A transition's energy is the cost of making the hole, plus the empty level's own energy, which in a metal is counted from the Fermi level. That holds a constant of the absorber's PAW file, so only differences between crystals have meaning. The absorbing atom can have a fuller PAW file than the others, with its hole or without, so one supercell's energy and count of electrons can differ from one absorbing element to the next. The holes are made on sites that are picked to differ in the ground state's core levels and in neighbours, and each stands for the sites that are most like it in both. Quadrupole transitions, spin–orbit coupling, vibrations, multiplets and the hole's lifetime are left out.

Orderings of polymorph F1: F1-3, P1, 52 atoms, standing for orderings with 70% of the polymorph's weight at 300 K; F1-1, P1, 52 atoms, standing for orderings with 26% of the polymorph's weight at 300 K.

For reference, K2SeO3, PbSeO3 and CaF2 are relaxed in the same way and put through the same calculation. They made up the lowest mixture of competing phases at 0 K in the learned potential of the structure search. DFT may favour another mixture, so a sample that split could hold other phases, with other spectra.

### K6CaPbSe4O12F2, polymorph F1, ordering F1-3

Within 0.02 Å its space group is P1, and its cell of 52 atoms has these vectors in Å, which fix x, y and z: a₁ = (7.3379, 0.0105, 0.0204); a₂ = (2.2564, 8.4396, -0.0023); a₃ = (2.3812, 2.7890, 14.2409). Each atom's number in VASP's tables for this cell (a supercell has its own), its site and its fractional coordinates are:

(This output is printed above, under “Field gradients at the nuclei of K6CaPbSe4O12F2, polymorph F1”.)

(This table is printed above, under “NMR shieldings of K6CaPbSe4O12F2, polymorph F1”.)

Its holes are made in a supercell of 104 atoms, in which a hole's images lie at least 9.8 Å away. The electron leaves the cell, whose charge a uniform background cancels.

With this electronic permittivity, from r²SCAN for independent particles, the images' energy is 0.516 eV.

```
  frequency dependent      REAL DIELECTRIC FUNCTION (independent particle, no local field effects) density-density
     E(ev)        X           Y           Z
  ------------------------------------------------
    0.000000    3.260411    3.005443    3.303726
```

Only the diagonal is shown and used.

A hole in O4's 1s shell, on a 2×2×2 mesh. The settings with the hole are below, and then the last cycles without it and with it.

(This output is printed above, under “Core-level photoemission of K6CaPbSe4O12F2, polymorph F1”.)

The transitions use 1320 bands on a 3×2×2 mesh, and are amplified 10000 times. These are VASP's rows round the strongest, with the energy in eV on its own scale and ε₂ along xx, yy and zz, cut of the off-diagonal columns, which aren't used:

```
    516.841881640225      0.010185375588      0.005185101469      0.006919543453
    516.862912756706      0.071706911384      0.036504172155      0.048714610523
    516.883943873188      0.354388489548      0.180410735892      0.240755188516
    516.904974989670      1.229512101402      0.625917174107      0.835269626720
    516.926006106151      2.994474385432      1.524424640421      2.034287461815
    516.947037222633      5.119681903477      2.606331420637      3.478023728502
    516.968068339115      6.144689190208      3.128152324853      4.174335292811
    516.989099455596      5.177157943262      2.635607318207      3.517034878612
    517.010130572078      3.062086438120      1.558863401393      2.080178304845
    517.031161688560      1.271387683901      0.647246851287      0.863692159187
    517.052192805041      0.370572392675      0.188654142568      0.251739811958
    517.073223921523      0.075823288412      0.038600883501      0.051508550303
    517.094255038005      0.010890972130      0.005544503061      0.007398458331
```

In the strongest row the mean of xx, yy and zz is 4.48, so before any further broadening σ = 517.0 eV × (4.48/10000) × 1763 Å³/(ħc = 1973.3 eV Å) = 20.7 Mb, as 1 Å² is 100 Mb. The table's scale differs from the bands' by a constant, and on theirs that row is at 2.26 eV.

With the PAW file's arbitrary constant, the hole changes the energy by (-1253.615) − (-1126.498) = -127.117 eV, and the lowest empty level is at 2.264 eV. So on the scale with that constant, which isn't the photon's energy, the transitions begin at -124.853 eV. This site stands for O2, O4, O7, O12, O16.

A hole in O9's 1s shell, on a 2×2×2 mesh. The settings with the hole are below, and then the last cycles without it and with it.

(This output is printed above, under “Core-level photoemission of K6CaPbSe4O12F2, polymorph F1”.)

The transitions use 1320 bands on a 3×2×2 mesh, and are amplified 10000 times. These are VASP's rows round the strongest, with the energy in eV on its own scale and ε₂ along xx, yy and zz, cut of the off-diagonal columns, which aren't used:

```
    517.073363207312      0.033979621569      0.002156645213      0.027673698301
    517.094353381768      0.200020975465      0.012693518601      0.162874701477
    517.115343556224      0.828160305382      0.052549427674      0.674250024144
    517.136333730680      2.411793575046      0.153017702970      1.963243884228
    517.157323905135      4.940348825948      0.313406555798      4.020855241043
    517.178314079591      7.118224095587      0.451514889821      5.792397894153
    517.199304254047      7.214179578449      0.457549889805      5.869469525724
    517.220294428502      5.142899656091      0.326145850794      4.183545131979
    517.241284602958      2.578928938203      0.163529754519      2.097488986342
    517.262274777414      0.909672725676      0.057676324044      0.739722567684
    517.283264951870      0.225709333880      0.014309299749      0.183508483946
    517.304255126325      0.039394563482      0.002497256638      0.032023255954
    517.325245300781      0.004836701583      0.000306575305      0.003930979414
```

In the strongest row the mean of xx, yy and zz is 4.51, so before any further broadening σ = 517.2 eV × (4.51/10000) × 1763 Å³/(ħc = 1973.3 eV Å) = 20.9 Mb, as 1 Å² is 100 Mb. The table's scale differs from the bands' by a constant, and on theirs that row is at 2.50 eV.

With the PAW file's arbitrary constant, the hole changes the energy by (-1253.856) − (-1126.502) = -127.354 eV, and the lowest empty level is at 2.484 eV. So on the scale with that constant, which isn't the photon's energy, the transitions begin at -124.870 eV. This site stands for O3, O5, O6, O9, O20, O22.

A hole in O11's 1s shell, on a 2×2×2 mesh. The settings with the hole are below, and then the last cycles without it and with it.

(This output is printed above, under “Core-level photoemission of K6CaPbSe4O12F2, polymorph F1”.)

The transitions use 1320 bands on a 3×2×2 mesh, and are amplified 10000 times. These are VASP's rows round the strongest, with the energy in eV on its own scale and ε₂ along xx, yy and zz, cut of the off-diagonal columns, which aren't used:

```
    516.845725635208      0.002940706045      0.000550828939      0.004167015661
    516.866659707800      0.023890703820      0.004474962828      0.033853312716
    516.887593780391      0.136696022454      0.025604229516      0.193698744431
    516.908527852983      0.550848795540      0.103177161662      0.780552321776
    516.929461925574      1.563358260536      0.292822885874      2.215270709013
    516.950395998166      3.124886102782      0.585296625916      4.427934119172
    516.971330070757      4.399055415398      0.823941879626      6.233400698870
    516.992264143349      4.361483385475      0.816895827108      6.180142347051
    517.013198215940      3.045499623193      0.570408920187      4.315403786874
    517.034132288532      1.497726122639      0.280514593167      2.122237157701
    517.055066361123      0.518747210744      0.097157005094      0.735048328883
    517.076000433715      0.126540238434      0.023699668750      0.179302922349
    517.096934506306      0.021739573252      0.004071551370      0.030804085681
```

In the strongest row the mean of xx, yy and zz is 3.82, so before any further broadening σ = 517.0 eV × (3.82/10000) × 1763 Å³/(ħc = 1973.3 eV Å) = 17.6 Mb, as 1 Å² is 100 Mb. The table's scale differs from the bands' by a constant, and on theirs that row is at 2.27 eV.

With the PAW file's arbitrary constant, the hole changes the energy by (-1253.653) − (-1126.495) = -127.158 eV, and the lowest empty level is at 2.277 eV. So on the scale with that constant, which isn't the photon's energy, the transitions begin at -124.881 eV. This site stands for O8, O10, O11, O13, O15, O18.

A hole in O14's 1s shell, on a 2×2×2 mesh. The settings with the hole are below, and then the last cycles without it and with it.

(This output is printed above, under “Core-level photoemission of K6CaPbSe4O12F2, polymorph F1”.)

The transitions use 1320 bands on a 3×2×2 mesh, and are amplified 10000 times. These are VASP's rows round the strongest, with the energy in eV on its own scale and ε₂ along xx, yy and zz, cut of the off-diagonal columns, which aren't used:

```
    516.635073036727      0.000240908325      0.008368683073      0.001595694857
    516.656138720084      0.001911553442      0.066401724007      0.012661215727
    516.677204403440      0.010635297777      0.369428260470      0.070441647612
    516.698270086796      0.041489812604      1.441150825282      0.274797115927
    516.719335770153      0.113491134057      3.942006617659      0.751663458033
    516.740401453509      0.217676264409      7.560558742989      1.441661635742
    516.761467136865      0.292744623650     10.167615120072      1.938795113419
    516.782532820222      0.276054941829      9.587668332723      1.828223119372
    516.803598503578      0.182528592464      6.339217278722      1.208802129561
    516.824664186934      0.084624301739      2.938915093888      0.560415334250
    516.845729870291      0.027509844811      0.955360412942      0.182177027579
    516.866795553647      0.006270613971      0.217759082722      0.041524657195
    516.887861237003      0.001002215022      0.034802799883      0.006636626493
```

In the strongest row the mean of xx, yy and zz is 4.13, so before any further broadening σ = 516.8 eV × (4.13/10000) × 1763 Å³/(ħc = 1973.3 eV Å) = 19.1 Mb, as 1 Å² is 100 Mb. The table's scale differs from the bands' by a constant, and on theirs that row is at 2.06 eV.

With the PAW file's arbitrary constant, the hole changes the energy by (-1253.514) − (-1126.498) = -127.015 eV, and the lowest empty level is at 2.064 eV. So on the scale with that constant, which isn't the photon's energy, the transitions begin at -124.951 eV. This site stands for O14, O19, O24.

A hole in O21's 1s shell, on a 2×2×2 mesh. The settings with the hole are below, and then the last cycles without it and with it.

(This output is printed above, under “Core-level photoemission of K6CaPbSe4O12F2, polymorph F1”.)

The transitions use 1320 bands on a 3×2×2 mesh, and are amplified 10000 times. These are VASP's rows round the strongest, with the energy in eV on its own scale and ε₂ along xx, yy and zz, cut of the off-diagonal columns, which aren't used:

```
    516.988712131573      0.006720174057      0.000802118347      0.006872790417
    517.009636672796      0.049524088248      0.005911371903      0.050684647467
    517.030561214020      0.257920327089      0.030787480457      0.264156175727
    517.051485755243      0.949326908784      0.113324362408      0.972999821736
    517.072410296467      2.469615521434      0.294820054257      2.533104557491
    517.093334837690      4.540902742296      0.542113727875      4.661183861903
    517.114259378914      5.901518971879      0.704582622104      6.062474926939
    517.135183920137      5.421219212315      0.647266920613      5.573338951176
    517.156108461361      3.519960844642      0.420281270461      3.621489942730
    517.177033002584      1.615384980348      0.192881465177      1.663234690333
    517.197957543808      0.523956229704      0.062562963376      0.539878669077
    517.218882085031      0.120108108939      0.014341588119      0.123848695853
    517.239806626255      0.019457197319      0.002323281495      0.020077536249
```

In the strongest row the mean of xx, yy and zz is 4.22, so before any further broadening σ = 517.1 eV × (4.22/10000) × 1763 Å³/(ħc = 1973.3 eV Å) = 19.5 Mb, as 1 Å² is 100 Mb. The table's scale differs from the bands' by a constant, and on theirs that row is at 2.41 eV.

With the PAW file's arbitrary constant, the hole changes the energy by (-1253.862) − (-1126.499) = -127.363 eV, and the lowest empty level is at 2.411 eV. So on the scale with that constant, which isn't the photon's energy, the transitions begin at -124.952 eV. This site stands for O1, O17, O21.

A hole in O23's 1s shell, on a 2×2×2 mesh. The settings with the hole are below, and then the last cycles without it and with it.

(This output is printed above, under “Core-level photoemission of K6CaPbSe4O12F2, polymorph F1”.)

The transitions use 1320 bands on a 3×2×2 mesh, and are amplified 10000 times. These are VASP's rows round the strongest, with the energy in eV on its own scale and ε₂ along xx, yy and zz, cut of the off-diagonal columns, which aren't used:

```
    516.943985624033      0.008262254841      0.000965736253      0.029317341930
    516.964958064446      0.051425142752      0.006019396430      0.182518824752
    516.985930504858      0.226674474381      0.026572571454      0.804814301948
    517.006902945270      0.707717951250      0.083095143332      2.514025027683
    517.027875385682      1.565308730414      0.184087642130      5.563912527632
    517.048847826094      2.452688846330      0.288930876385      8.724607889490
    517.069820266507      2.722547270214      0.321265340504      9.692830924078
    517.090792706919      2.140693190176      0.253035890935      7.628603661337
    517.111765147331      1.192076982763      0.141145160003      4.252537826353
    517.132737587743      0.470026485448      0.055744973240      1.678614134995
    517.153710028155      0.131184863848      0.015583697730      0.469051222601
    517.174682468568      0.025918611439      0.003083936516      0.092748771418
    517.195654908980      0.003790091006      0.000454849159      0.012984740622
```

In the strongest row the mean of xx, yy and zz is 4.25, so before any further broadening σ = 517.1 eV × (4.25/10000) × 1763 Å³/(ħc = 1973.3 eV Å) = 19.6 Mb, as 1 Å² is 100 Mb. The table's scale differs from the bands' by a constant, and on theirs that row is at 2.37 eV.

With the PAW file's arbitrary constant, the hole changes the energy by (-1253.753) − (-1126.503) = -127.250 eV, and the lowest empty level is at 2.354 eV. So on the scale with that constant, which isn't the photon's energy, the transitions begin at -124.896 eV. This site stands for O23.

A hole in F2's 1s shell, on a 2×2×2 mesh. The settings with the hole are below, and then the last cycles without it and with it.

(This output is printed above, under “Core-level photoemission of K6CaPbSe4O12F2, polymorph F1”.)

The transitions use 1320 bands on a 3×2×2 mesh, and are amplified 20000 times. These are VASP's rows round the strongest, with the energy in eV on its own scale and ε₂ along xx, yy and zz, cut of the off-diagonal columns, which aren't used:

```
    668.888152069442      0.618489115985      0.604197694725      0.499665384257
    668.910974014196      0.628429829736      0.566718877331      0.536887257910
    668.933795958950      0.588463223373      0.538958221020      0.534640974101
    668.956617903704      0.526951569519      0.605320642701      0.490188325003
    668.979439848458      0.462828982803      0.792905378294      0.429848023163
    669.002261793212      0.408177899597      1.016764215285      0.389204222450
    669.025083737966      0.363476104313      1.133169021568      0.367076955037
    669.047905682720      0.317789474644      1.093664480262      0.341427051944
    669.070727627474      0.260655601858      0.987824239822      0.307362876943
    669.093549572228      0.199868234317      0.897296912131      0.278511042382
    669.116371516982      0.156492265803      0.803069379086      0.268112113400
    669.139193461736      0.136928947781      0.699211555766      0.276634171596
    669.162015406490      0.126644884108      0.657460254046      0.286316086559
```

In the strongest row the mean of xx, yy and zz is 0.621, so before any further broadening σ = 669.0 eV × (0.621/20000) × 1763 Å³/(ħc = 1973.3 eV Å) = 1.86 Mb, as 1 Å² is 100 Mb. The table's scale differs from the bands' by a constant, and on theirs that row is at 5.64 eV.

With the PAW file's arbitrary constant, the hole changes the energy by (-1303.313) − (-1126.454) = -176.859 eV, and the lowest empty level is at 3.904 eV. So on the scale with that constant, which isn't the photon's energy, the transitions begin at -172.955 eV. This site stands for F1, F2.

A hole in F4's 1s shell, on a 2×2×2 mesh. The settings with the hole are below, and then the last cycles without it and with it.

(This output is printed above, under “Core-level photoemission of K6CaPbSe4O12F2, polymorph F1”.)

The transitions use 1320 bands on a 3×2×2 mesh, and are amplified 20000 times. These are VASP's rows round the strongest, with the energy in eV on its own scale and ε₂ along xx, yy and zz, cut of the off-diagonal columns, which aren't used:

```
    666.449128957447      0.000016758998      0.001198221206      0.000162189736
    666.471899449236      0.000139881731      0.010135483717      0.001363832628
    666.494669941026      0.000791750853      0.058357898667      0.007795257303
    666.517440432815      0.003056486066      0.229959738291      0.030455401011
    666.540210924604      0.008087500047      0.622585756481      0.081689017471
    666.562981416393      0.014713000913      1.159753212344      0.150744825518
    666.585751908183      0.018410150319      1.484331194914      0.191240857750
    666.608522399972      0.015806936480      1.300189935037      0.166233395672
    666.631292891761      0.009270659910      0.775288673040      0.098500063042
    666.654063383551      0.003693335537      0.312896697715      0.039558313483
    666.676833875340      0.000993844648      0.085016878595      0.010708743216
    666.699604367129      0.000179730946      0.015482166391      0.001944889280
    666.722374858919      0.000021754037      0.001883004036      0.000236089453
```

In the strongest row the mean of xx, yy and zz is 0.565, so before any further broadening σ = 666.6 eV × (0.565/20000) × 1763 Å³/(ħc = 1973.3 eV Å) = 1.68 Mb, as 1 Å² is 100 Mb. The table's scale differs from the bands' by a constant, and on theirs that row is at 3.20 eV.

With the PAW file's arbitrary constant, the hole changes the energy by (-1303.298) − (-1126.454) = -176.845 eV, and the lowest empty level is at 3.187 eV. So on the scale with that constant, which isn't the photon's energy, the transitions begin at -173.657 eV. This site stands for F3, F4.

A hole in K1's 1s shell, on a 2×2×2 mesh. The settings with the hole are below, and then the last cycles without it and with it.

```
ENCUT = 450
LREAL = Auto
NBANDS = 345
ISMEAR = 0
SIGMA = 0.03
NELECT = 658.0
METAGGA = R2SCAN
ICORELEVEL = 2
CLNT = 3
CLN = 1
CLL = 0
CLZ = 1

       N       E                     dE             d eps       ncg     rms          rms(c)
DAV:   9    -0.112899638634E+04   -0.13560E-03   -0.58056E-04  5370   0.688E-02    0.348E-02
DAV:  10    -0.112899636757E+04    0.18770E-04   -0.96952E-05  3480   0.341E-02
   1 F= -.11289964E+04 E0= -.11289964E+04  d E =-.654319E-18
the core state eigenenergies are
  57-  1s  -3553.8944  2s   -358.4006  2p   -285.3543

       N       E                     dE             d eps       ncg     rms          rms(c)
DAV:  16    -0.114543936176E+04    0.16489E-03   -0.33525E-04  4380   0.897E-02    0.539E-02
DAV:  17    -0.114543934106E+04    0.20692E-04   -0.39309E-04  5010   0.576E-02
   1 F= -.11454393E+04 E0= -.11454393E+04  d E =-.199875E-40
```

The transitions use 1320 bands on a 3×2×2 mesh, and are amplified 500000 times. These are VASP's rows round the strongest, with the energy in eV on its own scale and ε₂ along xx, yy and zz, cut of the off-diagonal columns, which aren't used:

```
   3532.110532542001      0.217630079642      0.495329522250      0.218314169590
   3532.135144600219      0.232169826266      0.487104875821      0.218346443625
   3532.159756658436      0.216389553762      0.454805235285      0.220922343404
   3532.184368716654      0.186146518091      0.432062210437      0.268911127819
   3532.208980774872      0.167942468916      0.422747469882      0.353584743811
   3532.233592833089      0.176880630576      0.414774216250      0.414808439739
   3532.258204891307      0.206805601819      0.395937616793      0.427780351104
   3532.282816949525      0.222220929543      0.348797935096      0.406517793214
   3532.307429007743      0.193110047810      0.285142000992      0.347236844085
   3532.332041065961      0.142198916701      0.252955427018      0.268163553010
   3532.356653124178      0.110643256491      0.262782384608      0.210840999707
   3532.381265182396      0.100069277715      0.269155888227      0.179344232923
   3532.405877240614      0.090447747936      0.251799055476      0.161190487597
```

In the strongest row the mean of xx, yy and zz is 0.344, so before any further broadening σ = 3532.3 eV × (0.344/500000) × 1763 Å³/(ħc = 1973.3 eV Å) = 0.217 Mb, as 1 Å² is 100 Mb. The table's scale differs from the bands' by a constant, and on theirs that row is at 8.05 eV.

With the PAW file's arbitrary constant, the hole changes the energy by (-1145.439) − (-1128.996) = -16.443 eV, and the lowest empty level is at 3.384 eV. So on the scale with that constant, which isn't the photon's energy, the transitions begin at -13.059 eV. This site stands for K1.

A hole in K3's 1s shell, on a 2×2×2 mesh. The settings with the hole are below, and then the last cycles without it and with it.

```
ENCUT = 450
LREAL = Auto
NBANDS = 345
ISMEAR = 0
SIGMA = 0.03
NELECT = 658.0
METAGGA = R2SCAN
ICORELEVEL = 2
CLNT = 3
CLN = 1
CLL = 0
CLZ = 1

       N       E                     dE             d eps       ncg     rms          rms(c)
DAV:   9    -0.112900088402E+04   -0.13007E-03   -0.46070E-04  5205   0.635E-02    0.290E-02
DAV:  10    -0.112900086529E+04    0.18734E-04   -0.86262E-05  3480   0.319E-02
   1 F= -.11290009E+04 E0= -.11290009E+04  d E =-.303521E-21
the core state eigenenergies are
  57-  1s  -3553.7190  2s   -358.2288  2p   -285.1822

       N       E                     dE             d eps       ncg     rms          rms(c)
DAV:  14    -0.114560888784E+04    0.30646E-04   -0.12187E-03  7485   0.970E-02    0.817E-02
DAV:  15    -0.114560884285E+04    0.44988E-04   -0.26561E-04  4725   0.491E-02
   1 F= -.11456088E+04 E0= -.11456088E+04  d E =-.273748E-24
```

The transitions use 1320 bands on a 3×2×2 mesh, and are amplified 500000 times. These are VASP's rows round the strongest, with the energy in eV on its own scale and ε₂ along xx, yy and zz, cut of the off-diagonal columns, which aren't used:

```
   3530.604304489953      0.239283253315      0.219660392370      0.353953832368
   3530.628911149139      0.247562219261      0.235113458237      0.385215525665
   3530.653517808326      0.243938452964      0.232111923275      0.378343222698
   3530.678124467512      0.255845873347      0.275667258650      0.386055930622
   3530.702731126698      0.287206115778      0.365751478700      0.445015837574
   3530.727337785885      0.330494425253      0.413103949796      0.511870334451
   3530.751944445071      0.387255591640      0.377378177614      0.511214882551
   3530.776551104258      0.440113422746      0.307611686564      0.414465179219
   3530.801157763444      0.466419268673      0.247108976686      0.272327022432
   3530.825764422631      0.477200383078      0.207011724288      0.176364178670
   3530.850371081817      0.476918064778      0.185741512913      0.167999721549
   3530.874977741003      0.435487868940      0.174762258266      0.203937339446
   3530.899584400190      0.353389502681      0.176235342570      0.211989644282
```

In the strongest row the mean of xx, yy and zz is 0.425, so before any further broadening σ = 3530.8 eV × (0.425/500000) × 1763 Å³/(ħc = 1973.3 eV Å) = 0.268 Mb, as 1 Å² is 100 Mb. The table's scale differs from the bands' by a constant, and on theirs that row is at 6.54 eV.

With the PAW file's arbitrary constant, the hole changes the energy by (-1145.609) − (-1129.001) = -16.608 eV, and the lowest empty level is at 3.429 eV. So on the scale with that constant, which isn't the photon's energy, the transitions begin at -13.179 eV. This site stands for K3, K6, K7.

A hole in K4's 1s shell, on a 2×2×2 mesh. The settings with the hole are below, and then the last cycles without it and with it.

```
ENCUT = 450
LREAL = Auto
NBANDS = 345
ISMEAR = 0
SIGMA = 0.03
NELECT = 658.0
METAGGA = R2SCAN
ICORELEVEL = 2
CLNT = 3
CLN = 1
CLL = 0
CLZ = 1

       N       E                     dE             d eps       ncg     rms          rms(c)
DAV:   9    -0.112901480974E+04   -0.13976E-03   -0.66185E-04  5550   0.685E-02    0.355E-02
DAV:  10    -0.112901478874E+04    0.20998E-04   -0.97413E-05  3480   0.331E-02
   1 F= -.11290148E+04 E0= -.11290148E+04  d E =-.224533E-21
the core state eigenenergies are
  57-  1s  -3553.5104  2s   -358.0275  2p   -284.9801

       N       E                     dE             d eps       ncg     rms          rms(c)
DAV:  15    -0.114594717754E+04    0.86743E-04   -0.11930E-03  7485   0.920E-02    0.224E-01
DAV:  16    -0.114594714539E+04    0.32153E-04   -0.17483E-04  4110   0.426E-02
   1 F= -.11459471E+04 E0= -.11459471E+04  d E =-.160464E-24
```

The transitions use 1320 bands on a 3×2×2 mesh, and are amplified 500000 times. These are VASP's rows round the strongest, with the energy in eV on its own scale and ε₂ along xx, yy and zz, cut of the off-diagonal columns, which aren't used:

```
   3532.289916432902      0.140620368739      0.104225943394      0.199609591383
   3532.314488712651      0.160282082392      0.096970905556      0.223568192909
   3532.339060992400      0.184497493106      0.107748019735      0.247815898244
   3532.363633272149      0.208059611024      0.136313742770      0.273912391491
   3532.388205551898      0.233533234951      0.164391822678      0.309668605402
   3532.412777831648      0.266103689154      0.175437363985      0.335248886619
   3532.437350111397      0.299212332535      0.165732305004      0.323954922377
   3532.461922391146      0.316094736106      0.142399355636      0.287966791499
   3532.486494670895      0.301496986550      0.120194408589      0.251608982762
   3532.511066950644      0.255151431118      0.108585164542      0.219487280840
   3532.535639230393      0.205511131388      0.105224749839      0.200975529220
   3532.560211510142      0.182756518953      0.102738614004      0.208355609141
   3532.584783789891      0.182421496514      0.097682249236      0.226021649537
```

In the strongest row the mean of xx, yy and zz is 0.263, so before any further broadening σ = 3532.4 eV × (0.263/500000) × 1763 Å³/(ħc = 1973.3 eV Å) = 0.166 Mb, as 1 Å² is 100 Mb. The table's scale differs from the bands' by a constant, and on theirs that row is at 8.23 eV.

With the PAW file's arbitrary constant, the hole changes the energy by (-1145.947) − (-1129.015) = -16.932 eV, and the lowest empty level is at 3.684 eV. So on the scale with that constant, which isn't the photon's energy, the transitions begin at -13.249 eV. This site stands for K4, K8, K11, K12.

A hole in K5's 1s shell, on a 2×2×2 mesh. The settings with the hole are below, and then the last cycles without it and with it.

```
ENCUT = 450
LREAL = Auto
NBANDS = 345
ISMEAR = 0
SIGMA = 0.03
NELECT = 658.0
METAGGA = R2SCAN
ICORELEVEL = 2
CLNT = 3
CLN = 1
CLL = 0
CLZ = 1

       N       E                     dE             d eps       ncg     rms          rms(c)
DAV:   9    -0.112902111335E+04   -0.17191E-03   -0.62177E-04  5415   0.684E-02    0.370E-02
DAV:  10    -0.112902108788E+04    0.25467E-04   -0.97061E-05  3480   0.332E-02
   1 F= -.11290211E+04 E0= -.11290211E+04  d E =-.131176E-20
the core state eigenenergies are
  57-  1s  -3553.4425  2s   -357.9634  2p   -284.9156

       N       E                     dE             d eps       ncg     rms          rms(c)
DAV:  15    -0.114602601893E+04    0.42834E-03   -0.14188E-03  7470   0.134E-01    0.273E-01
DAV:  16    -0.114602599185E+04    0.27080E-04   -0.65709E-04  6195   0.688E-02
   1 F= -.11460260E+04 E0= -.11460260E+04  d E =-.586521E-30
```

The transitions use 1320 bands on a 3×2×2 mesh, and are amplified 500000 times. These are VASP's rows round the strongest, with the energy in eV on its own scale and ε₂ along xx, yy and zz, cut of the off-diagonal columns, which aren't used:

```
   3532.038773971520      0.195105855179      0.129828203693      0.096847365205
   3532.063347557723      0.270996436113      0.168718639327      0.110425358347
   3532.087921143926      0.352705705317      0.215257986745      0.126676692819
   3532.112494730129      0.402928448061      0.254178661819      0.134832263208
   3532.137068316332      0.422150482396      0.280782871058      0.133707881735
   3532.161641902535      0.428867700323      0.297460607234      0.134650553491
   3532.186215488738      0.425504381257      0.302007068606      0.146465868779
   3532.210789074941      0.411563242596      0.284536999571      0.173308428483
   3532.235362661144      0.387082317790      0.240074709817      0.210725896955
   3532.259936247347      0.340524618621      0.191529247024      0.234127679963
   3532.284509833551      0.285526214914      0.171737170231      0.224954394016
   3532.309083419754      0.266224906139      0.181213373195      0.198191631321
   3532.333657005957      0.290227721269      0.189702217613      0.175859215898
```

In the strongest row the mean of xx, yy and zz is 0.291, so before any further broadening σ = 3532.2 eV × (0.291/500000) × 1763 Å³/(ħc = 1973.3 eV Å) = 0.184 Mb, as 1 Å² is 100 Mb. The table's scale differs from the bands' by a constant, and on theirs that row is at 7.98 eV.

With the PAW file's arbitrary constant, the hole changes the energy by (-1146.026) − (-1129.021) = -17.005 eV, and the lowest empty level is at 3.641 eV. So on the scale with that constant, which isn't the photon's energy, the transitions begin at -13.364 eV. This site stands for K2, K5.

A hole in K9's 1s shell, on a 2×2×2 mesh. The settings with the hole are below, and then the last cycles without it and with it.

```
ENCUT = 450
LREAL = Auto
NBANDS = 345
ISMEAR = 0
SIGMA = 0.03
NELECT = 658.0
METAGGA = R2SCAN
ICORELEVEL = 2
CLNT = 3
CLN = 1
CLL = 0
CLZ = 1

       N       E                     dE             d eps       ncg     rms          rms(c)
DAV:   9    -0.112911175287E+04   -0.16724E-03   -0.68436E-04  5340   0.730E-02    0.372E-02
DAV:  10    -0.112911173545E+04    0.17421E-04   -0.11032E-04  3480   0.361E-02
   1 F= -.11291117E+04 E0= -.11291117E+04  d E =-.639010E-12
the core state eigenenergies are
  57-  1s  -3552.9336  2s   -357.4881  2p   -284.4369

       N       E                     dE             d eps       ncg     rms          rms(c)
DAV:  23    -0.114669193061E+04    0.22958E-03   -0.91557E-04  6495   0.759E-02    0.449E-01
DAV:  24    -0.114669192397E+04    0.66453E-05   -0.17173E-04  4095   0.366E-02
   1 F= -.11466919E+04 E0= -.11466919E+04  d E =-.295589E-17
```

The transitions use 1320 bands on a 3×2×2 mesh, and are amplified 500000 times. These are VASP's rows round the strongest, with the energy in eV on its own scale and ε₂ along xx, yy and zz, cut of the off-diagonal columns, which aren't used:

```
   3539.865227586632      0.305003586316      0.226440224965      0.348247304968
   3539.889772480428      0.286860341547      0.183137040748      0.351156984244
   3539.914317374223      0.273389570875      0.146737411527      0.369043640643
   3539.938862268019      0.278004374994      0.140973173453      0.390077967528
   3539.963407161813      0.305664991996      0.178298549985      0.423331750472
   3539.987952055609      0.341192590563      0.227555181738      0.467047401413
   3540.012496949404      0.353998216635      0.247577320789      0.466122218739
   3540.037041843199      0.326575981616      0.239970069809      0.397666128807
   3540.061586736994      0.281275956988      0.224945218274      0.324616012514
   3540.086131630790      0.269080506487      0.212609043255      0.301002210198
   3540.110676524585      0.299089450325      0.206542167041      0.313120135717
   3540.135221418380      0.316700048831      0.198209122576      0.329243781836
   3540.159766312175      0.278707300985      0.170204418804      0.331218604455
```

In the strongest row the mean of xx, yy and zz is 0.356, so before any further broadening σ = 3540.0 eV × (0.356/500000) × 1763 Å³/(ħc = 1973.3 eV Å) = 0.225 Mb, as 1 Å² is 100 Mb. The table's scale differs from the bands' by a constant, and on theirs that row is at 15.80 eV.

With the PAW file's arbitrary constant, the hole changes the energy by (-1146.692) − (-1129.112) = -17.580 eV, and the lowest empty level is at 3.516 eV. So on the scale with that constant, which isn't the photon's energy, the transitions begin at -14.064 eV. This site stands for K9, K10.

A hole in Ca1's 1s shell, on a 2×2×2 mesh. The settings with the hole are below, and then the last cycles without it and with it.

```
ENCUT = 450
LREAL = Auto
NBANDS = 345
ISMEAR = 0
SIGMA = 0.03
NELECT = 658.0
METAGGA = R2SCAN
ICORELEVEL = 2
CLNT = 4
CLN = 1
CLL = 0
CLZ = 1

       N       E                     dE             d eps       ncg     rms          rms(c)
DAV:   9    -0.113146864607E+04   -0.20751E-03   -0.92603E-04  5595   0.731E-02    0.426E-02
DAV:  10    -0.113146860369E+04    0.42378E-04   -0.11457E-04  3480   0.342E-02
   1 F= -.11314686E+04 E0= -.11314686E+04  d E =-.117170E-12
the core state eigenenergies are
  81-  1s  -3980.7791  2s   -417.5725  2p   -338.3099

       N       E                     dE             d eps       ncg     rms          rms(c)
DAV:  15    -0.117414889352E+04    0.11907E-03   -0.41812E-04  5055   0.612E-02    0.166E-01
DAV:  16    -0.117414882979E+04    0.63731E-04   -0.26549E-04  4005   0.488E-02
   1 F= -.11741488E+04 E0= -.11741488E+04  d E =-.838109E-37
```

The transitions use 1320 bands on a 3×2×2 mesh, and are amplified 600000 times. These are VASP's rows round the strongest, with the energy in eV on its own scale and ε₂ along xx, yy and zz, cut of the off-diagonal columns, which aren't used:

```
   3962.664322724029      0.271935968705      0.373840365157      0.213723215060
   3962.689484181864      0.269039859668      0.277826393326      0.186035103475
   3962.714645639699      0.254649948364      0.195804819205      0.169431023986
   3962.739807097535      0.266630572822      0.150580474429      0.185517822643
   3962.764968555370      0.329272565557      0.147939626129      0.222359831134
   3962.790130013205      0.406165082956      0.186834840402      0.276472055325
   3962.815291471040      0.423771595363      0.239540331851      0.338111798886
   3962.840452928875      0.368021759762      0.260052742093      0.363929838517
   3962.865614386711      0.313591848004      0.236385617561      0.334777968459
   3962.890775844546      0.305409140324      0.202326714077      0.288898384978
   3962.915937302381      0.303989304567      0.188401663226      0.265727751091
   3962.941098760216      0.272468384335      0.202528184150      0.283639187295
   3962.966260218052      0.228557382686      0.240265136554      0.333624939619
```

In the strongest row the mean of xx, yy and zz is 0.334, so before any further broadening σ = 3962.8 eV × (0.334/600000) × 1763 Å³/(ħc = 1973.3 eV Å) = 0.197 Mb, as 1 Å² is 100 Mb. The table's scale differs from the bands' by a constant, and on theirs that row is at 15.67 eV.

With the PAW file's arbitrary constant, the hole changes the energy by (-1174.149) − (-1131.469) = -42.680 eV, and the lowest empty level is at 1.896 eV. So on the scale with that constant, which isn't the photon's energy, the transitions begin at -40.785 eV. This site stands for Ca1.

A hole in Ca2's 1s shell, on a 2×2×2 mesh. The settings with the hole are below, and then the last cycles without it and with it.

```
ENCUT = 450
LREAL = Auto
NBANDS = 345
ISMEAR = 0
SIGMA = 0.03
NELECT = 658.0
METAGGA = R2SCAN
ICORELEVEL = 2
CLNT = 4
CLN = 1
CLL = 0
CLZ = 1

       N       E                     dE             d eps       ncg     rms          rms(c)
DAV:   9    -0.113146692362E+04   -0.18506E-03   -0.90786E-04  5670   0.679E-02    0.429E-02
DAV:  10    -0.113146687369E+04    0.49930E-04   -0.90956E-05  3480   0.317E-02
   1 F= -.11314669E+04 E0= -.11314669E+04  d E =-.388760E-11
the core state eigenenergies are
  81-  1s  -3980.9606  2s   -417.7517  2p   -338.4894

       N       E                     dE             d eps       ncg     rms          rms(c)
DAV:  15    -0.117401011505E+04    0.17222E-03   -0.98247E-04  6360   0.852E-02    0.186E-01
DAV:  16    -0.117401005356E+04    0.61498E-04   -0.23132E-04  4080   0.475E-02
   1 F= -.11740101E+04 E0= -.11740101E+04  d E =-.291311E-12
```

The transitions use 1320 bands on a 3×2×2 mesh, and are amplified 600000 times. These are VASP's rows round the strongest, with the energy in eV on its own scale and ε₂ along xx, yy and zz, cut of the off-diagonal columns, which aren't used:

```
   3961.206766168526      0.332111171334      0.091842930180      0.183967143484
   3961.231935483961      0.336044855769      0.073932202573      0.170682466107
   3961.257104799397      0.356486991412      0.074559847478      0.195988189491
   3961.282274114833      0.344187633948      0.090549470028      0.250745126668
   3961.307443430268      0.327053282954      0.120232471600      0.323566157333
   3961.332612745704      0.346827397561      0.165401963716      0.406845867893
   3961.357782061140      0.355929047329      0.198046930551      0.452424718251
   3961.382951376575      0.318463767663      0.184741561350      0.403967288597
   3961.408120692011      0.282275861018      0.142017533682      0.303955189273
   3961.433290007447      0.269355139851      0.104687503066      0.239299503570
   3961.458459322882      0.243076790475      0.081137175696      0.215219619547
   3961.483628638318      0.192587597137      0.068422702517      0.190336474470
   3961.508797953753      0.149562692418      0.066350397397      0.155844827941
```

In the strongest row the mean of xx, yy and zz is 0.335, so before any further broadening σ = 3961.4 eV × (0.335/600000) × 1763 Å³/(ħc = 1973.3 eV Å) = 0.198 Mb, as 1 Å² is 100 Mb. The table's scale differs from the bands' by a constant, and on theirs that row is at 14.21 eV.

With the PAW file's arbitrary constant, the hole changes the energy by (-1174.010) − (-1131.467) = -42.543 eV, and the lowest empty level is at 1.844 eV. So on the scale with that constant, which isn't the photon's energy, the transitions begin at -40.699 eV. This site stands for Ca2.

A hole in Se4's 1s shell, on a 2×2×2 mesh. The settings with the hole are below, and then the last cycles without it and with it.

```
ENCUT = 450
LREAL = Auto
NBANDS = 344
ISMEAR = 0
SIGMA = 0.03
METAGGA = R2SCAN
ICORELEVEL = 2
CLNT = 5
CLN = 1
CLL = 0
CLZ = 1
NELECT = 656.0

       N       E                     dE             d eps       ncg     rms          rms(c)
DAV:   7    -0.112650742802E+04   -0.42262E-03   -0.19278E-03  5955   0.904E-02    0.900E-02
DAV:   8    -0.112650733501E+04    0.93009E-04   -0.29074E-04  4260   0.564E-02
   1 F= -.11265073E+04 E0= -.11265073E+04  d E =-.361628E-16
the core state eigenenergies are
  85-  1s -12574.5329  2s  -1628.3588  2p  -1436.2675  3s   -220.5431  3p   -159.2308
       3d    -57.4501

       N       E                     dE             d eps       ncg     rms          rms(c)
DAV:  14    -0.815978568320E+03    0.19198E-03   -0.19147E-04  3765   0.750E-02    0.477E-02
DAV:  15    -0.815978485755E+03    0.82566E-04   -0.54128E-04  5025   0.840E-02
   1 F= -.81597849E+03 E0= -.81597849E+03  d E =-.235212E-15
```

The transitions use 1320 bands on a 3×2×2 mesh, and are amplified 6e+06 times. These are VASP's rows round the strongest, with the energy in eV on its own scale and ε₂ along xx, yy and zz, cut of the off-diagonal columns, which aren't used:

```
  12504.803691601988      0.032466150052      0.026662253982      0.044755565755
  12504.828091006917      0.020685066994      0.020006056705      0.053080368320
  12504.852490411846      0.147905259029      0.146084581816      0.404209078670
  12504.876889816775      0.744275151216      0.735211021257      2.034605415744
  12504.901289221705      2.328461212403      2.300083766569      6.364402931605
  12504.925688626634      4.525250434242      4.470057726060     12.367199881394
  12504.950088031563      5.463270986195      5.396587306696     14.928659888712
  12504.974487436491      4.097319801859      4.047271754617     11.194546212601
  12504.998886841420      1.908905677394      1.885571906792      5.214694684602
  12505.023286246349      0.552467901169      0.545709975777      1.508997409266
  12505.047685651278      0.099327175488      0.098111345027      0.271260030581
  12505.072085056207      0.011093486330      0.010957603594      0.030291536725
  12505.096484461137      0.000769675071      0.000760241250      0.002101335859
```

In the strongest row the mean of xx, yy and zz is 8.6, so before any further broadening σ = 12505.0 eV × (8.6/6e+06) × 1763 Å³/(ħc = 1973.3 eV Å) = 1.6 Mb, as 1 Å² is 100 Mb. The table's scale differs from the bands' by a constant, and on theirs that row is at 1.41 eV.

With the PAW file's arbitrary constant, the hole changes the energy by (-815.978) − (-1126.507) = 310.529 eV, and the lowest empty level is at 1.142 eV. So on the scale with that constant, which isn't the photon's energy, the transitions begin at 311.671 eV. This site stands for Se3, Se4, Se6, Se7.

A hole in Se5's 1s shell, on a 2×2×2 mesh. The settings with the hole are below, and then the last cycles without it and with it.

```
ENCUT = 450
LREAL = Auto
NBANDS = 344
ISMEAR = 0
SIGMA = 0.03
METAGGA = R2SCAN
ICORELEVEL = 2
CLNT = 5
CLN = 1
CLL = 0
CLZ = 1
NELECT = 656.0

       N       E                     dE             d eps       ncg     rms          rms(c)
DAV:   7    -0.112650716524E+04   -0.41754E-03   -0.13328E-03  5730   0.757E-02    0.801E-02
DAV:   8    -0.112650708705E+04    0.78195E-04   -0.22466E-04  3960   0.523E-02
   1 F= -.11265071E+04 E0= -.11265071E+04  d E =-.606036E-17
the core state eigenenergies are
  85-  1s -12574.7608  2s  -1628.5879  2p  -1436.4962  3s   -220.7779  3p   -159.4657
       3d    -57.6852

       N       E                     dE             d eps       ncg     rms          rms(c)
DAV:  15    -0.815792326130E+03    0.11107E-03   -0.16266E-04  4110   0.496E-02    0.448E-02
DAV:  16    -0.815792258435E+03    0.67695E-04   -0.42135E-04  4875   0.682E-02
   1 F= -.81579226E+03 E0= -.81579226E+03  d E =-.760317E-19
```

The transitions use 1320 bands on a 3×2×2 mesh, and are amplified 6e+06 times. These are VASP's rows round the strongest, with the energy in eV on its own scale and ε₂ along xx, yy and zz, cut of the off-diagonal columns, which aren't used:

```
  12504.657361948794      0.002921165424      0.000990131444      0.002588051803
  12504.681765161260      0.018358908352      0.012199927361      0.027460353461
  12504.706168373728      0.159995359494      0.106702853561      0.240012171814
  12504.730571586197      0.869302298975      0.579983807433      1.304406845182
  12504.754974798665      2.934127688555      1.958380475291      4.403876306717
  12504.779378011131      6.152151827230      4.107889054320      9.236295354887
  12504.803781223600      8.013357541751      5.352791242136     12.033742665715
  12504.828184436068      6.483969834265      4.332926823664      9.739649723826
  12504.852587648536      3.259161919498      2.178819640879      4.896943768957
  12504.876990861003      1.017674337042      0.680611791415      1.529485827716
  12504.901394073471      0.197400860248      0.132073366957      0.296758870609
  12504.925797285940      0.023786247979      0.015920910813      0.035768372359
  12504.950200498408      0.001780487099      0.001192220786      0.002678126702
```

In the strongest row the mean of xx, yy and zz is 8.47, so before any further broadening σ = 12504.8 eV × (8.47/6e+06) × 1763 Å³/(ħc = 1973.3 eV Å) = 1.58 Mb, as 1 Å² is 100 Mb. The table's scale differs from the bands' by a constant, and on theirs that row is at 1.26 eV.

With the PAW file's arbitrary constant, the hole changes the energy by (-815.792) − (-1126.507) = 310.715 eV, and the lowest empty level is at 0.962 eV. So on the scale with that constant, which isn't the photon's energy, the transitions begin at 311.677 eV. This site stands for Se1, Se2, Se5, Se8.

### K6CaPbSe4O12F2, polymorph F1, ordering F1-1

Within 0.02 Å its space group is P1, and its cell of 52 atoms has these vectors in Å, which fix x, y and z: a₁ = (7.3455, 0.0099, 0.0256); a₂ = (2.2514, 8.4293, -0.0007); a₃ = (2.3842, 2.7764, 14.2551). Each atom's number in VASP's tables for this cell (a supercell has its own), its site and its fractional coordinates are:

(This output is printed above, under “Field gradients at the nuclei of K6CaPbSe4O12F2, polymorph F1”.)

(This table is printed above, under “NMR shieldings of K6CaPbSe4O12F2, polymorph F1”.)

Its holes are made in a supercell of 104 atoms, in which a hole's images lie at least 9.8 Å away. The electron leaves the cell, whose charge a uniform background cancels.

With this electronic permittivity, from r²SCAN for independent particles, the images' energy is 0.516 eV.

```
  frequency dependent      REAL DIELECTRIC FUNCTION (independent particle, no local field effects) density-density
     E(ev)        X           Y           Z
  ------------------------------------------------
    0.000000    3.262177    3.002381    3.303797
```

Only the diagonal is shown and used.

A hole in O3's 1s shell, on a 2×2×2 mesh. The settings with the hole are below, and then the last cycles without it and with it.

(This output is printed above, under “Core-level photoemission of K6CaPbSe4O12F2, polymorph F1”.)

The transitions use 1320 bands on a 3×2×2 mesh, and are amplified 10000 times. These are VASP's rows round the strongest, with the energy in eV on its own scale and ε₂ along xx, yy and zz, cut of the off-diagonal columns, which aren't used:

```
    517.071467482386      0.027399692948      0.001809808037      0.024647631514
    517.092456917768      0.166504832805      0.010997554953      0.149757925442
    517.113446353149      0.711660054805      0.047002981458      0.639982861621
    517.134435788531      2.139374517027      0.141294169999      1.923599719488
    517.155425223913      4.523487046743      0.298742161057      4.066612259416
    517.176414659294      6.727224748537      0.444269020841      6.046810010176
    517.197404094676      7.036849211113      0.464704088862      6.324105367908
    517.218393530057      5.177306189512      0.341894038766      4.652160791579
    517.239382965439      2.679268434108      0.176927219438      2.407114294175
    517.260372400821      0.975256241978      0.064400504313      0.876049210879
    517.281361836203      0.249697746840      0.016488405367      0.224260811574
    517.302351271584      0.044968355837      0.002969382166      0.040380766480
    517.323340706966      0.005696455531      0.000376179602      0.005114462384
```

In the strongest row the mean of xx, yy and zz is 4.61, so before any further broadening σ = 517.2 eV × (4.61/10000) × 1764 Å³/(ħc = 1973.3 eV Å) = 21.3 Mb, as 1 Å² is 100 Mb. The table's scale differs from the bands' by a constant, and on theirs that row is at 2.49 eV.

With the PAW file's arbitrary constant, the hole changes the energy by (-1253.869) − (-1126.520) = -127.349 eV, and the lowest empty level is at 2.484 eV. So on the scale with that constant, which isn't the photon's energy, the transitions begin at -124.865 eV. This site stands for O2, O3, O7, O11, O16.

A hole in O8's 1s shell, on a 2×2×2 mesh. The settings with the hole are below, and then the last cycles without it and with it.

(This output is printed above, under “Core-level photoemission of K6CaPbSe4O12F2, polymorph F1”.)

The transitions use 1320 bands on a 3×2×2 mesh, and are amplified 10000 times. These are VASP's rows round the strongest, with the energy in eV on its own scale and ε₂ along xx, yy and zz, cut of the off-diagonal columns, which aren't used:

```
    516.839521991064      0.004327176180      0.002464018295      0.003073897769
    516.860552181830      0.034738173662      0.019781012817      0.024676663313
    516.881582372597      0.195782366111      0.111485228774      0.139074538316
    516.902612563363      0.774647986552      0.441113540299      0.550266456824
    516.923642754129      2.151788077204      1.225314991488      1.528490413197
    516.944672944895      4.196226444767      2.389513265048      2.980689292519
    516.965703135661      5.744902938903      3.271414132388      4.080703549622
    516.986733326427      5.521675409447      3.144314834017      3.922091968456
    517.007763517193      3.725833864723      2.121685360017      2.646457517252
    517.028793707959      1.764983169332      1.005079524143      1.253650684260
    517.049823898725      0.586978445751      0.334259989131      0.416919926351
    517.070854089491      0.137046602541      0.078042813624      0.097340436479
    517.091884280257      0.022463579274      0.012792223106      0.015955061497
```

In the strongest row the mean of xx, yy and zz is 4.37, so before any further broadening σ = 517.0 eV × (4.37/10000) × 1764 Å³/(ħc = 1973.3 eV Å) = 20.2 Mb, as 1 Å² is 100 Mb. The table's scale differs from the bands' by a constant, and on theirs that row is at 2.26 eV.

With the PAW file's arbitrary constant, the hole changes the energy by (-1253.625) − (-1126.515) = -127.110 eV, and the lowest empty level is at 2.269 eV. So on the scale with that constant, which isn't the photon's energy, the transitions begin at -124.841 eV. This site stands for O6, O8, O22.

A hole in O9's 1s shell, on a 2×2×2 mesh. The settings with the hole are below, and then the last cycles without it and with it.

(This output is printed above, under “Core-level photoemission of K6CaPbSe4O12F2, polymorph F1”.)

The transitions use 1320 bands on a 3×2×2 mesh, and are amplified 10000 times. These are VASP's rows round the strongest, with the energy in eV on its own scale and ε₂ along xx, yy and zz, cut of the off-diagonal columns, which aren't used:

```
    516.857363381475      0.011317209875      0.002253834403      0.016972931096
    516.878301998286      0.073471648150      0.014631780498      0.110188176580
    516.899240615097      0.335881577665      0.066889560005      0.503731523441
    516.920179231908      1.081281009171      0.215330470091      1.621620581005
    516.941117848719      2.451189874173      0.488133511568      3.676083339165
    516.962056465530      3.912923147770      0.779215789699      5.868234103802
    516.982995082341      4.398571604679      0.875916782364      6.596529257808
    517.003933699152      3.481833471199      0.693352253029      5.221671330063
    517.024872315963      1.940842547631      0.386483531553      2.910647057308
    517.045810932774      0.761830908622      0.151702951348      1.142498220565
    517.066749549585      0.210577926762      0.041931754945      0.315796626833
    517.087688166396      0.040987654935      0.008161650938      0.061467479672
    517.108626783207      0.005617968012      0.001118662189      0.008424987920
```

In the strongest row the mean of xx, yy and zz is 3.96, so before any further broadening σ = 517.0 eV × (3.96/10000) × 1764 Å³/(ħc = 1973.3 eV Å) = 18.3 Mb, as 1 Å² is 100 Mb. The table's scale differs from the bands' by a constant, and on theirs that row is at 2.28 eV.

With the PAW file's arbitrary constant, the hole changes the energy by (-1253.663) − (-1126.512) = -127.151 eV, and the lowest empty level is at 2.275 eV. So on the scale with that constant, which isn't the photon's energy, the transitions begin at -124.876 eV. This site stands for O4, O9, O12, O14, O17, O19.

A hole in O20's 1s shell, on a 2×2×2 mesh. The settings with the hole are below, and then the last cycles without it and with it.

(This output is printed above, under “Core-level photoemission of K6CaPbSe4O12F2, polymorph F1”.)

The transitions use 1320 bands on a 3×2×2 mesh, and are amplified 10000 times. These are VASP's rows round the strongest, with the energy in eV on its own scale and ε₂ along xx, yy and zz, cut of the off-diagonal columns, which aren't used:

```
    516.647934446135      0.000425026944      0.035923989257      0.004667799103
    516.668996894368      0.002682320249      0.226669591160      0.029452163207
    516.690059342600      0.011874391700      1.003243909290      0.130354786170
    516.711121790833      0.036874116449      3.114779397106      0.404710470884
    516.732184239065      0.080323810632      6.783572334390      0.881398895232
    516.753246687298      0.122738924770     10.363416011630      1.346523927839
    516.774309135530      0.131564443425     11.106151356627      1.443019007291
    516.795371583763      0.098927220413      8.349169552707      1.084799047885
    516.816434031995      0.052181546816      4.402960934277      0.572069296240
    516.837496480228      0.019308330754      1.628812246910      0.211627878431
    516.858558928460      0.005011893952      0.422692559016      0.054919270957
    516.879621376693      0.000912622240      0.076949934100      0.009997858737
    516.900683824926      0.000116577534      0.009827082659      0.001276798081
```

In the strongest row the mean of xx, yy and zz is 4.23, so before any further broadening σ = 516.8 eV × (4.23/10000) × 1764 Å³/(ħc = 1973.3 eV Å) = 19.5 Mb, as 1 Å² is 100 Mb. The table's scale differs from the bands' by a constant, and on theirs that row is at 2.07 eV.

With the PAW file's arbitrary constant, the hole changes the energy by (-1253.526) − (-1126.515) = -127.012 eV, and the lowest empty level is at 2.063 eV. So on the scale with that constant, which isn't the photon's energy, the transitions begin at -124.949 eV. This site stands for O1, O10, O13, O18, O20.

A hole in O21's 1s shell, on a 2×2×2 mesh. The settings with the hole are below, and then the last cycles without it and with it.

(This output is printed above, under “Core-level photoemission of K6CaPbSe4O12F2, polymorph F1”.)

The transitions use 1320 bands on a 3×2×2 mesh, and are amplified 10000 times. These are VASP's rows round the strongest, with the energy in eV on its own scale and ε₂ along xx, yy and zz, cut of the off-diagonal columns, which aren't used:

```
    516.915729077588      0.006247006255      0.001019721014      0.020690083257
    516.936698672646      0.041083369776      0.006713437034      0.136081697719
    516.957668267705      0.191405988186      0.031314319030      0.634138406346
    516.978637862763      0.631865975747      0.103503885582      2.094118498775
    516.999607457821      1.478185274620      0.242457558914      4.901237130899
    517.020577052879      2.450691315184      0.402527795272      8.130501012292
    517.041546647938      2.879327724883      0.473606383828      9.559166198340
    517.062516242996      2.397115759017      0.394863094972      7.964569869181
    517.083485838054      1.413847766938      0.233236346160      4.701748483453
    517.104455433112      0.590640620725      0.097577837340      1.966059393203
    517.125425028171      0.174709986702      0.028904936012      0.582149515106
    517.146394623229      0.036579459670      0.006060437347      0.122015303233
    517.167364218287      0.005427142901      0.000900141295      0.018095936482
```

In the strongest row the mean of xx, yy and zz is 4.3, so before any further broadening σ = 517.0 eV × (4.3/10000) × 1764 Å³/(ħc = 1973.3 eV Å) = 19.9 Mb, as 1 Å² is 100 Mb. The table's scale differs from the bands' by a constant, and on theirs that row is at 2.34 eV.

With the PAW file's arbitrary constant, the hole changes the energy by (-1253.751) − (-1126.519) = -127.231 eV, and the lowest empty level is at 2.329 eV. So on the scale with that constant, which isn't the photon's energy, the transitions begin at -124.903 eV. This site stands for O5, O21.

A hole in O23's 1s shell, on a 2×2×2 mesh. The settings with the hole are below, and then the last cycles without it and with it.

(This output is printed above, under “Core-level photoemission of K6CaPbSe4O12F2, polymorph F1”.)

The transitions use 1320 bands on a 3×2×2 mesh, and are amplified 10000 times. These are VASP's rows round the strongest, with the energy in eV on its own scale and ε₂ along xx, yy and zz, cut of the off-diagonal columns, which aren't used:

```
    516.986713044348      0.007454870454      0.000840443182      0.007800953738
    517.007644955296      0.054055762784      0.006094008273      0.056602881137
    517.028576866245      0.276884936627      0.031214462337      0.290129439751
    517.049508777194      1.001929896036      0.112951333100      1.050585627988
    517.070440688142      2.561390821872      0.288754397251      2.687670122771
    517.091372599091      4.626248181628      0.521531839481      4.857781088075
    517.112304510039      5.903432590332      0.665510938372      6.203316515835
    517.133236420988      5.322366627347      0.600002046787      5.596730215061
    517.154168331936      3.390199225976      0.382180306569      3.567496241693
    517.175100242885      1.525652616002      0.171985092706      1.606570290474
    517.196032153833      0.485042839558      0.054676840123      0.511123274472
    517.216964064782      0.108937435571      0.012279592501      0.114873189659
    517.237895975731      0.017283053932      0.001948073893      0.018236914898
```

In the strongest row the mean of xx, yy and zz is 4.26, so before any further broadening σ = 517.1 eV × (4.26/10000) × 1764 Å³/(ħc = 1973.3 eV Å) = 19.7 Mb, as 1 Å² is 100 Mb. The table's scale differs from the bands' by a constant, and on theirs that row is at 2.41 eV.

With the PAW file's arbitrary constant, the hole changes the energy by (-1253.873) − (-1126.516) = -127.357 eV, and the lowest empty level is at 2.408 eV. So on the scale with that constant, which isn't the photon's energy, the transitions begin at -124.949 eV. This site stands for O15, O23, O24.

A hole in F1's 1s shell, on a 2×2×2 mesh. The settings with the hole are below, and then the last cycles without it and with it.

(This output is printed above, under “Core-level photoemission of K6CaPbSe4O12F2, polymorph F1”.)

The transitions use 1320 bands on a 3×2×2 mesh, and are amplified 20000 times. These are VASP's rows round the strongest, with the energy in eV on its own scale and ε₂ along xx, yy and zz, cut of the off-diagonal columns, which aren't used:

```
    668.897465185100      0.650412839694      0.517325746301      0.567624673908
    668.920282839975      0.671508772849      0.487903274204      0.610988043443
    668.943100494850      0.643266075200      0.490420217103      0.593970274448
    668.965918149725      0.584137921359      0.598525857870      0.540358276675
    668.988735804600      0.502313684103      0.834774431674      0.477571201942
    669.011553459475      0.415887205139      1.121904586668      0.420392328126
    669.034371114350      0.351277359199      1.296104304044      0.376739459089
    669.057188769225      0.309198676162      1.272935593042      0.346812767113
    669.080006424100      0.261220350891      1.129493180219      0.317954087393
    669.102824078975      0.199342958076      0.944112956120      0.285237114229
    669.125641733850      0.148615276891      0.735129104352      0.263138050882
    669.148459388725      0.119431069151      0.565205485935      0.254835766472
    669.171277043600      0.098788592758      0.504804375360      0.238817834787
```

In the strongest row the mean of xx, yy and zz is 0.675, so before any further broadening σ = 669.0 eV × (0.675/20000) × 1764 Å³/(ħc = 1973.3 eV Å) = 2.02 Mb, as 1 Å² is 100 Mb. The table's scale differs from the bands' by a constant, and on theirs that row is at 5.65 eV.

With the PAW file's arbitrary constant, the hole changes the energy by (-1303.332) − (-1126.470) = -176.862 eV, and the lowest empty level is at 3.896 eV. So on the scale with that constant, which isn't the photon's energy, the transitions begin at -172.966 eV. This site stands for F1, F4.

A hole in F2's 1s shell, on a 2×2×2 mesh. The settings with the hole are below, and then the last cycles without it and with it.

(This output is printed above, under “Core-level photoemission of K6CaPbSe4O12F2, polymorph F1”.)

The transitions use 1320 bands on a 3×2×2 mesh, and are amplified 20000 times. These are VASP's rows round the strongest, with the energy in eV on its own scale and ε₂ along xx, yy and zz, cut of the off-diagonal columns, which aren't used:

```
    666.457674105685      0.000019255061      0.001431393709      0.000178295518
    666.480447401000      0.000158104598      0.011866499023      0.001468494576
    666.503220696316      0.000880833681      0.066908603957      0.008214863390
    666.525993991631      0.003345697054      0.257741008018      0.031359977031
    666.548767286947      0.008697015960      0.680367279428      0.081983343850
    666.571540582263      0.015501997542      1.231797836412      0.146997035613
    666.594313877578      0.018939554217      1.527276670861      0.180613920261
    666.617087172894      0.015819093550      1.292294043336      0.151616696203
    666.639860468209      0.008994927929      0.742739665083      0.086569915496
    666.662633763525      0.003464794123      0.288514201660      0.033453409413
    666.685407058841      0.000899703635      0.075390829616      0.008707058737
    666.708180354156      0.000156811410      0.013199356181      0.001519953744
    666.730953649472      0.000018279080      0.001543385033      0.000177347560
```

In the strongest row the mean of xx, yy and zz is 0.576, so before any further broadening σ = 666.6 eV × (0.576/20000) × 1764 Å³/(ħc = 1973.3 eV Å) = 1.71 Mb, as 1 Å² is 100 Mb. The table's scale differs from the bands' by a constant, and on theirs that row is at 3.21 eV.

With the PAW file's arbitrary constant, the hole changes the energy by (-1303.313) − (-1126.471) = -176.842 eV, and the lowest empty level is at 3.194 eV. So on the scale with that constant, which isn't the photon's energy, the transitions begin at -173.647 eV. This site stands for F2, F3.

A hole in K1's 1s shell, on a 2×2×2 mesh. The settings with the hole are below, and then the last cycles without it and with it.

```
ENCUT = 450
LREAL = Auto
NBANDS = 345
ISMEAR = 0
SIGMA = 0.03
NELECT = 658.0
METAGGA = R2SCAN
ICORELEVEL = 2
CLNT = 3
CLN = 1
CLL = 0
CLZ = 1

       N       E                     dE             d eps       ncg     rms          rms(c)
DAV:   9    -0.112901658292E+04   -0.13284E-03   -0.48148E-04  5295   0.651E-02    0.292E-02
DAV:  10    -0.112901656422E+04    0.18710E-04   -0.91639E-05  3480   0.326E-02
   1 F= -.11290166E+04 E0= -.11290166E+04  d E =-.602558E-20
the core state eigenenergies are
  57-  1s  -3553.7377  2s   -358.2467  2p   -285.2002

       N       E                     dE             d eps       ncg     rms          rms(c)
DAV:  15    -0.114560181774E+04    0.10833E-03   -0.37645E-04  4905   0.694E-02    0.834E-02
DAV:  16    -0.114560178514E+04    0.32607E-04   -0.34448E-04  5010   0.535E-02
   1 F= -.11456018E+04 E0= -.11456018E+04  d E =-.101559E-14
```

The transitions use 1320 bands on a 3×2×2 mesh, and are amplified 500000 times. These are VASP's rows round the strongest, with the energy in eV on its own scale and ε₂ along xx, yy and zz, cut of the off-diagonal columns, which aren't used:

```
   3531.112914562731      0.444623556437      0.267333591880      0.158154166257
   3531.137518980311      0.400323138081      0.299567200487      0.212850923477
   3531.162123397890      0.319694088824      0.343004978987      0.253683616296
   3531.186727815470      0.254231005576      0.407278670853      0.280649196629
   3531.211332233049      0.230539860251      0.468320242292      0.347563857256
   3531.235936650628      0.242015001321      0.481267326933      0.459159024021
   3531.260541068208      0.268105389811      0.442579998166      0.538644009257
   3531.285145485787      0.276170238656      0.387048089621      0.515909855454
   3531.309749903367      0.250473962917      0.342122588371      0.398951636755
   3531.334354320946      0.207137274528      0.300460609761      0.258971048139
   3531.358958738525      0.159269404811      0.242774505378      0.159017548186
   3531.383563156105      0.115089103690      0.180285578444      0.117868734088
   3531.408167573684      0.094071875636      0.149245388538      0.126178467788
```

In the strongest row the mean of xx, yy and zz is 0.416, so before any further broadening σ = 3531.3 eV × (0.416/500000) × 1764 Å³/(ħc = 1973.3 eV Å) = 0.263 Mb, as 1 Å² is 100 Mb. The table's scale differs from the bands' by a constant, and on theirs that row is at 7.05 eV.

With the PAW file's arbitrary constant, the hole changes the energy by (-1145.602) − (-1129.017) = -16.585 eV, and the lowest empty level is at 3.417 eV. So on the scale with that constant, which isn't the photon's energy, the transitions begin at -13.168 eV. This site stands for K1.

A hole in K2's 1s shell, on a 2×2×2 mesh. The settings with the hole are below, and then the last cycles without it and with it.

```
ENCUT = 450
LREAL = Auto
NBANDS = 345
ISMEAR = 0
SIGMA = 0.03
NELECT = 658.0
METAGGA = R2SCAN
ICORELEVEL = 2
CLNT = 3
CLN = 1
CLL = 0
CLZ = 1

       N       E                     dE             d eps       ncg     rms          rms(c)
DAV:   9    -0.112902881956E+04   -0.14045E-03   -0.99768E-04  5730   0.762E-02    0.444E-02
DAV:  10    -0.112902879052E+04    0.29047E-04   -0.11321E-04  3480   0.347E-02
   1 F= -.11290288E+04 E0= -.11290288E+04  d E =-.302488E-17
the core state eigenenergies are
  57-  1s  -3553.7571  2s   -358.2711  2p   -285.2241

       N       E                     dE             d eps       ncg     rms          rms(c)
DAV:  15    -0.114572577641E+04    0.37460E-03   -0.18080E-03  7710   0.132E-01    0.967E-02
DAV:  16    -0.114572579901E+04   -0.22599E-04   -0.68443E-04  6600   0.645E-02
   1 F= -.11457258E+04 E0= -.11457258E+04  d E =-.127990E-12
```

The transitions use 1320 bands on a 3×2×2 mesh, and are amplified 500000 times. These are VASP's rows round the strongest, with the energy in eV on its own scale and ε₂ along xx, yy and zz, cut of the off-diagonal columns, which aren't used:

```
   3532.376699394107      0.323548005347      0.170220833503      0.391049932212
   3532.401287644987      0.395196505710      0.213388922990      0.359249548786
   3532.425875895868      0.398927646007      0.225155902082      0.274405778316
   3532.450464146748      0.394936001382      0.201013576294      0.200971048730
   3532.475052397628      0.452787570095      0.179865214832      0.195031649115
   3532.499640648508      0.527523056414      0.190925981414      0.239811761438
   3532.524228899389      0.525055431030      0.223553367796      0.274640928492
   3532.548817150269      0.428748874253      0.237386063268      0.262412671693
   3532.573405401150      0.312097506530      0.213103845387      0.223316894432
   3532.597993652030      0.266407538663      0.185254102895      0.197822997200
   3532.622581902910      0.313777826110      0.189816664257      0.203369399113
   3532.647170153791      0.382219262527      0.215417246356      0.223365303431
   3532.671758404671      0.382705296799      0.233416173083      0.224003149141
```

In the strongest row the mean of xx, yy and zz is 0.341, so before any further broadening σ = 3532.5 eV × (0.341/500000) × 1764 Å³/(ħc = 1973.3 eV Å) = 0.215 Mb, as 1 Å² is 100 Mb. The table's scale differs from the bands' by a constant, and on theirs that row is at 8.31 eV.

With the PAW file's arbitrary constant, the hole changes the energy by (-1145.726) − (-1129.029) = -16.697 eV, and the lowest empty level is at 3.313 eV. So on the scale with that constant, which isn't the photon's energy, the transitions begin at -13.384 eV. This site stands for K2, K6, K8, K9.

A hole in K3's 1s shell, on a 2×2×2 mesh. The settings with the hole are below, and then the last cycles without it and with it.

```
ENCUT = 450
LREAL = Auto
NBANDS = 345
ISMEAR = 0
SIGMA = 0.03
NELECT = 658.0
METAGGA = R2SCAN
ICORELEVEL = 2
CLNT = 3
CLN = 1
CLL = 0
CLZ = 1

       N       E                     dE             d eps       ncg     rms          rms(c)
DAV:   9    -0.112901216248E+04   -0.13439E-03   -0.59983E-04  5385   0.691E-02    0.344E-02
DAV:  10    -0.112901214596E+04    0.16520E-04   -0.97593E-05  3480   0.346E-02
   1 F= -.11290121E+04 E0= -.11290121E+04  d E =-.596938E-11
the core state eigenenergies are
  57-  1s  -3553.9080  2s   -358.4136  2p   -285.3674

       N       E                     dE             d eps       ncg     rms          rms(c)
DAV:  16    -0.114543720302E+04    0.14406E-03   -0.28643E-04  4095   0.805E-02    0.380E-02
DAV:  17    -0.114543717981E+04    0.23211E-04   -0.36032E-04  4755   0.618E-02
   1 F= -.11454372E+04 E0= -.11454372E+04  d E =-.178945E-12
```

The transitions use 1320 bands on a 3×2×2 mesh, and are amplified 500000 times. These are VASP's rows round the strongest, with the energy in eV on its own scale and ε₂ along xx, yy and zz, cut of the off-diagonal columns, which aren't used:

```
   3532.094537575336      0.217698598440      0.486486245475      0.206728215357
   3532.119150222193      0.234501610207      0.509642858420      0.223060771566
   3532.143762869051      0.214384934993      0.483454575197      0.227964157325
   3532.168375515907      0.178010081920      0.453905694119      0.256895649151
   3532.192988162765      0.156355179685      0.440398443210      0.331009317340
   3532.217600809622      0.163000442239      0.426891602700      0.408595694383
   3532.242213456479      0.196774474071      0.408999440667      0.442469967964
   3532.266826103336      0.227860134352      0.374089852776      0.434855041674
   3532.291438750193      0.216687790051      0.319177673769      0.388274240019
   3532.316051397050      0.170393227866      0.284980193607      0.310585883035
   3532.340664043908      0.130069842417      0.294289002210      0.241836039786
   3532.365276690764      0.108160319294      0.303481865678      0.195377936159
   3532.389889337622      0.089754433017      0.278886541271      0.160734300170
```

In the strongest row the mean of xx, yy and zz is 0.349, so before any further broadening σ = 3532.2 eV × (0.349/500000) × 1764 Å³/(ħc = 1973.3 eV Å) = 0.221 Mb, as 1 Å² is 100 Mb. The table's scale differs from the bands' by a constant, and on theirs that row is at 8.03 eV.

With the PAW file's arbitrary constant, the hole changes the energy by (-1145.437) − (-1129.012) = -16.425 eV, and the lowest empty level is at 3.377 eV. So on the scale with that constant, which isn't the photon's energy, the transitions begin at -13.048 eV. This site stands for K3, K7, K10.

A hole in K4's 1s shell, on a 2×2×2 mesh. The settings with the hole are below, and then the last cycles without it and with it.

```
ENCUT = 450
LREAL = Auto
NBANDS = 345
ISMEAR = 0
SIGMA = 0.03
NELECT = 658.0
METAGGA = R2SCAN
ICORELEVEL = 2
CLNT = 3
CLN = 1
CLL = 0
CLZ = 1

       N       E                     dE             d eps       ncg     rms          rms(c)
DAV:   9    -0.112903803763E+04   -0.17529E-03   -0.61280E-04  5385   0.682E-02    0.367E-02
DAV:  10    -0.112903801219E+04    0.25445E-04   -0.97678E-05  3480   0.336E-02
   1 F= -.11290380E+04 E0= -.11290380E+04  d E =-.444788E-11
the core state eigenenergies are
  57-  1s  -3553.4349  2s   -357.9558  2p   -284.9081

       N       E                     dE             d eps       ncg     rms          rms(c)
DAV:  16    -0.114605053700E+04    0.10779E-03   -0.24173E-04  4230   0.670E-02    0.197E-01
DAV:  17    -0.114605049581E+04    0.41185E-04   -0.24520E-04  4335   0.546E-02
   1 F= -.11460505E+04 E0= -.11460505E+04  d E =-.160750E-35
```

The transitions use 1320 bands on a 3×2×2 mesh, and are amplified 500000 times. These are VASP's rows round the strongest, with the energy in eV on its own scale and ε₂ along xx, yy and zz, cut of the off-diagonal columns, which aren't used:

```
   3532.042905163166      0.215558228038      0.158644596047      0.100215945359
   3532.067480707537      0.286987242592      0.197035825000      0.127569791531
   3532.092056251908      0.355644720261      0.223217899063      0.146784609059
   3532.116631796278      0.403043618770      0.239883609501      0.147336627141
   3532.141207340649      0.429267738188      0.261837219949      0.142764173256
   3532.165782885019      0.435855151574      0.288826746855      0.143444691835
   3532.190358429390      0.423976961065      0.297143642822      0.152999995868
   3532.214933973761      0.399124209070      0.265481429959      0.180874764484
   3532.239509518131      0.359361888702      0.212415698638      0.219629498433
   3532.264085062502      0.302733861124      0.179996408314      0.236913734917
   3532.288660606873      0.263636879466      0.181302032222      0.220156803984
   3532.313236151243      0.272869127227      0.193817774852      0.188735421931
   3532.337811695614      0.300100425261      0.189246450748      0.162915935809
```

In the strongest row the mean of xx, yy and zz is 0.291, so before any further broadening σ = 3532.2 eV × (0.291/500000) × 1764 Å³/(ħc = 1973.3 eV Å) = 0.184 Mb, as 1 Å² is 100 Mb. The table's scale differs from the bands' by a constant, and on theirs that row is at 7.98 eV.

With the PAW file's arbitrary constant, the hole changes the energy by (-1146.050) − (-1129.038) = -17.012 eV, and the lowest empty level is at 3.650 eV. So on the scale with that constant, which isn't the photon's energy, the transitions begin at -13.362 eV. This site stands for K4, K11.

A hole in K5's 1s shell, on a 2×2×2 mesh. The settings with the hole are below, and then the last cycles without it and with it.

```
ENCUT = 450
LREAL = Auto
NBANDS = 345
ISMEAR = 0
SIGMA = 0.03
NELECT = 658.0
METAGGA = R2SCAN
ICORELEVEL = 2
CLNT = 3
CLN = 1
CLL = 0
CLZ = 1

       N       E                     dE             d eps       ncg     rms          rms(c)
DAV:   9    -0.112912967365E+04   -0.17363E-03   -0.73627E-04  5415   0.756E-02    0.388E-02
DAV:  10    -0.112912965290E+04    0.20755E-04   -0.11796E-04  3480   0.375E-02
   1 F= -.11291297E+04 E0= -.11291297E+04  d E =-.200475E-12
the core state eigenenergies are
  57-  1s  -3552.9240  2s   -357.4790  2p   -284.4277

       N       E                     dE             d eps       ncg     rms          rms(c)
DAV:  17    -0.114672017327E+04    0.20041E-03   -0.11875E-03  7185   0.913E-02    0.184E-01
DAV:  18    -0.114672015837E+04    0.14902E-04   -0.10151E-03  6315   0.797E-02
   1 F= -.11467202E+04 E0= -.11467202E+04  d E =-.171277E-32
```

The transitions use 1320 bands on a 3×2×2 mesh, and are amplified 500000 times. These are VASP's rows round the strongest, with the energy in eV on its own scale and ε₂ along xx, yy and zz, cut of the off-diagonal columns, which aren't used:

```
   3539.852103123760      0.307216068001      0.216455347269      0.385456546070
   3539.876645505762      0.301443602459      0.181617463433      0.392088607790
   3539.901187887765      0.283564424789      0.152557743288      0.415618901017
   3539.925730269767      0.283090628725      0.142656517429      0.444242375442
   3539.950272651769      0.311132757373      0.164315890872      0.454715162110
   3539.974815033772      0.349034296077      0.208034909860      0.466700832948
   3539.999357415774      0.365551788723      0.238871988135      0.477457403735
   3540.023899797777      0.342818367388      0.243400446807      0.441657991999
   3540.048442179779      0.291786167543      0.237209565876      0.364765453368
   3540.072984561782      0.254260211716      0.229613008355      0.304463979405
   3540.097526943784      0.262396065679      0.218004025799      0.292833232687
   3540.122069325786      0.291553059539      0.199318347364      0.318475772775
   3540.146611707788      0.292223494603      0.174056798318      0.343101044964
```

In the strongest row the mean of xx, yy and zz is 0.361, so before any further broadening σ = 3540.0 eV × (0.361/500000) × 1764 Å³/(ħc = 1973.3 eV Å) = 0.228 Mb, as 1 Å² is 100 Mb. The table's scale differs from the bands' by a constant, and on theirs that row is at 15.79 eV.

With the PAW file's arbitrary constant, the hole changes the energy by (-1146.720) − (-1129.130) = -17.591 eV, and the lowest empty level is at 3.524 eV. So on the scale with that constant, which isn't the photon's energy, the transitions begin at -14.067 eV. This site stands for K5, K12.

A hole in Ca1's 1s shell, on a 2×2×2 mesh. The settings with the hole are below, and then the last cycles without it and with it.

```
ENCUT = 450
LREAL = Auto
NBANDS = 345
ISMEAR = 0
SIGMA = 0.03
NELECT = 658.0
METAGGA = R2SCAN
ICORELEVEL = 2
CLNT = 4
CLN = 1
CLL = 0
CLZ = 1

       N       E                     dE             d eps       ncg     rms          rms(c)
DAV:   9    -0.113148649545E+04   -0.21310E-03   -0.93027E-04  5730   0.726E-02    0.420E-02
DAV:  10    -0.113148645677E+04    0.38681E-04   -0.10757E-04  3480   0.327E-02
   1 F= -.11314865E+04 E0= -.11314865E+04  d E =-.411415E-15
the core state eigenenergies are
  81-  1s  -3980.7708  2s   -417.5646  2p   -338.3019

       N       E                     dE             d eps       ncg     rms          rms(c)
DAV:  15    -0.117417569522E+04    0.26496E-03   -0.42290E-04  4830   0.801E-02    0.247E-01
DAV:  16    -0.117417562160E+04    0.73626E-04   -0.79789E-04  6285   0.710E-02
   1 F= -.11741756E+04 E0= -.11741756E+04  d E =-.245939E-41
```

The transitions use 1320 bands on a 3×2×2 mesh, and are amplified 600000 times. These are VASP's rows round the strongest, with the energy in eV on its own scale and ε₂ along xx, yy and zz, cut of the off-diagonal columns, which aren't used:

```
   3962.491918197884      0.187775574391      0.090675860307      0.136274134411
   3962.517078340480      0.179836997229      0.097224138042      0.143307062796
   3962.542238483075      0.168015737346      0.138917592650      0.161881674485
   3962.567398625670      0.179588126223      0.219442925632      0.179278871233
   3962.592558768265      0.216578092068      0.327603338528      0.193981479322
   3962.617718910861      0.261428623857      0.426267272495      0.209096839145
   3962.642879053456      0.289613082385      0.454675827466      0.221391112339
   3962.668039196052      0.283630485175      0.382978133720      0.210770463407
   3962.693199338647      0.257908065813      0.266619003099      0.187876946631
   3962.718359481242      0.256691173357      0.182909531393      0.191428869094
   3962.743519623838      0.304738119208      0.149120306532      0.223331605765
   3962.768679766433      0.376881476593      0.150956696209      0.274573107830
   3962.793839909029      0.414623784415      0.175668906398      0.336525145330
```

In the strongest row the mean of xx, yy and zz is 0.322, so before any further broadening σ = 3962.6 eV × (0.322/600000) × 1764 Å³/(ħc = 1973.3 eV Å) = 0.19 Mb, as 1 Å² is 100 Mb. The table's scale differs from the bands' by a constant, and on theirs that row is at 15.50 eV.

With the PAW file's arbitrary constant, the hole changes the energy by (-1174.176) − (-1131.486) = -42.689 eV, and the lowest empty level is at 1.908 eV. So on the scale with that constant, which isn't the photon's energy, the transitions begin at -40.781 eV. This site stands for Ca1.

A hole in Ca2's 1s shell, on a 2×2×2 mesh. The settings with the hole are below, and then the last cycles without it and with it.

```
ENCUT = 450
LREAL = Auto
NBANDS = 345
ISMEAR = 0
SIGMA = 0.03
NELECT = 658.0
METAGGA = R2SCAN
ICORELEVEL = 2
CLNT = 4
CLN = 1
CLL = 0
CLZ = 1

       N       E                     dE             d eps       ncg     rms          rms(c)
DAV:   9    -0.113148356849E+04   -0.18344E-03   -0.88766E-04  5670   0.673E-02    0.419E-02
DAV:  10    -0.113148352420E+04    0.44291E-04   -0.89165E-05  3480   0.307E-02
   1 F= -.11314835E+04 E0= -.11314835E+04  d E =-.204156E-35
the core state eigenenergies are
  81-  1s  -3980.9828  2s   -417.7731  2p   -338.5109

       N       E                     dE             d eps       ncg     rms          rms(c)
DAV:  14    -0.117400476810E+04    0.16562E-03   -0.12576E-03  7365   0.934E-02    0.223E-01
DAV:  15    -0.117400467685E+04    0.91253E-04   -0.11912E-04  3585   0.419E-02
   1 F= -.11740047E+04 E0= -.11740047E+04  d E =-.123799E-13
```

The transitions use 1320 bands on a 3×2×2 mesh, and are amplified 600000 times. These are VASP's rows round the strongest, with the energy in eV on its own scale and ε₂ along xx, yy and zz, cut of the off-diagonal columns, which aren't used:

```
   3962.843017131152      0.234041518533      0.269976401101      0.161065091749
   3962.868188005298      0.245442444357      0.256133199022      0.210939224573
   3962.893358879444      0.265940623887      0.224735786281      0.239665903908
   3962.918529753591      0.286832282797      0.209133577447      0.232017843008
   3962.943700627737      0.325443278248      0.235691792295      0.215545676156
   3962.968871501883      0.377286363923      0.295738765150      0.229229849039
   3962.994042376029      0.391239529450      0.331896045868      0.258651720264
   3963.019213250175      0.352363304250      0.302432549560      0.262803888209
   3963.044384124321      0.319558889741      0.239922218699      0.232977100884
   3963.069554998468      0.317022676078      0.188775092062      0.187452877344
   3963.094725872614      0.302122349507      0.155689164595      0.157710669597
   3963.119896746760      0.268834633291      0.143446504646      0.172397381692
   3963.145067620906      0.243182301503      0.152110422932      0.214116450734
```

In the strongest row the mean of xx, yy and zz is 0.327, so before any further broadening σ = 3963.0 eV × (0.327/600000) × 1764 Å³/(ħc = 1973.3 eV Å) = 0.193 Mb, as 1 Å² is 100 Mb. The table's scale differs from the bands' by a constant, and on theirs that row is at 15.85 eV.

With the PAW file's arbitrary constant, the hole changes the energy by (-1174.005) − (-1131.484) = -42.521 eV, and the lowest empty level is at 1.823 eV. So on the scale with that constant, which isn't the photon's energy, the transitions begin at -40.698 eV. This site stands for Ca2.

A hole in Se1's 1s shell, on a 2×2×2 mesh. The settings with the hole are below, and then the last cycles without it and with it.

```
ENCUT = 450
LREAL = Auto
NBANDS = 344
ISMEAR = 0
SIGMA = 0.03
METAGGA = R2SCAN
ICORELEVEL = 2
CLNT = 5
CLN = 1
CLL = 0
CLZ = 1
NELECT = 656.0

       N       E                     dE             d eps       ncg     rms          rms(c)
DAV:   7    -0.112652503662E+04   -0.43411E-03   -0.20844E-03  5865   0.928E-02    0.919E-02
DAV:   8    -0.112652493540E+04    0.10122E-03   -0.33844E-04  4575   0.580E-02
   1 F= -.11265249E+04 E0= -.11265249E+04  d E =-.337442E-18
the core state eigenenergies are
  85-  1s -12574.5456  2s  -1628.3710  2p  -1436.2797  3s   -220.5542  3p   -159.2418
       3d    -57.4610

       N       E                     dE             d eps       ncg     rms          rms(c)
DAV:  14    -0.815981265287E+03    0.17147E-03   -0.19901E-04  4005   0.716E-02    0.451E-02
DAV:  15    -0.815981189949E+03    0.75338E-04   -0.45200E-04  4695   0.783E-02
   1 F= -.81598119E+03 E0= -.81598119E+03  d E =-.162121E-14
```

The transitions use 1320 bands on a 3×2×2 mesh, and are amplified 6e+06 times. These are VASP's rows round the strongest, with the energy in eV on its own scale and ε₂ along xx, yy and zz, cut of the off-diagonal columns, which aren't used:

```
  12504.516540535216      0.001249963368      0.000867625804      0.001521205566
  12504.540940050154      0.017928307147      0.012445392205      0.021810512660
  12504.565339565092      0.159782989146      0.110926078876      0.194309660247
  12504.589739080029      0.884849034828      0.614335738208      1.075651764006
  12504.614138594967      3.044761009050      2.114087350591      3.699950277114
  12504.638538109904      6.509992960798      4.520463579537      7.907969165737
  12504.662937624842      8.648661476082      6.005977335842     10.502116098034
  12504.687337139780      7.139306662765      4.958185159016      8.666210010565
  12504.711736654717      3.661841418659      2.543300697146      4.443445228676
  12504.736136169655      1.167016416921      0.810599235976      1.415619146467
  12504.760535684592      0.231100780823      0.160534347529      0.280247791781
  12504.784935199530      0.028668879563      0.019986348809      0.035118991990
  12504.809334714468      0.006270472838      0.005579245724      0.013967110014
```

In the strongest row the mean of xx, yy and zz is 8.39, so before any further broadening σ = 12504.7 eV × (8.39/6e+06) × 1764 Å³/(ħc = 1973.3 eV Å) = 1.56 Mb, as 1 Å² is 100 Mb. The table's scale differs from the bands' by a constant, and on theirs that row is at 1.12 eV.

With the PAW file's arbitrary constant, the hole changes the energy by (-815.981) − (-1126.525) = 310.544 eV, and the lowest empty level is at 1.122 eV. So on the scale with that constant, which isn't the photon's energy, the transitions begin at 311.666 eV. This site stands for Se1, Se2, Se5, Se8.

A hole in Se3's 1s shell, on a 2×2×2 mesh. The settings with the hole are below, and then the last cycles without it and with it.

```
ENCUT = 450
LREAL = Auto
NBANDS = 344
ISMEAR = 0
SIGMA = 0.03
METAGGA = R2SCAN
ICORELEVEL = 2
CLNT = 5
CLN = 1
CLL = 0
CLZ = 1
NELECT = 656.0

       N       E                     dE             d eps       ncg     rms          rms(c)
DAV:   7    -0.112652414597E+04   -0.41982E-03   -0.21508E-03  5820   0.944E-02    0.929E-02
DAV:   8    -0.112652405296E+04    0.93010E-04   -0.33755E-04  4545   0.585E-02
   1 F= -.11265241E+04 E0= -.11265241E+04  d E =-.454008E-16
the core state eigenenergies are
  85-  1s -12574.7617  2s  -1628.5884  2p  -1436.4969  3s   -220.7768  3p   -159.4646
       3d    -57.6840

       N       E                     dE             d eps       ncg     rms          rms(c)
DAV:  15    -0.815809882995E+03    0.12934E-03   -0.24632E-04  4515   0.617E-02    0.393E-02
DAV:  16    -0.815809817498E+03    0.65497E-04   -0.42884E-04  4755   0.719E-02
   1 F= -.81580982E+03 E0= -.81580982E+03  d E =-.997166E-25
```

The transitions use 1320 bands on a 3×2×2 mesh, and are amplified 6e+06 times. These are VASP's rows round the strongest, with the energy in eV on its own scale and ε₂ along xx, yy and zz, cut of the off-diagonal columns, which aren't used:

```
  12504.647177699588      0.019382131762      0.002105075478      0.008864719312
  12504.671580237626      0.011316241658      0.006679627608      0.014007750621
  12504.695982775664      0.100577197691      0.065201521554      0.133949453854
  12504.720385313702      0.619194844820      0.401714695660      0.825107034768
  12504.744787851740      2.369192856687      1.537636653820      3.157851325536
  12504.769190389778      5.631473217805      3.656265860038      7.507953719959
  12504.793592927816      8.315544767309      5.400935675335     11.089170085714
  12504.817995465854      7.627913044057      4.956175164325     10.174739098648
  12504.842398003892      4.346766700147      2.825334408168      5.799539097982
  12504.866800541929      1.538762799363      1.000547609326      2.053566529936
  12504.891203079967      0.338392640426      0.220114890537      0.451718902227
  12504.915605618005      0.046228852669      0.030081804602      0.061726405834
  12504.940008156043      0.003923262310      0.002553877965      0.005239815114
```

In the strongest row the mean of xx, yy and zz is 8.27, so before any further broadening σ = 12504.8 eV × (8.27/6e+06) × 1764 Å³/(ħc = 1973.3 eV Å) = 1.54 Mb, as 1 Å² is 100 Mb. The table's scale differs from the bands' by a constant, and on theirs that row is at 1.25 eV.

With the PAW file's arbitrary constant, the hole changes the energy by (-815.810) − (-1126.524) = 310.714 eV, and the lowest empty level is at 0.974 eV. So on the scale with that constant, which isn't the photon's energy, the transitions begin at 311.688 eV. This site stands for Se3, Se4, Se6, Se7.

### K2SeO3, a competing phase

Within 0.02 Å its space group is P-3, and its cell of 12 atoms has these vectors in Å, which fix x, y and z: a₁ = (6.0943, 0.0000, 0.0000); a₂ = (-3.0472, 5.2778, 0.0000); a₃ = (0.0000, 0.0000, 6.8509). Each atom's number in VASP's tables for this cell (a supercell has its own), its site and its fractional coordinates are:

(This output is printed above, under “NMR shieldings of K6CaPbSe4O12F2, polymorph F1”.)

(This table is printed above, under “NMR shieldings of K6CaPbSe4O12F2, polymorph F1”.)

Its holes are made in a supercell of 36 atoms, in which a hole's images lie at least 9.2 Å away. The electron leaves the cell, whose charge a uniform background cancels.

With this electronic permittivity, from r²SCAN for independent particles, the images' energy is 0.825 eV.

(This output is printed above, under “Core-level photoemission of K6CaPbSe4O12F2, polymorph F1”.)

A hole in O1's 1s shell, on a 2×2×2 mesh. The settings with the hole are below, and then the last cycles without it and with it.

(This output is printed above, under “Core-level photoemission of K6CaPbSe4O12F2, polymorph F1”.)

The transitions use 496 bands on a 3×3×3 mesh, and are amplified 10000 times. These are VASP's rows round the strongest, with the energy in eV on its own scale and ε₂ along xx, yy and zz, cut of the off-diagonal columns, which aren't used:

```
    516.255271947623      0.014744213976      0.013642256372      0.017354251201
    516.276412978811      0.106999591269      0.098994099272      0.125808858323
    516.297554009999      0.547906359578      0.506870325269      0.643541080572
    516.318695041187      1.979785153999      1.831353114496      2.322905146008
    516.339836072375      5.047564575949      4.668732125510      5.916270024140
    516.360977103563      9.078316563799      8.396230080129     10.630149576210
    516.382118134751     11.514483307346     10.648382953126     13.469978095899
    516.403259165939     10.294668261610      9.519397429638     12.032272565653
    516.424400197126      6.484691823932      5.995723017087      7.572945298688
    516.445541228314      2.876297900933      2.659120749808      3.356436204185
    516.466682259502      0.897827850874      0.829938381867      1.046974219197
    516.487823290690      0.197111621915      0.182183926636      0.229711291259
    516.508964321878      0.030418830145      0.028111357183      0.035429691481
```

In the strongest row the mean of xx, yy and zz is 11.9, so before any further broadening σ = 516.4 eV × (11.9/10000) × 661 Å³/(ħc = 1973.3 eV Å) = 20.5 Mb, as 1 Å² is 100 Mb. The table's scale differs from the bands' by a constant, and on theirs that row is at 1.68 eV.

With the PAW file's arbitrary constant, the hole changes the energy by (-449.106) − (-322.549) = -126.557 eV, and the lowest empty level is at 1.672 eV. So on the scale with that constant, which isn't the photon's energy, the transitions begin at -124.885 eV. This site stands for O1.

A hole in K1's 1s shell, on a 2×2×2 mesh. The settings with the hole are below, and then the last cycles without it and with it.

```
ENCUT = 450
LREAL = Auto
NBANDS = 123
ISMEAR = 0
SIGMA = 0.03
NELECT = 230.0
METAGGA = R2SCAN
ICORELEVEL = 2
CLNT = 2
CLN = 1
CLL = 0
CLZ = 1

       N       E                     dE             d eps       ncg     rms          rms(c)
DAV:   7    -0.325088011918E+03   -0.15187E-03   -0.89511E-04  1000   0.105E-01    0.490E-02
DAV:   8    -0.325088001484E+03    0.10435E-04   -0.95217E-05   780   0.522E-02
   1 F= -.32508800E+03 E0= -.32508800E+03  d E =-.725196E-27
the core state eigenenergies are
  19-  1s  -3554.1281  2s   -358.6570  2p   -285.6084

       N       E                     dE             d eps       ncg     rms          rms(c)
DAV:  14    -0.341709053218E+03    0.85268E-04   -0.12320E-03  1288   0.132E-01    0.301E-01
DAV:  15    -0.341709029609E+03    0.23610E-04   -0.17167E-04  1000   0.414E-02
   1 F= -.34170903E+03 E0= -.34170903E+03  d E =-.134632E-40
```

The transitions use 496 bands on a 3×3×3 mesh, and are amplified 500000 times. These are VASP's rows round the strongest, with the energy in eV on its own scale and ε₂ along xx, yy and zz, cut of the off-diagonal columns, which aren't used:

```
   3538.944193615262      0.355587766415      0.355587766420      0.160645169283
   3538.968785322789      0.365243411421      0.365243411426      0.117774191001
   3538.993377030316      0.421902126574      0.421902126580      0.117428657696
   3539.017968737843      0.546526934693      0.546526934701      0.222986996502
   3539.042560445370      0.714421027805      0.714421027815      0.445569242244
   3539.067152152898      0.839552034294      0.839552034306      0.660474926727
   3539.091743860425      0.831400086893      0.831400086905      0.689843802807
   3539.116335567952      0.707670160208      0.707670160219      0.584784738903
   3539.140927275479      0.571977978839      0.571977978847      0.574607856780
   3539.165518983007      0.512750212819      0.512750212826      0.723481113577
   3539.190110690534      0.536976664244      0.536976664252      0.857141244265
   3539.214702398061      0.591904854246      0.591904854254      0.853449750321
   3539.239294105588      0.614080599035      0.614080599043      0.764509711813
```

In the strongest row the mean of xx, yy and zz is 0.784, so before any further broadening σ = 3539.1 eV × (0.784/500000) × 661 Å³/(ħc = 1973.3 eV Å) = 0.186 Mb, as 1 Å² is 100 Mb. The table's scale differs from the bands' by a constant, and on theirs that row is at 14.88 eV.

With the PAW file's arbitrary constant, the hole changes the energy by (-341.709) − (-325.088) = -16.621 eV, and the lowest empty level is at 3.001 eV. So on the scale with that constant, which isn't the photon's energy, the transitions begin at -13.620 eV. This site stands for K1.

A hole in K2's 1s shell, on a 2×2×2 mesh. The settings with the hole are below, and then the last cycles without it and with it.

```
ENCUT = 450
LREAL = Auto
NBANDS = 123
ISMEAR = 0
SIGMA = 0.03
NELECT = 230.0
METAGGA = R2SCAN
ICORELEVEL = 2
CLNT = 2
CLN = 1
CLL = 0
CLZ = 1

       N       E                     dE             d eps       ncg     rms          rms(c)
DAV:   7    -0.325066848180E+03   -0.16143E-03   -0.30613E-04   880   0.652E-02    0.388E-02
DAV:   8    -0.325066831885E+03    0.16294E-04   -0.43718E-05   664   0.423E-02
   1 F= -.32506683E+03 E0= -.32506683E+03  d E =-.297749E-20
the core state eigenenergies are
  19-  1s  -3554.5866  2s   -359.1005  2p   -286.0535

       N       E                     dE             d eps       ncg     rms          rms(c)
DAV:  15    -0.341182755386E+03    0.11559E-04   -0.40469E-04  1184   0.710E-02    0.244E-01
DAV:  16    -0.341182721438E+03    0.33948E-04   -0.27818E-04  1168   0.599E-02
   1 F= -.34118272E+03 E0= -.34118272E+03  d E =-.607239E-34
```

The transitions use 496 bands on a 3×3×3 mesh, and are amplified 500000 times. These are VASP's rows round the strongest, with the energy in eV on its own scale and ε₂ along xx, yy and zz, cut of the off-diagonal columns, which aren't used:

```
   3531.065586777225      1.027711651738      1.027711651752      0.475199643996
   3531.090209872732      1.204907188740      1.204907188757      0.540603568527
   3531.114832968239      1.245119525044      1.245119525062      0.702541516589
   3531.139456063746      1.179663486018      1.179663486034      0.751446352513
   3531.164079159254      1.187386779100      1.187386779117      0.645175687005
   3531.188702254760      1.335989581084      1.335989581103      0.520728918130
   3531.213325350267      1.441657833140      1.441657833161      0.452469694844
   3531.237948445775      1.351005924014      1.351005924033      0.447353469513
   3531.262571541281      1.200652623863      1.200652623880      0.556981122810
   3531.287194636789      1.092416115143      1.092416115159      0.740801172735
   3531.311817732296      0.974790926354      0.974790926368      0.811345792850
   3531.336440827803      0.900312081581      0.900312081593      0.703625038119
   3531.361063923310      0.926793861174      0.926793861187      0.528735313953
```

In the strongest row the mean of xx, yy and zz is 1.11, so before any further broadening σ = 3531.2 eV × (1.11/500000) × 661 Å³/(ħc = 1973.3 eV Å) = 0.263 Mb, as 1 Å² is 100 Mb. The table's scale differs from the bands' by a constant, and on theirs that row is at 7.00 eV.

With the PAW file's arbitrary constant, the hole changes the energy by (-341.183) − (-325.067) = -16.116 eV, and the lowest empty level is at 3.151 eV. So on the scale with that constant, which isn't the photon's energy, the transitions begin at -12.965 eV. This site stands for K2.

A hole in K3's 1s shell, on a 2×2×2 mesh. The settings with the hole are below, and then the last cycles without it and with it.

```
ENCUT = 450
LREAL = Auto
NBANDS = 123
ISMEAR = 0
SIGMA = 0.03
NELECT = 230.0
METAGGA = R2SCAN
ICORELEVEL = 2
CLNT = 2
CLN = 1
CLL = 0
CLZ = 1

       N       E                     dE             d eps       ncg     rms          rms(c)
DAV:   7    -0.325128404435E+03   -0.14419E-03   -0.72555E-04   976   0.981E-02    0.436E-02
DAV:   8    -0.325128382975E+03    0.21460E-04   -0.14831E-04   888   0.631E-02
   1 F= -.32512838E+03 E0= -.32512838E+03  d E =-.111605E-10
the core state eigenenergies are
  19-  1s  -3553.9727  2s   -358.5117  2p   -285.4621

       N       E                     dE             d eps       ncg     rms          rms(c)
DAV:  16    -0.341984621199E+03    0.95400E-04   -0.15584E-04   896   0.554E-02    0.128E-01
DAV:  17    -0.341984599235E+03    0.21963E-04   -0.13600E-04   880   0.399E-02
   1 F= -.34198460E+03 E0= -.34198460E+03  d E =-.138926E-17
```

The transitions use 496 bands on a 3×3×3 mesh, and are amplified 500000 times. These are VASP's rows round the strongest, with the energy in eV on its own scale and ε₂ along xx, yy and zz, cut of the off-diagonal columns, which aren't used:

```
   3542.110107737657      0.167331972526      0.167331972528      0.247205371663
   3542.134692488868      0.156122714831      0.156122714833      0.557659865733
   3542.159277240080      0.182925796873      0.182925796876      1.089509439435
   3542.183861991292      0.214741758628      0.214741758631      1.735064471733
   3542.208446742504      0.270722949262      0.270722949266      2.458486894703
   3542.233031493716      0.360458406694      0.360458406699      3.139290176884
   3542.257616244928      0.441794828879      0.441794828885      3.264856953261
   3542.282200996140      0.484426070429      0.484426070436      2.596359648405
   3542.306785747352      0.475478381789      0.475478381796      1.772536821600
   3542.331370498564      0.392101513126      0.392101513131      1.346830906006
   3542.355955249775      0.279445786562      0.279445786566      1.079958526500
   3542.380540000987      0.216642926743      0.216642926746      0.697947716705
   3542.405124752199      0.201865208999      0.201865209002      0.366386854433
```

In the strongest row the mean of xx, yy and zz is 1.38, so before any further broadening σ = 3542.3 eV × (1.38/500000) × 661 Å³/(ħc = 1973.3 eV Å) = 0.328 Mb, as 1 Å² is 100 Mb. The table's scale differs from the bands' by a constant, and on theirs that row is at 18.05 eV.

With the PAW file's arbitrary constant, the hole changes the energy by (-341.985) − (-325.128) = -16.856 eV, and the lowest empty level is at 3.291 eV. So on the scale with that constant, which isn't the photon's energy, the transitions begin at -13.565 eV. This site stands for K3.

A hole in Se1's 1s shell, on a 2×2×2 mesh. The settings with the hole are below, and then the last cycles without it and with it.

```
ENCUT = 450
LREAL = Auto
NBANDS = 122
ISMEAR = 0
SIGMA = 0.03
METAGGA = R2SCAN
ICORELEVEL = 2
CLNT = 3
CLN = 1
CLL = 0
CLZ = 1
NELECT = 228.0

       N       E                     dE             d eps       ncg     rms          rms(c)
DAV:   7    -0.322559754887E+03   -0.14009E-03   -0.26367E-05   616   0.173E-02    0.169E-02
DAV:   8    -0.322559744184E+03    0.10702E-04   -0.16890E-05   584   0.130E-02
   1 F= -.32255974E+03 E0= -.32255974E+03  d E =-.240512E-13
the core state eigenenergies are
  31-  1s -12575.4320  2s  -1629.2601  2p  -1437.1679  3s   -221.4644  3p   -160.1525
       3d    -58.3725

       N       E                     dE             d eps       ncg     rms          rms(c)
DAV:  10    -0.112643148310E+02    0.15014E-05   -0.66062E-04  1164   0.861E-02    0.508E-02
DAV:  11    -0.112643154783E+02   -0.64735E-06   -0.23071E-04   944   0.590E-02
   1 F= -.11264315E+02 E0= -.11264315E+02  d E =-.837543E-27
```

The transitions use 496 bands on a 3×3×3 mesh, and are amplified 6e+06 times. These are VASP's rows round the strongest, with the energy in eV on its own scale and ε₂ along xx, yy and zz, cut of the off-diagonal columns, which aren't used:

```
  12503.981332407609      0.014391800292      0.014391800292      0.000000101007
  12504.005748147043      0.188946543362      0.188946543365      0.000001293215
  12504.030163886477      1.551417640750      1.551417640772      0.000010321697
  12504.054579625910      7.970713923946      7.970713924060      0.000051366061
  12504.078995365344     25.635367391645     25.635367392011      0.000159412613
  12504.103411104777     51.632910006417     51.632910007155      0.000308573312
  12504.127826844211     65.147709927964     65.147709928894      0.000372599033
  12504.152242583645     51.506611194490     51.506611195225      0.000280685961
  12504.176658323078     25.520288150895     25.520288151259      0.000131926506
  12504.201074062512      7.924917454652      7.924917454766      0.000038690220
  12504.225489801946      1.542336547726      1.542336547748      0.000007080144
  12504.249905541379      0.188100823035      0.188100823038      0.000000808459
  12504.274321280813      0.014373036813      0.014373036813      0.000000057602
```

In the strongest row the mean of xx, yy and zz is 43.4, so before any further broadening σ = 12504.1 eV × (43.4/6e+06) × 661 Å³/(ħc = 1973.3 eV Å) = 3.03 Mb, as 1 Å² is 100 Mb. The table's scale differs from the bands' by a constant, and on theirs that row is at 0.59 eV.

With the PAW file's arbitrary constant, the hole changes the energy by (-11.264) − (-322.560) = 311.295 eV, and the lowest empty level is at 0.580 eV. So on the scale with that constant, which isn't the photon's energy, the transitions begin at 311.875 eV. This site stands for Se1.

### PbSeO3, a competing phase

Within 0.02 Å its space group is P21/m, and its cell of 10 atoms has these vectors in Å, which fix x, y and z: a₁ = (4.5351, 0.0000, 0.0017); a₂ = (0.0000, 5.4902, 0.0000); a₃ = (-1.8280, 0.0000, 6.2595). Each atom's number in VASP's tables for this cell (a supercell has its own), its site and its fractional coordinates are:

(This output is printed above, under “NMR shieldings of K6CaPbSe4O12F2, polymorph F1”.)

(This table is printed above, under “NMR shieldings of K6CaPbSe4O12F2, polymorph F1”.)

Its holes are made in a supercell of 40 atoms, in which a hole's images lie at least 8.8 Å away. The electron leaves the cell, whose charge a uniform background cancels.

With this electronic permittivity, from r²SCAN for independent particles, the images' energy is 0.526 eV.

(This output is printed above, under “Core-level photoemission of K6CaPbSe4O12F2, polymorph F1”.)

A hole in O1's 1s shell, on a 2×2×2 mesh. The settings with the hole are below, and then the last cycles without it and with it.

(This output is printed above, under “Core-level photoemission of K6CaPbSe4O12F2, polymorph F1”.)

The transitions use 464 bands on a 3×3×3 mesh, and are amplified 10000 times. These are VASP's rows round the strongest, with the energy in eV on its own scale and ε₂ along xx, yy and zz, cut of the off-diagonal columns, which aren't used:

```
    519.948138781321      0.000661521559      0.091804349156      0.192670680057
    519.968875371103      0.002735199450      0.377501540299      0.795149968552
    519.989611960884      0.008459562826      1.153030337867      2.437531607946
    520.010348550666      0.019887157747      2.660557535705      5.640925259552
    520.031085140448      0.036147961095      4.737559117852     10.054942432659
    520.051821730229      0.051496593865      6.645305401363     14.074708480922
    520.072558320011      0.057791338644      7.424786121624     15.638616501301
    520.093294909793      0.050819827374      6.578465235025     13.744756547747
    520.114031499574      0.034562422194      4.541693145032      9.405256873027
    520.134768089356      0.017887081684      2.389503309276      4.907456972138
    520.155504679138      0.006935266582      0.939101592333      1.915221203330
    520.176241268919      0.001988020140      0.271542035184      0.550710450897
    520.196977858701      0.000416906724      0.057153695221      0.115417187376
```

In the strongest row the mean of xx, yy and zz is 7.71, so before any further broadening σ = 520.1 eV × (7.71/10000) × 623 Å³/(ħc = 1973.3 eV Å) = 12.7 Mb, as 1 Å² is 100 Mb. The table's scale differs from the bands' by a constant, and on theirs that row is at 5.37 eV.

With the PAW file's arbitrary constant, the hole changes the energy by (-884.740) − (-754.506) = -130.234 eV, and the lowest empty level is at 5.325 eV. So on the scale with that constant, which isn't the photon's energy, the transitions begin at -124.908 eV. This site stands for O1.

A hole in O2's 1s shell, on a 2×2×2 mesh. The settings with the hole are below, and then the last cycles without it and with it.

(This output is printed above, under “Core-level photoemission of K6CaPbSe4O12F2, polymorph F1”.)

The transitions use 464 bands on a 3×3×3 mesh, and are amplified 10000 times. These are VASP's rows round the strongest, with the energy in eV on its own scale and ε₂ along xx, yy and zz, cut of the off-diagonal columns, which aren't used:

```
    520.410463165671      4.881085440724      6.350605266472      0.007220743153
    520.431201975043      5.121769801802      5.152993341925      0.008163680035
    520.451940784414      5.110881213120      3.269787596833      0.014071348169
    520.472679593786      6.496771448895      2.163094665297      0.031368298293
    520.493418403157     10.039164773609      2.240675023070      0.062598973646
    520.514157212529     14.540649600661      2.804803005669      0.099988032404
    520.534896021900     17.429004549202      2.949176475773      0.125919158994
    520.555634831272     16.714906606173      2.391233955417      0.125422053499
    520.576373640643     12.757523637781      1.505772892477      0.099500613089
    520.597112450015      7.774294799663      0.752737347260      0.063167149937
    520.617851259386      3.782284540502      0.302650130440      0.031940694286
    520.638590068758      1.452333902488      0.097286073377      0.012650567987
    520.659328878129      0.430646701827      0.024454127296      0.003832105232
```

In the strongest row the mean of xx, yy and zz is 6.83, so before any further broadening σ = 520.5 eV × (6.83/10000) × 623 Å³/(ħc = 1973.3 eV Å) = 11.2 Mb, as 1 Å² is 100 Mb. The table's scale differs from the bands' by a constant, and on theirs that row is at 5.83 eV.

With the PAW file's arbitrary constant, the hole changes the energy by (-884.895) − (-754.511) = -130.384 eV, and the lowest empty level is at 5.692 eV. So on the scale with that constant, which isn't the photon's energy, the transitions begin at -124.692 eV. This site stands for O2.

A hole in Se1's 1s shell, on a 2×2×2 mesh. The settings with the hole are below, and then the last cycles without it and with it.

```
ENCUT = 450
LREAL = Auto
NBANDS = 120
ISMEAR = 0
SIGMA = 0.03
METAGGA = R2SCAN
ICORELEVEL = 2
CLNT = 2
CLN = 1
CLL = 0
CLZ = 1
NELECT = 224.0

       N       E                     dE             d eps       ncg     rms          rms(c)
DAV:   6    -0.754517898919E+03    0.69642E-04   -0.96531E-04  1776   0.804E-02    0.879E-02
DAV:   7    -0.754517919850E+03   -0.20932E-04   -0.15441E-04  1192   0.475E-02
   1 F= -.75451792E+03 E0= -.75451792E+03  d E =-.520012E-21
the core state eigenenergies are
  25-  1s -12571.9559  2s  -1625.7917  2p  -1433.6998  3s   -217.9727  3p   -156.6609
       3d    -54.8823

       N       E                     dE             d eps       ncg     rms          rms(c)
DAV:  11    -0.446975541259E+03    0.40447E-04   -0.44889E-04  1952   0.812E-02    0.621E-02
DAV:  12    -0.446975531307E+03    0.99520E-05   -0.57131E-05  1016   0.345E-02
   1 F= -.44697553E+03 E0= -.44697553E+03  d E =-.943516E-13
```

The transitions use 464 bands on a 3×3×3 mesh, and are amplified 6e+06 times. These are VASP's rows round the strongest, with the energy in eV on its own scale and ε₂ along xx, yy and zz, cut of the off-diagonal columns, which aren't used:

```
  12507.643987165678      0.000015676353      0.028305495582      0.000005963853
  12507.668361163973      0.000172887465      0.325144522038      0.000064214158
  12507.692735162267      0.001189352287      2.350249706741      0.000430505171
  12507.717109160561      0.005105557573     10.710867275617      0.001797651007
  12507.741483158856      0.013681741776     30.837595246352      0.004677182274
  12507.765857157148      0.022898719873     56.198893579118      0.007586367195
  12507.790231155443      0.023949046785     64.940217373152      0.007675916639
  12507.814605153737      0.015661760645     47.644009628434      0.004848635166
  12507.838979152031      0.006408712575     22.209315884486      0.001913949123
  12507.863353150326      0.001642161927      6.578544480738      0.000472700321
  12507.887727148620      0.000263721303      1.237471926445      0.000073149377
  12507.912101146914      0.000026567651      0.147651478152      0.000007104440
  12507.936475145209      0.000001680540      0.011156565562      0.000000433865
```

In the strongest row the mean of xx, yy and zz is 21.7, so before any further broadening σ = 12507.8 eV × (21.7/6e+06) × 623 Å³/(ħc = 1973.3 eV Å) = 1.43 Mb, as 1 Å² is 100 Mb. The table's scale differs from the bands' by a constant, and on theirs that row is at 4.25 eV.

With the PAW file's arbitrary constant, the hole changes the energy by (-446.976) − (-754.518) = 307.542 eV, and the lowest empty level is at 4.236 eV. So on the scale with that constant, which isn't the photon's energy, the transitions begin at 311.778 eV. This site stands for Se1.

### CaF2, a competing phase

Within 0.02 Å its space group is Fm-3m, and its cell of 3 atoms has these vectors in Å, which fix x, y and z: a₁ = (0.0000, 2.7067, 2.7067); a₂ = (2.7067, 0.0000, 2.7067); a₃ = (2.7067, 2.7067, 0.0000). Each atom's number in VASP's tables for this cell (a supercell has its own), its site and its fractional coordinates are:

```
  1 F1    0.25000 0.25000 0.25000
  2 F1    0.75000 0.75000 0.75000
  3 Ca1   0.50000 0.50000 0.50000
```

| Site | Atoms in the cell | Neighbours (within 1.2 times either atom's nearest, as they are or scaled by covalent radii, with no atom but hydrogen between; a cation among anions lists only those) |
| --- | --- | --- |
| F1 | 2 | 4 Ca at 2.34 Å; 6 F at 2.71 Å |
| Ca1 | 1 | 8 F at 2.34 Å |

Its holes are made in a supercell of 39 atoms, in which a hole's images lie at least 8.6 Å away. The electron leaves the cell, whose charge a uniform background cancels.

With this electronic permittivity, from r²SCAN for independent particles, the images' energy is 1.150 eV.

(This output is printed above, under “Core-level photoemission of K6CaPbSe4O12F2, polymorph F1”.)

A hole in F1's 1s shell, on a 3×3×3 mesh. The settings with the hole are below, and then the last cycles without it and with it.

(This output is printed above, under “Core-level photoemission of K6CaPbSe4O12F2, polymorph F1”.)

The transitions use 448 bands on a 4×4×4 mesh, and are amplified 20000 times. These are VASP's rows round the strongest, with the energy in eV on its own scale and ε₂ along xx, yy and zz, cut of the off-diagonal columns, which aren't used:

```
    670.620074003377      0.776391019121      0.776391019121      0.776391019121
    670.642873942646      1.456793839451      1.456793839451      1.456793839451
    670.665673881914      2.434479671726      2.434479671726      2.434479671726
    670.688473821183      3.639622565898      3.639622565898      3.639622565898
    670.711273760451      5.016505718588      5.016505718588      5.016505718588
    670.734073699720      6.388432627037      6.388432627037      6.388432627037
    670.756873638988      7.249457772206      7.249457772206      7.249457772206
    670.779673578257      7.055739469433      7.055739469433      7.055739469433
    670.802473517526      5.726951443151      5.726951443151      5.726951443151
    670.825273456794      3.756575374798      3.756575374798      3.756575374798
    670.848073396063      1.912311018851      1.912311018851      1.912311018851
    670.870873335331      0.725163341431      0.725163341431      0.725163341431
    670.893673274600      0.198297361013      0.198297361013      0.198297361013
```

In the strongest row the mean of xx, yy and zz is 7.25, so before any further broadening σ = 670.8 eV × (7.25/20000) × 516 Å³/(ħc = 1973.3 eV Å) = 6.35 Mb, as 1 Å² is 100 Mb. The table's scale differs from the bands' by a constant, and on theirs that row is at 7.37 eV.

With the PAW file's arbitrary constant, the hole changes the energy by (-515.880) − (-337.500) = -178.380 eV, and the lowest empty level is at 6.579 eV. So on the scale with that constant, which isn't the photon's energy, the transitions begin at -171.801 eV. This site stands for F1.

A hole in Ca1's 1s shell, on a 3×3×3 mesh. The settings with the hole are below, and then the last cycles without it and with it.

```
ENCUT = 450
LREAL = Auto
NBANDS = 152
ISMEAR = 0
SIGMA = 0.03
NELECT = 288.0
METAGGA = R2SCAN
ICORELEVEL = 2
CLNT = 2
CLN = 1
CLL = 0
CLZ = 1

       N       E                     dE             d eps       ncg     rms          rms(c)
DAV:   6    -0.342500956763E+03   -0.44628E-04   -0.18604E-04  1528   0.958E-02    0.371E-02
DAV:   7    -0.342500935772E+03    0.20991E-04   -0.37527E-04  2216   0.107E-01
   1 F= -.34250094E+03 E0= -.34250094E+03  d E =-.222256E-23
the core state eigenenergies are
  27-  1s  -3979.4478  2s   -416.2324  2p   -336.9713

       N       E                     dE             d eps       ncg     rms          rms(c)
DAV:  15    -0.386379086940E+03   -0.68985E-04   -0.69947E-04  2112   0.116E-01    0.253E-01
DAV:  16    -0.386379098490E+03   -0.11550E-04   -0.13428E-04  1400   0.746E-02
   1 F= -.38637910E+03 E0= -.38637910E+03  d E =-.978910E-11
```

The transitions use 448 bands on a 4×4×4 mesh, and are amplified 600000 times. These are VASP's rows round the strongest, with the energy in eV on its own scale and ε₂ along xx, yy and zz, cut of the off-diagonal columns, which aren't used:

```
   3963.360958421338      2.059590905173      2.059590905173      2.059590905173
   3963.386159515674      2.285054314955      2.285054314955      2.285054314955
   3963.411360610010      2.179995123051      2.179995123051      2.179995123051
   3963.436561704346      2.134972165921      2.134972165921      2.134972165921
   3963.461762798682      2.374318898525      2.374318898525      2.374318898525
   3963.486963893018      3.020467359322      3.020467359322      3.020467359322
   3963.512164987354      3.751629617316      3.751629617316      3.751629617316
   3963.537366081690      3.695697023165      3.695697023165      3.695697023165
   3963.562567176026      2.608358304216      2.608358304216      2.608358304216
   3963.587768270362      1.400471875614      1.400471875614      1.400471875614
   3963.612969364698      0.895666293737      0.895666293737      0.895666293737
   3963.638170459034      0.937353871882      0.937353871882      0.937353871882
   3963.663371553370      1.007421520932      1.007421520932      1.007421520932
```

In the strongest row the mean of xx, yy and zz is 3.75, so before any further broadening σ = 3963.5 eV × (3.75/600000) × 516 Å³/(ħc = 1973.3 eV Å) = 0.648 Mb, as 1 Å² is 100 Mb. The table's scale differs from the bands' by a constant, and on theirs that row is at 16.37 eV.

With the PAW file's arbitrary constant, the hole changes the energy by (-386.379) − (-342.501) = -43.878 eV, and the lowest empty level is at 3.267 eV. So on the scale with that constant, which isn't the photon's energy, the transitions begin at -40.611 eV. This site stands for Ca1.

### The spectra

Each is the mean over directions and sites, broadened by a Gaussian of 0.7 eV and a Lorentzian of 0.4 eV. Energies are counted from where the reference's curve first reaches half its greatest height. Two crystals' maxima need not be the same features. So the reference's whole curve is moved, in steps of 0.01 eV up to 4 either way, and scaled, until it fits the other best by least squares, leaving out the last 4 eV. The misfit is the root mean square of what is left, as a share of the curve's own, and the shift is given only where that is under 15%. Transitions are kept up to 20 eV above the lowest empty level, or until bands run out, so an edge with weak low states ends soon after its main peak. A charged cell's images would raise a tightly bound final state by their energy and lower a free one by as much, so they aren't corrected for. The error bar is the largest of the difference between two crystals' image energies, the fit's own uncertainty, taken as half the range of shifts whose misfit is within a tenth of the best, and the spectra's step of 0.05 eV. Pb's edge in K6CaPbSe4O12F2 wasn't calculated. In F1-3 these sites' edges stand in for their element's other sites: O4, O9, O11, O14, O21 and O23 (of 24 sites); F2 and F4 (of 4 sites); K1, K3, K4, K5 and K9 (of 12 sites); Se4 and Se5 (of 8 sites). In F1-1 these sites' edges stand in for their element's other sites: O3, O8, O9, O20, O21 and O23 (of 24 sites); F1 and F2 (of 4 sites); K1, K2, K3, K4 and K5 (of 12 sites); Se1 and Se3 (of 8 sites).

#### O

The curves' zero, the half height of K2SeO3's, lies at -125.29 eV on the scale with the file's constant. The cross-sections are in Mb per atom.

| Energy (eV) | K6CaPbSe4O12F2 (F1) | K2SeO3 | PbSeO3 |
| --- | --- | --- | --- |
| -2.65 | 0.0198 | 0.0192 | 0.0175 |
| -2.40 | 0.0234 | 0.0226 | 0.0208 |
| -2.15 | 0.0279 | 0.0271 | 0.0247 |
| -1.90 | 0.034 | 0.033 | 0.0298 |
| -1.65 | 0.0423 | 0.0412 | 0.0363 |
| -1.40 | 0.0544 | 0.053 | 0.0453 |
| -1.15 | 0.073 | 0.0713 | 0.0585 |
| -0.90 | 0.105 | 0.103 | 0.0799 |
| -0.65 | 0.17 | 0.166 | 0.12 |
| -0.40 | 0.323 | 0.317 | 0.21 |
| -0.15 | 0.673 | 0.664 | 0.416 |
| +0.10 | 1.24 | 1.24 | 0.786 |
| +0.35 | 1.69 | 1.72 | 1.18 |
| +0.60 | 1.65 | 1.7 | 1.33 |
| +0.85 | 1.28 | 1.35 | 1.2 |
| +1.10 | 1.01 | 1.03 | 1.04 |
| +1.35 | 0.912 | 0.848 | 1.01 |
| +1.60 | 0.899 | 0.864 | 1.06 |
| +1.85 | 0.903 | 0.974 | 1.12 |
| +2.10 | 0.913 | 0.916 | 1.18 |
| +2.35 | 0.912 | 0.672 | 1.24 |
| +2.60 | 0.855 | 0.453 | 1.29 |
| +2.85 | 0.739 | 0.35 | 1.28 |
| +3.10 | 0.616 | 0.319 | 1.19 |
| +3.35 | 0.525 | 0.322 | 1.08 |
| +3.60 | 0.48 | 0.344 | 0.964 |
| +3.85 | 0.48 | 0.379 | 0.854 |
| +4.10 | 0.512 | 0.425 | 0.739 |
| +4.35 | 0.548 | 0.485 | 0.622 |
| +4.60 | 0.559 | 0.572 | 0.519 |
| +4.85 | 0.546 | 0.684 | 0.435 |
| +5.10 | 0.536 | 0.785 | 0.361 |
| +5.35 | 0.548 | 0.837 | 0.295 |
| +5.60 | 0.583 | 0.834 | 0.247 |
| +5.85 | 0.632 | 0.801 | 0.216 |
| +6.10 | 0.679 | 0.763 | 0.194 |
| +6.35 | 0.713 | 0.728 | 0.175 |
| +6.60 | 0.726 | 0.686 | 0.163 |
| +6.85 | 0.714 | 0.643 | 0.172 |
| +7.10 | 0.684 | 0.605 | 0.218 |
| +7.35 | 0.651 | 0.568 | 0.29 |
| +7.60 | 0.62 | 0.535 | 0.354 |
| +7.85 | 0.589 | 0.531 | 0.384 |
| +8.10 | 0.546 | 0.551 | 0.379 |
| +8.35 | 0.493 | 0.569 | 0.358 |
| +8.60 | 0.437 | 0.564 | 0.343 |
| +8.85 | 0.385 | 0.547 | 0.344 |
| +9.10 | 0.339 | 0.542 | 0.363 |
| +9.35 | 0.305 | 0.561 | 0.395 |
| +9.60 | 0.29 | 0.586 | 0.42 |
| +9.85 | 0.298 | 0.581 | 0.428 |
| +10.10 | 0.321 | 0.539 | 0.429 |
| +10.35 | 0.347 | 0.489 | 0.435 |
| +10.60 | 0.366 | 0.461 | 0.445 |
| +10.85 | 0.376 | 0.458 | 0.455 |
| +11.10 | 0.379 | 0.47 | 0.466 |
| +11.35 | 0.385 | 0.479 | 0.478 |
| +11.60 | 0.4 | 0.468 | 0.486 |
| +11.85 | 0.419 | 0.434 | 0.489 |
| +12.10 | 0.437 | 0.396 | 0.482 |
| +12.35 | 0.449 | 0.37 | 0.477 |
| +12.60 | 0.451 | 0.357 | 0.49 |
| +12.85 | 0.448 | 0.35 | 0.523 |
| +13.10 | 0.443 | 0.341 | 0.559 |
| +13.35 | 0.44 | 0.332 | 0.581 |
| +13.60 | 0.44 | 0.321 | 0.58 |
| +13.85 | 0.441 | 0.305 | 0.562 |
| +14.10 | 0.439 | 0.29 | 0.546 |
| +14.35 | 0.435 | 0.284 | 0.542 |
| +14.60 | 0.434 | 0.283 | 0.543 |
| +14.85 | 0.439 | 0.285 | 0.535 |
| +15.10 | 0.448 | 0.294 | 0.519 |
| +15.35 | 0.456 | 0.315 | 0.499 |
| +15.60 | 0.459 | 0.341 | 0.477 |
| +15.85 | 0.453 | 0.359 | 0.454 |
| +16.10 | 0.444 | 0.362 | 0.443 |
| +16.35 | 0.434 | 0.356 | 0.448 |
| +16.60 | 0.425 | 0.34 | 0.458 |
| +16.85 | 0.419 | 0.32 | 0.462 |
| +17.10 | 0.416 | 0.316 | 0.46 |
| +17.35 | 0.413 | 0.34 | 0.458 |
| +17.60 | 0.409 | 0.379 | 0.454 |
| +17.85 | 0.404 | 0.406 | 0.44 |
| +18.10 | 0.398 | 0.417 | 0.419 |
| +18.35 | 0.394 | 0.426 | 0.402 |
| +18.60 | 0.395 | 0.443 | 0.394 |
| +18.85 | 0.401 | 0.463 | 0.386 |
| +19.10 | 0.411 | 0.484 | 0.377 |

#### F

The curves' zero, the half height of CaF2's, lies at -171.37 eV on the scale with the file's constant. The cross-sections are in Mb per atom.

| Energy (eV) | K6CaPbSe4O12F2 (F1) | CaF2 |
| --- | --- | --- |
| -5.30 | 0.00318 | 0.00178 |
| -5.05 | 0.00389 | 0.00212 |
| -4.80 | 0.0047 | 0.00239 |
| -4.55 | 0.00561 | 0.00269 |
| -4.30 | 0.00675 | 0.00304 |
| -4.05 | 0.00819 | 0.00345 |
| -3.80 | 0.0101 | 0.00399 |
| -3.55 | 0.0129 | 0.0048 |
| -3.30 | 0.0173 | 0.00667 |
| -3.05 | 0.0263 | 0.00818 |
| -2.80 | 0.0446 | 0.00966 |
| -2.55 | 0.0732 | 0.0114 |
| -2.30 | 0.0976 | 0.0135 |
| -2.05 | 0.104 | 0.0162 |
| -1.80 | 0.105 | 0.0198 |
| -1.55 | 0.12 | 0.0249 |
| -1.30 | 0.158 | 0.0326 |
| -1.05 | 0.219 | 0.0455 |
| -0.80 | 0.309 | 0.0701 |
| -0.55 | 0.431 | 0.126 |
| -0.30 | 0.569 | 0.259 |
| -0.05 | 0.668 | 0.508 |
| +0.20 | 0.685 | 0.775 |
| +0.45 | 0.642 | 0.822 |
| +0.70 | 0.602 | 0.61 |
| +0.95 | 0.58 | 0.371 |
| +1.20 | 0.565 | 0.255 |
| +1.45 | 0.559 | 0.245 |
| +1.70 | 0.566 | 0.32 |
| +1.95 | 0.571 | 0.502 |
| +2.20 | 0.553 | 0.784 |
| +2.45 | 0.504 | 1.01 |
| +2.70 | 0.444 | 0.986 |
| +2.95 | 0.4 | 0.753 |
| +3.20 | 0.385 | 0.517 |
| +3.45 | 0.393 | 0.371 |
| +3.70 | 0.411 | 0.286 |
| +3.95 | 0.425 | 0.226 |
| +4.20 | 0.426 | 0.189 |
| +4.45 | 0.41 | 0.179 |
| +4.70 | 0.38 | 0.185 |
| +4.95 | 0.342 | 0.191 |
| +5.20 | 0.31 | 0.191 |
| +5.45 | 0.291 | 0.186 |
| +5.70 | 0.283 | 0.187 |
| +5.95 | 0.267 | 0.203 |
| +6.20 | 0.236 | 0.235 |
| +6.45 | 0.201 | 0.288 |
| +6.70 | 0.18 | 0.391 |
| +6.95 | 0.176 | 0.552 |
| +7.20 | 0.183 | 0.684 |
| +7.45 | 0.193 | 0.684 |
| +7.70 | 0.205 | 0.573 |
| +7.95 | 0.221 | 0.463 |
| +8.20 | 0.242 | 0.397 |
| +8.45 | 0.26 | 0.359 |
| +8.70 | 0.27 | 0.348 |
| +8.95 | 0.269 | 0.377 |
| +9.20 | 0.259 | 0.431 |
| +9.45 | 0.247 | 0.483 |
| +9.70 | 0.24 | 0.517 |
| +9.95 | 0.24 | 0.518 |
| +10.20 | 0.242 | 0.481 |
| +10.45 | 0.247 | 0.429 |
| +10.70 | 0.258 | 0.381 |
| +10.95 | 0.273 | 0.346 |
| +11.20 | 0.288 | 0.322 |
| +11.45 | 0.298 | 0.305 |
| +11.70 | 0.305 | 0.29 |
| +11.95 | 0.306 | 0.277 |
| +12.20 | 0.305 | 0.265 |
| +12.45 | 0.302 | 0.256 |
| +12.70 | 0.298 | 0.254 |
| +12.95 | 0.293 | 0.259 |
| +13.20 | 0.286 | 0.266 |
| +13.45 | 0.278 | 0.271 |
| +13.70 | 0.27 | 0.275 |
| +13.95 | 0.266 | 0.285 |
| +14.20 | 0.265 | 0.307 |
| +14.45 | 0.267 | 0.345 |
| +14.70 | 0.273 | 0.391 |
| +14.95 | 0.284 | 0.42 |
| +15.20 | 0.3 | 0.411 |
| +15.45 | 0.318 | 0.372 |
| +15.70 | 0.334 | 0.336 |
| +15.95 | 0.345 | 0.322 |
| +16.20 | 0.351 | 0.324 |
| +16.45 | 0.351 | 0.332 |
| +16.70 |  | 0.343 |
| +16.95 |  | 0.354 |
| +17.20 |  | 0.353 |
| +17.45 |  | 0.344 |
| +17.70 |  | 0.339 |
| +17.95 |  | 0.345 |
| +18.20 |  | 0.363 |
| +18.45 |  | 0.385 |

#### K

The curves' zero, the half height of K2SeO3's, lies at -10.32 eV on the scale with the file's constant. The cross-sections are in Mb per atom.

| Energy (eV) | K6CaPbSe4O12F2 (F1) | K2SeO3 |
| --- | --- | --- |
| -6.75 | 0.000149 | 0.000165 |
| -6.50 | 0.000189 | 0.000204 |
| -6.25 | 0.000237 | 0.000244 |
| -6.00 | 0.000294 | 0.000298 |
| -5.75 | 0.00037 | 0.00037 |
| -5.50 | 0.000469 | 0.000449 |
| -5.25 | 0.000594 | 0.000546 |
| -5.00 | 0.000749 | 0.000695 |
| -4.75 | 0.000946 | 0.000885 |
| -4.50 | 0.00123 | 0.00112 |
| -4.25 | 0.00171 | 0.00141 |
| -4.00 | 0.00246 | 0.00181 |
| -3.75 | 0.00357 | 0.00246 |
| -3.50 | 0.0053 | 0.00372 |
| -3.25 | 0.00804 | 0.00627 |
| -3.00 | 0.0114 | 0.0109 |
| -2.75 | 0.0143 | 0.0171 |
| -2.50 | 0.0165 | 0.0227 |
| -2.25 | 0.0188 | 0.0258 |
| -2.00 | 0.0215 | 0.0274 |
| -1.75 | 0.0247 | 0.0294 |
| -1.50 | 0.0284 | 0.0316 |
| -1.25 | 0.0332 | 0.0338 |
| -1.00 | 0.0392 | 0.0359 |
| -0.75 | 0.0455 | 0.0385 |
| -0.50 | 0.052 | 0.0428 |
| -0.25 | 0.06 | 0.0495 |
| +0.00 | 0.0705 | 0.0576 |
| +0.25 | 0.0821 | 0.0668 |
| +0.50 | 0.0914 | 0.0799 |
| +0.75 | 0.097 | 0.0974 |
| +1.00 | 0.1 | 0.111 |
| +1.25 | 0.104 | 0.112 |
| +1.50 | 0.108 | 0.101 |
| +1.75 | 0.109 | 0.0869 |
| +2.00 | 0.103 | 0.076 |
| +2.25 | 0.093 | 0.069 |
| +2.50 | 0.0833 | 0.0642 |
| +2.75 | 0.0763 | 0.0605 |
| +3.00 | 0.0721 | 0.0574 |
| +3.25 | 0.0696 | 0.0548 |
| +3.50 | 0.0678 | 0.0533 |
| +3.75 | 0.0662 | 0.0541 |
| +4.00 | 0.0647 | 0.0577 |
| +4.25 | 0.0633 | 0.0636 |
| +4.50 | 0.0621 | 0.0695 |
| +4.75 | 0.0617 | 0.0729 |
| +5.00 | 0.0633 | 0.0736 |
| +5.25 | 0.067 | 0.0739 |
| +5.50 | 0.0715 | 0.0753 |
| +5.75 | 0.0751 | 0.0775 |
| +6.00 | 0.0771 | 0.0792 |
| +6.25 | 0.0771 | 0.0802 |
| +6.50 | 0.0755 | 0.0813 |
| +6.75 | 0.0733 | 0.0817 |
| +7.00 | 0.0722 | 0.0801 |
| +7.25 | 0.0726 | 0.0773 |
| +7.50 | 0.0741 | 0.0749 |
| +7.75 | 0.0768 | 0.0744 |
| +8.00 | 0.0807 | 0.0762 |
| +8.25 | 0.0841 | 0.0795 |
| +8.50 | 0.0853 | 0.083 |
| +8.75 | 0.0842 | 0.0857 |
| +9.00 | 0.0821 | 0.0871 |
| +9.25 | 0.0796 | 0.0873 |
| +9.50 | 0.0771 | 0.0863 |
| +9.75 | 0.0747 | 0.0839 |
| +10.00 | 0.0724 | 0.0798 |
| +10.25 | 0.0699 | 0.0751 |
| +10.50 | 0.0674 | 0.071 |
| +10.75 | 0.0651 | 0.0687 |
| +11.00 | 0.0632 | 0.069 |
| +11.25 | 0.0613 | 0.07 |
| +11.50 | 0.0596 | 0.069 |
| +11.75 | 0.0582 | 0.0656 |
| +12.00 | 0.0568 | 0.0615 |
| +12.25 | 0.0551 | 0.0587 |
| +12.50 | 0.0535 | 0.0573 |
| +12.75 | 0.0518 | 0.0566 |
| +13.00 | 0.05 | 0.0555 |
| +13.25 | 0.0482 | 0.0542 |
| +13.50 | 0.0467 | 0.0531 |
| +13.75 | 0.046 | 0.0523 |
| +14.00 | 0.0457 | 0.0519 |
| +14.25 | 0.0455 | 0.0522 |
| +14.50 | 0.045 | 0.0525 |
| +14.75 | 0.0443 | 0.0527 |
| +15.00 | 0.0438 | 0.053 |
| +15.25 |  | 0.0529 |
| +15.50 |  | 0.0514 |

#### Ca

The curves' zero, the half height of CaF2's, lies at -29.51 eV on the scale with the file's constant. The cross-sections are in Mb per atom.

| Energy (eV) | K6CaPbSe4O12F2 (F1) | CaF2 |
| --- | --- | --- |
| -14.30 | 0 | 0 |
| -14.05 | 0 | 0 |
| -13.80 | 0 | 0 |
| -13.55 | 0 | 0 |
| -13.30 | 0 | 0 |
| -13.05 | 0 | 0 |
| -12.80 | 0.000137 | 0 |
| -12.55 | 0.000165 | 0 |
| -12.30 | 0.000199 | 0 |
| -12.05 | 0.000241 | 0 |
| -11.80 | 0.000291 | 0 |
| -11.55 | 0.000358 | 0 |
| -11.30 | 0.000443 | 0 |
| -11.05 | 0.000542 | 0 |
| -10.80 | 0.000669 | 0 |
| -10.55 | 0.000851 | 0 |
| -10.30 | 0.00113 | 0 |
| -10.05 | 0.00164 | 0.000235 |
| -9.80 | 0.00265 | 0.00029 |
| -9.55 | 0.00468 | 0.000345 |
| -9.30 | 0.00802 | 0.000399 |
| -9.05 | 0.012 | 0.000462 |
| -8.80 | 0.0154 | 0.000546 |
| -8.55 | 0.0174 | 0.000666 |
| -8.30 | 0.0185 | 0.000824 |
| -8.05 | 0.0191 | 0.00105 |
| -7.80 | 0.0193 | 0.00139 |
| -7.55 | 0.0193 | 0.00194 |
| -7.30 | 0.0194 | 0.00283 |
| -7.05 | 0.0199 | 0.00445 |
| -6.80 | 0.0214 | 0.00769 |
| -6.55 | 0.0234 | 0.0139 |
| -6.30 | 0.0252 | 0.0227 |
| -6.05 | 0.0273 | 0.0295 |
| -5.80 | 0.0301 | 0.0297 |
| -5.55 | 0.0334 | 0.0251 |
| -5.30 | 0.036 | 0.0221 |
| -5.05 | 0.0377 | 0.0245 |
| -4.80 | 0.0382 | 0.0315 |
| -4.55 | 0.0372 | 0.0389 |
| -4.30 | 0.0358 | 0.042 |
| -4.05 | 0.0349 | 0.0396 |
| -3.80 | 0.0346 | 0.0334 |
| -3.55 | 0.0345 | 0.0267 |
| -3.30 | 0.0348 | 0.024 |
| -3.05 | 0.0361 | 0.0275 |
| -2.80 | 0.0385 | 0.0351 |
| -2.55 | 0.0408 | 0.0426 |
| -2.30 | 0.0419 | 0.0474 |
| -2.05 | 0.0418 | 0.0483 |
| -1.80 | 0.042 | 0.0467 |
| -1.55 | 0.044 | 0.0467 |
| -1.30 | 0.0473 | 0.0505 |
| -1.05 | 0.0512 | 0.0545 |
| -0.80 | 0.0554 | 0.0553 |
| -0.55 | 0.0603 | 0.0569 |
| -0.30 | 0.0663 | 0.0685 |
| -0.05 | 0.0731 | 0.095 |
| +0.20 | 0.0808 | 0.128 |
| +0.45 | 0.0897 | 0.151 |
| +0.70 | 0.0988 | 0.157 |
| +0.95 | 0.106 | 0.152 |
| +1.20 | 0.11 | 0.15 |
| +1.45 | 0.111 | 0.161 |
| +1.70 | 0.112 | 0.184 |
| +1.95 | 0.113 | 0.196 |
| +2.20 | 0.117 | 0.181 |
| +2.45 | 0.123 | 0.147 |
| +2.70 | 0.126 | 0.117 |
| +2.95 | 0.124 | 0.0972 |
| +3.20 | 0.118 | 0.0859 |
| +3.45 | 0.11 | 0.0812 |
| +3.70 | 0.101 | 0.081 |
| +3.95 | 0.0919 | 0.081 |
| +4.20 | 0.0847 | 0.0786 |
| +4.45 | 0.08 | 0.0757 |
| +4.70 | 0.0778 | 0.0736 |
| +4.95 | 0.0768 | 0.0709 |
| +5.20 | 0.0757 | 0.0673 |
| +5.45 | 0.0739 | 0.0644 |
| +5.70 | 0.0717 | 0.0627 |
| +5.95 | 0.0687 | 0.0599 |
| +6.20 | 0.0641 | 0.0552 |
| +6.45 | 0.058 | 0.0497 |
| +6.70 | 0.052 | 0.045 |
| +6.95 | 0.0475 | 0.0431 |
| +7.20 | 0.0451 | 0.0443 |
| +7.45 | 0.044 | 0.0465 |
| +7.70 |  | 0.0463 |

#### Se

The curves' zero, the half height of K2SeO3's, lies at 311.45 eV on the scale with the file's constant. The cross-sections are in Mb per atom.

| Energy (eV) | K6CaPbSe4O12F2 (F1) | K2SeO3 | PbSeO3 |
| --- | --- | --- | --- |
| -2.80 | 0.0022 | 0.00206 | 0.00187 |
| -2.55 | 0.0026 | 0.00241 | 0.00219 |
| -2.30 | 0.00312 | 0.00288 | 0.00261 |
| -2.05 | 0.00381 | 0.0035 | 0.00314 |
| -1.80 | 0.00477 | 0.00435 | 0.00386 |
| -1.55 | 0.00615 | 0.00554 | 0.00487 |
| -1.30 | 0.00829 | 0.00732 | 0.00635 |
| -1.05 | 0.012 | 0.0102 | 0.00875 |
| -0.80 | 0.0193 | 0.0155 | 0.0132 |
| -0.55 | 0.0365 | 0.0271 | 0.023 |
| -0.30 | 0.0758 | 0.0558 | 0.0457 |
| -0.05 | 0.144 | 0.117 | 0.0886 |
| +0.20 | 0.211 | 0.2 | 0.141 |
| +0.45 | 0.228 | 0.24 | 0.175 |
| +0.70 | 0.185 | 0.2 | 0.185 |
| +0.95 | 0.136 | 0.138 | 0.172 |
| +1.20 | 0.113 | 0.11 | 0.143 |
| +1.45 | 0.096 | 0.0995 | 0.117 |
| +1.70 | 0.0663 | 0.0755 | 0.0943 |
| +1.95 | 0.0371 | 0.0445 | 0.0658 |
| +2.20 | 0.0204 | 0.0237 | 0.0421 |
| +2.45 | 0.0138 | 0.0144 | 0.0323 |
| +2.70 | 0.0128 | 0.0113 | 0.032 |
| +2.95 | 0.015 | 0.0118 | 0.0341 |
| +3.20 | 0.0187 | 0.0156 | 0.0357 |
| +3.45 | 0.0219 | 0.0214 | 0.0363 |
| +3.70 | 0.0236 | 0.0268 | 0.036 |
| +3.95 | 0.0244 | 0.029 | 0.0348 |
| +4.20 | 0.0245 | 0.0275 | 0.0329 |
| +4.45 | 0.0239 | 0.0245 | 0.0309 |
| +4.70 | 0.0225 | 0.0216 | 0.0291 |
| +4.95 | 0.0211 | 0.0198 | 0.0275 |
| +5.20 | 0.0198 | 0.0199 | 0.0256 |
| +5.45 | 0.019 | 0.0223 | 0.023 |
| +5.70 | 0.019 | 0.0262 | 0.0199 |
| +5.95 | 0.02 | 0.0307 | 0.0164 |
| +6.20 | 0.0224 | 0.0339 | 0.0131 |
| +6.45 | 0.0258 | 0.0346 | 0.0104 |
| +6.70 | 0.029 | 0.034 | 0.00895 |
| +6.95 | 0.0312 | 0.0327 | 0.00771 |
| +7.20 | 0.0319 | 0.0301 | 0.00662 |
| +7.45 | 0.0312 | 0.0262 | 0.00552 |
| +7.70 | 0.0298 | 0.0226 | 0.00449 |
| +7.95 | 0.0279 | 0.0209 | 0.00406 |
| +8.20 | 0.0253 | 0.0209 | 0.00466 |
| +8.45 | 0.0224 | 0.0209 | 0.00648 |
| +8.70 | 0.0198 | 0.0201 | 0.00938 |
| +8.95 | 0.0176 | 0.0184 | 0.0125 |
| +9.20 | 0.0157 | 0.0163 | 0.0145 |
| +9.45 | 0.014 | 0.0144 | 0.0151 |
| +9.70 | 0.0126 | 0.013 | 0.0155 |
| +9.95 | 0.0118 | 0.0127 | 0.0166 |
| +10.20 | 0.0118 | 0.0136 | 0.0182 |
| +10.45 | 0.0124 | 0.0156 | 0.02 |
| +10.70 | 0.0136 | 0.0181 | 0.0225 |
| +10.95 | 0.015 | 0.0204 | 0.0254 |
| +11.20 | 0.0165 | 0.0222 | 0.028 |
| +11.45 | 0.0178 | 0.0236 | 0.0303 |
| +11.70 | 0.019 | 0.0251 | 0.0323 |
| +11.95 | 0.0208 | 0.0265 | 0.034 |
| +12.20 | 0.0235 | 0.0275 | 0.0358 |
| +12.45 | 0.0264 | 0.0274 | 0.0381 |
| +12.70 | 0.0285 | 0.0262 | 0.0406 |
| +12.95 | 0.0298 | 0.0238 | 0.042 |
| +13.20 | 0.0304 | 0.0208 | 0.0415 |
| +13.45 | 0.0304 | 0.0184 | 0.0402 |
| +13.70 | 0.0296 | 0.0172 | 0.0393 |
| +13.95 | 0.0281 | 0.0164 | 0.0377 |
| +14.20 | 0.0261 | 0.0159 | 0.0352 |
| +14.45 | 0.0244 | 0.0157 | 0.0326 |
| +14.70 | 0.0236 | 0.0157 | 0.0304 |
| +14.95 | 0.0236 | 0.0159 | 0.0282 |
| +15.20 | 0.024 | 0.0164 | 0.0263 |
| +15.45 | 0.0242 | 0.0169 | 0.0252 |
| +15.70 | 0.0241 | 0.0172 | 0.0247 |
| +15.95 | 0.0239 | 0.0176 | 0.0241 |
| +16.20 | 0.0239 | 0.0188 | 0.0229 |
| +16.45 | 0.0242 | 0.0213 | 0.0215 |
| +16.70 | 0.0247 | 0.0242 | 0.0199 |
| +16.95 | 0.0252 | 0.0268 | 0.0185 |
| +17.20 | 0.0255 | 0.0286 | 0.0176 |
| +17.45 | 0.0253 | 0.0296 | 0.0173 |
| +17.70 | 0.0248 | 0.03 | 0.0174 |
| +17.95 | 0.0241 | 0.0308 | 0.0174 |
| +18.20 | 0.0236 | 0.033 | 0.0171 |
| +18.45 | 0.0231 | 0.0355 | 0.0166 |
| +18.70 | 0.0225 | 0.0364 | 0.0159 |
| +18.95 | 0.022 | 0.0354 | 0.0151 |
| +19.20 |  | 0.0334 | 0.0144 |

| Element | Phase | Fitted shift (eV) | The fit's uncertainty (eV) | Difference of image energies (eV) |
| --- | --- | --- | --- | --- |
| K | K6CaPbSe4O12F2 (F1) | +0.08 | 0.28 | 0.31 |
| Se | K6CaPbSe4O12F2 (F1) | -0.07 | 0.04 | 0.31 |

| Element | Phase | Reference | Up to five most prominent maxima, in eV (height in Mb) | Misfit to the reference (%) | Shift that aligns them (eV) |
| --- | --- | --- | --- | --- | --- |
| O | K6CaPbSe4O12F2 (F1) | K2SeO3 | +0.5 (1.73), +6.6 (0.726), +15.5 (0.459) | 22.7 | shapes differ |
| O | K2SeO3 | K2SeO3 | +0.5 (1.78), +1.9 (0.983), +5.4 (0.841), +9.7 (0.589) | the reference |  |
| O | PbSeO3 | K2SeO3 | +0.6 (1.33), +2.7 (1.29), +7.9 (0.385), +13.4 (0.583) | 49.6 | shapes differ |
| F | K6CaPbSe4O12F2 (F1) | CaF2 | +0.1 (0.688), +4.1 (0.428), +8.8 (0.271), +11.9 (0.306) | 46.5 | shapes differ |
| F | CaF2 | CaF2 | +0.3 (0.84), +2.5 (1.03), +7.3 (0.702), +9.8 (0.523), +15.0 (0.422) | the reference |  |
| K | K6CaPbSe4O12F2 (F1) | K2SeO3 | +1.6 (0.109), +6.1 (0.0773), +8.5 (0.0853) | 13.5 | +0.08 ± 0.31 |
| K | K2SeO3 | K2SeO3 | +1.1 (0.113), +6.7 (0.0818), +9.2 (0.0873) | the reference |  |
| Ca | K6CaPbSe4O12F2 (F1) | CaF2 | +2.7 (0.126) | 26.1 | shapes differ |
| Ca | CaF2 | CaF2 | -5.9 (0.0305), -4.3 (0.042), +0.6 (0.157), +1.9 (0.196) | the reference |  |
| Se | K6CaPbSe4O12F2 (F1) | K2SeO3 | +0.4 (0.23), +7.2 (0.0319), +13.3 (0.0304) | 9.9 | -0.07 ± 0.31 |
| Se | K2SeO3 | K2SeO3 | +0.4 (0.24), +3.9 (0.029), +6.4 (0.0347), +12.3 (0.0276) | the reference |  |
| Se | PbSeO3 | K2SeO3 | +0.7 (0.185), +13.0 (0.042) | 26.8 | shapes differ |

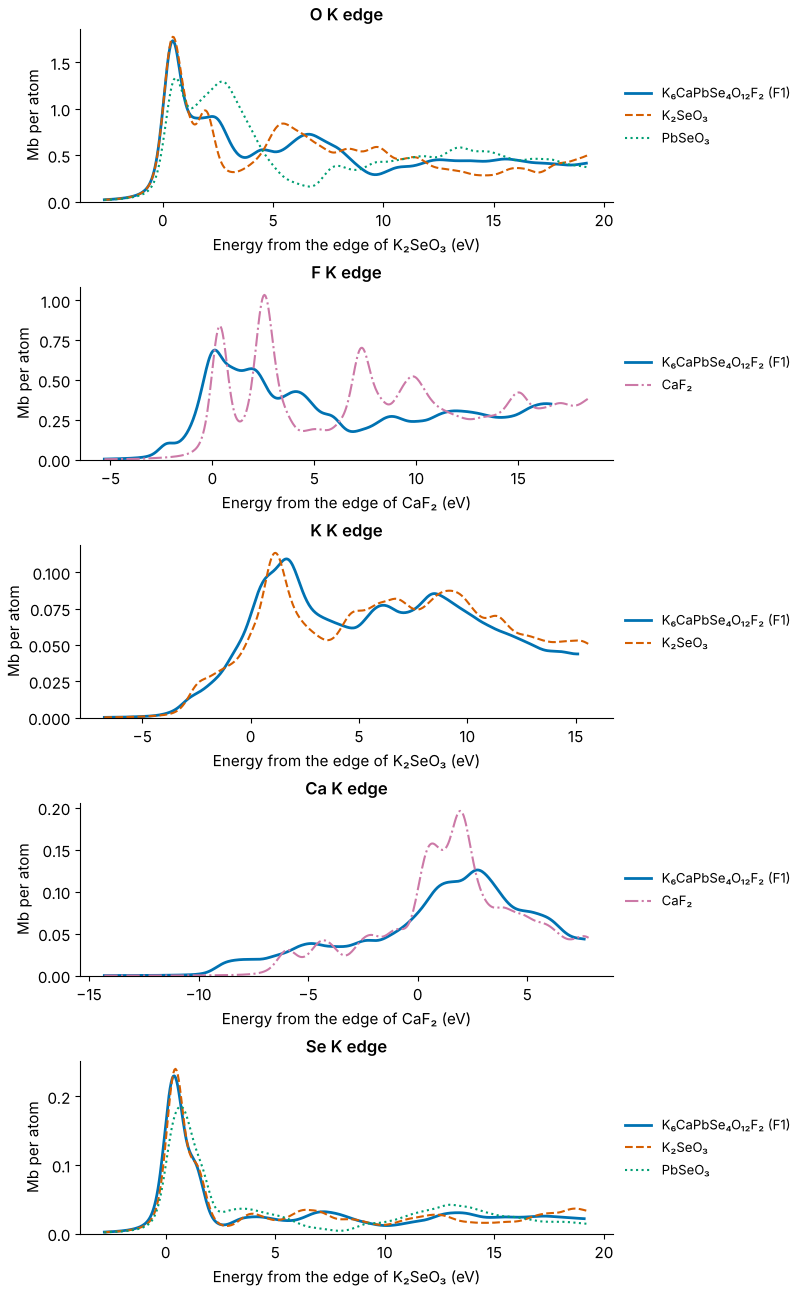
The K edges of a powder of K6CaPbSe4O12F2 (F1) and of its competing phases, with a whole core hole, in r²SCAN. Lines are broadened by a Gaussian of 0.7 eV and a Lorentzian of 0.4 eV. The hole's lifetime isn't included, and would blur a heavy element's edge much more.

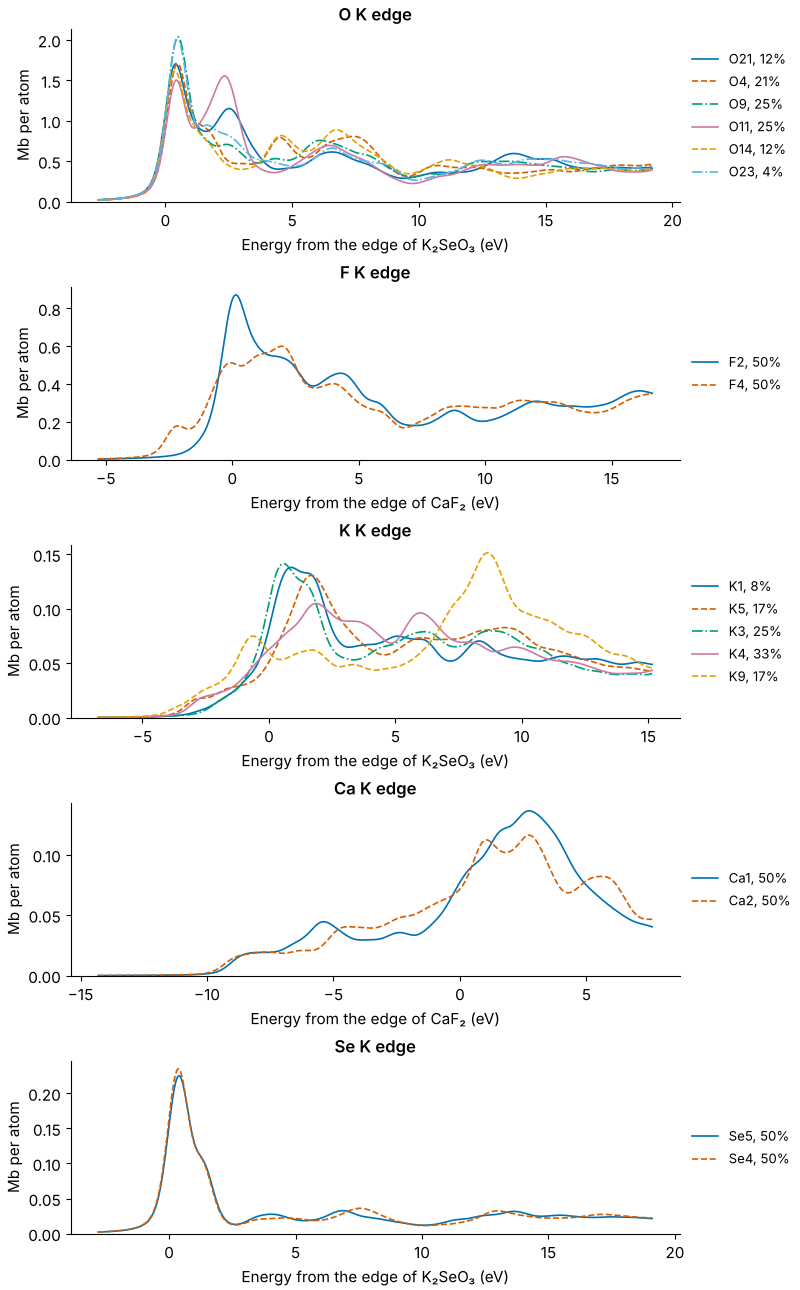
The K edges of single sites of K6CaPbSe4O12F2 (F1-3), each with the share of the element's atoms that it stands for.

### Wall times

Each is the whole time from the start to the converged result. Like runs can differ several times over from one machine to another.

```
VASP, r²SCAN, ground state, a hole in O4's 1s and its K edge, K6CaPbSe4O12F2 (F1-3), 104 atoms, 450 eV, 2×2×2 k-points, then 1320 bands on 3×2×2: 23.1 min on 60 virtual CPU cores (Intel(R) Xeon(R) Processor)
VASP, r²SCAN, ground state, a hole in O9's 1s and its K edge, K6CaPbSe4O12F2 (F1-3), 104 atoms, 450 eV, 2×2×2 k-points, then 1320 bands on 3×2×2: 17.7 min on 60 virtual CPU cores (Intel(R) Xeon(R) Processor)
VASP, r²SCAN, ground state, a hole in O11's 1s and its K edge, K6CaPbSe4O12F2 (F1-3), 104 atoms, 450 eV, 2×2×2 k-points, then 1320 bands on 3×2×2: 37.0 min on 60 virtual CPU cores (AMD EPYC)
VASP, r²SCAN, ground state, a hole in O14's 1s and its K edge, K6CaPbSe4O12F2 (F1-3), 104 atoms, 450 eV, 2×2×2 k-points, then 1320 bands on 3×2×2: 21.9 min on 60 virtual CPU cores (AMD EPYC)
VASP, r²SCAN, ground state, a hole in O21's 1s and its K edge, K6CaPbSe4O12F2 (F1-3), 104 atoms, 450 eV, 2×2×2 k-points, then 1320 bands on 3×2×2: 19.4 min on 60 virtual CPU cores (Intel(R) Xeon(R) Processor)
VASP, r²SCAN, ground state, a hole in O23's 1s and its K edge, K6CaPbSe4O12F2 (F1-3), 104 atoms, 450 eV, 2×2×2 k-points, then 1320 bands on 3×2×2: 17.6 min on 60 virtual CPU cores (Intel(R) Xeon(R) Processor)
VASP, r²SCAN, ground state, a hole in F2's 1s and its K edge, K6CaPbSe4O12F2 (F1-3), 104 atoms, 450 eV, 2×2×2 k-points, then 1320 bands on 3×2×2: 18.6 min on 60 virtual CPU cores (Intel(R) Xeon(R) Processor)
VASP, r²SCAN, ground state, a hole in F4's 1s and its K edge, K6CaPbSe4O12F2 (F1-3), 104 atoms, 450 eV, 2×2×2 k-points, then 1320 bands on 3×2×2: 20.9 min on 60 virtual CPU cores (AMD EPYC)
VASP, r²SCAN, ground state, a hole in K1's 1s and its K edge, K6CaPbSe4O12F2 (F1-3), 104 atoms, 450 eV, 2×2×2 k-points, then 1320 bands on 3×2×2: 26.2 min on 60 virtual CPU cores (Intel(R) Xeon(R) Processor)
VASP, r²SCAN, ground state, a hole in K3's 1s and its K edge, K6CaPbSe4O12F2 (F1-3), 104 atoms, 450 eV, 2×2×2 k-points, then 1320 bands on 3×2×2: 18.8 min on 60 virtual CPU cores (Intel(R) Xeon(R) Processor)
VASP, r²SCAN, ground state, a hole in K4's 1s and its K edge, K6CaPbSe4O12F2 (F1-3), 104 atoms, 450 eV, 2×2×2 k-points, then 1320 bands on 3×2×2: 35.6 min on 60 virtual CPU cores (Intel(R) Xeon(R) Processor)
VASP, r²SCAN, ground state, a hole in K5's 1s and its K edge, K6CaPbSe4O12F2 (F1-3), 104 atoms, 450 eV, 2×2×2 k-points, then 1320 bands on 3×2×2: 31.4 min on 60 virtual CPU cores (Intel(R) Xeon(R) Processor)
VASP, r²SCAN, ground state, a hole in K9's 1s and its K edge, K6CaPbSe4O12F2 (F1-3), 104 atoms, 450 eV, 2×2×2 k-points, then 1320 bands on 3×2×2: 38.5 min on 60 virtual CPU cores (Intel(R) Xeon(R) Processor)
VASP, r²SCAN, ground state, a hole in Ca1's 1s and its K edge, K6CaPbSe4O12F2 (F1-3), 104 atoms, 450 eV, 2×2×2 k-points, then 1320 bands on 3×2×2: 18.1 min on 60 virtual CPU cores (Intel(R) Xeon(R) Processor)
VASP, r²SCAN, ground state, a hole in Ca2's 1s and its K edge, K6CaPbSe4O12F2 (F1-3), 104 atoms, 450 eV, 2×2×2 k-points, then 1320 bands on 3×2×2: 33.0 min on 60 virtual CPU cores (Intel(R) Xeon(R) Processor)
VASP, r²SCAN, ground state, a hole in Se4's 1s and its K edge, K6CaPbSe4O12F2 (F1-3), 104 atoms, 450 eV, 2×2×2 k-points, then 1320 bands on 3×2×2: 38.9 min on 60 virtual CPU cores (Intel(R) Xeon(R) Processor)
VASP, r²SCAN, ground state, a hole in Se5's 1s and its K edge, K6CaPbSe4O12F2 (F1-3), 104 atoms, 450 eV, 2×2×2 k-points, then 1320 bands on 3×2×2: 17.6 min on 60 virtual CPU cores (Intel(R) Xeon(R) Processor)
VASP, r²SCAN, ground state, a hole in O3's 1s and its K edge, K6CaPbSe4O12F2 (F1-1), 104 atoms, 450 eV, 2×2×2 k-points, then 1320 bands on 3×2×2: 36.8 min on 60 virtual CPU cores (AMD EPYC)
VASP, r²SCAN, ground state, a hole in O8's 1s and its K edge, K6CaPbSe4O12F2 (F1-1), 104 atoms, 450 eV, 2×2×2 k-points, then 1320 bands on 3×2×2: 21.6 min on 60 virtual CPU cores (Intel(R) Xeon(R) Processor)
VASP, r²SCAN, ground state, a hole in O9's 1s and its K edge, K6CaPbSe4O12F2 (F1-1), 104 atoms, 450 eV, 2×2×2 k-points, then 1320 bands on 3×2×2: 19.6 min on 60 virtual CPU cores (Intel(R) Xeon(R) Processor)
VASP, r²SCAN, ground state, a hole in O20's 1s and its K edge, K6CaPbSe4O12F2 (F1-1), 104 atoms, 450 eV, 2×2×2 k-points, then 1320 bands on 3×2×2: 19.5 min on 60 virtual CPU cores (Intel(R) Xeon(R) Processor)
VASP, r²SCAN, ground state, a hole in O21's 1s and its K edge, K6CaPbSe4O12F2 (F1-1), 104 atoms, 450 eV, 2×2×2 k-points, then 1320 bands on 3×2×2: 17.5 min on 60 virtual CPU cores (Intel(R) Xeon(R) Processor)
VASP, r²SCAN, ground state, a hole in O23's 1s and its K edge, K6CaPbSe4O12F2 (F1-1), 104 atoms, 450 eV, 2×2×2 k-points, then 1320 bands on 3×2×2: 20.0 min on 60 virtual CPU cores (Intel(R) Xeon(R) Processor)
VASP, r²SCAN, ground state, a hole in F1's 1s and its K edge, K6CaPbSe4O12F2 (F1-1), 104 atoms, 450 eV, 2×2×2 k-points, then 1320 bands on 3×2×2: 17.1 min on 60 virtual CPU cores (Intel(R) Xeon(R) Processor)
VASP, r²SCAN, ground state, a hole in F2's 1s and its K edge, K6CaPbSe4O12F2 (F1-1), 104 atoms, 450 eV, 2×2×2 k-points, then 1320 bands on 3×2×2: 28.6 min on 60 virtual CPU cores (Intel(R) Xeon(R) Processor)
VASP, r²SCAN, ground state, a hole in K1's 1s and its K edge, K6CaPbSe4O12F2 (F1-1), 104 atoms, 450 eV, 2×2×2 k-points, then 1320 bands on 3×2×2: 82.0 min on 60 virtual CPU cores (Intel(R) Xeon(R) Processor)
VASP, r²SCAN, ground state, a hole in K2's 1s and its K edge, K6CaPbSe4O12F2 (F1-1), 104 atoms, 450 eV, 2×2×2 k-points, then 1320 bands on 3×2×2: 20.7 min on 60 virtual CPU cores (Intel(R) Xeon(R) Processor)
VASP, r²SCAN, ground state, a hole in K3's 1s and its K edge, K6CaPbSe4O12F2 (F1-1), 104 atoms, 450 eV, 2×2×2 k-points, then 1320 bands on 3×2×2: 54.5 min on 60 virtual CPU cores (AMD EPYC)
VASP, r²SCAN, ground state, a hole in K4's 1s and its K edge, K6CaPbSe4O12F2 (F1-1), 104 atoms, 450 eV, 2×2×2 k-points, then 1320 bands on 3×2×2: 25.6 min on 60 virtual CPU cores (Intel(R) Xeon(R) Processor)
VASP, r²SCAN, ground state, a hole in K5's 1s and its K edge, K6CaPbSe4O12F2 (F1-1), 104 atoms, 450 eV, 2×2×2 k-points, then 1320 bands on 3×2×2: 29.4 min on 60 virtual CPU cores (Intel(R) Xeon(R) Processor)
VASP, r²SCAN, ground state, a hole in Ca1's 1s and its K edge, K6CaPbSe4O12F2 (F1-1), 104 atoms, 450 eV, 2×2×2 k-points, then 1320 bands on 3×2×2: 16.8 min on 60 virtual CPU cores (Intel(R) Xeon(R) Processor)
VASP, r²SCAN, ground state, a hole in Ca2's 1s and its K edge, K6CaPbSe4O12F2 (F1-1), 104 atoms, 450 eV, 2×2×2 k-points, then 1320 bands on 3×2×2: 18.9 min on 60 virtual CPU cores (Intel(R) Xeon(R) Processor)
VASP, r²SCAN, ground state, a hole in Se1's 1s and its K edge, K6CaPbSe4O12F2 (F1-1), 104 atoms, 450 eV, 2×2×2 k-points, then 1320 bands on 3×2×2: 19.1 min on 60 virtual CPU cores (Intel(R) Xeon(R) Processor)
VASP, r²SCAN, ground state, a hole in Se3's 1s and its K edge, K6CaPbSe4O12F2 (F1-1), 104 atoms, 450 eV, 2×2×2 k-points, then 1320 bands on 3×2×2: 25.3 min on 60 virtual CPU cores (Intel(R) Xeon(R) Processor)
VASP, r²SCAN, ground state, a hole in O1's 1s and its K edge, K2SeO3, 36 atoms, 450 eV, 2×2×2 k-points, then 496 bands on 3×3×3: 7.4 min on 16 virtual CPU cores (AMD EPYC)
VASP, r²SCAN, ground state, a hole in K1's 1s and its K edge, K2SeO3, 36 atoms, 450 eV, 2×2×2 k-points, then 496 bands on 3×3×3: 3.9 min on 16 virtual CPU cores (AMD EPYC)
VASP, r²SCAN, ground state, a hole in K2's 1s and its K edge, K2SeO3, 36 atoms, 450 eV, 2×2×2 k-points, then 496 bands on 3×3×3: 5.0 min on 16 virtual CPU cores (AMD EPYC)
VASP, r²SCAN, ground state, a hole in K3's 1s and its K edge, K2SeO3, 36 atoms, 450 eV, 2×2×2 k-points, then 496 bands on 3×3×3: 4.8 min on 16 virtual CPU cores (AMD EPYC)
VASP, r²SCAN, ground state, a hole in Se1's 1s and its K edge, K2SeO3, 36 atoms, 450 eV, 2×2×2 k-points, then 496 bands on 3×3×3: 4.1 min on 16 virtual CPU cores (AMD EPYC)
VASP, r²SCAN, ground state, a hole in O1's 1s and its K edge, PbSeO3, 40 atoms, 450 eV, 2×2×2 k-points, then 464 bands on 3×3×3: 7.2 min on 16 virtual CPU cores (Intel(R) Xeon(R) Processor @ 2.80GHz)
VASP, r²SCAN, ground state, a hole in O2's 1s and its K edge, PbSeO3, 40 atoms, 450 eV, 2×2×2 k-points, then 464 bands on 3×3×3: 5.9 min on 16 virtual CPU cores (AMD EPYC)
VASP, r²SCAN, ground state, a hole in Se1's 1s and its K edge, PbSeO3, 40 atoms, 450 eV, 2×2×2 k-points, then 464 bands on 3×3×3: 5.4 min on 16 virtual CPU cores (Intel(R) Xeon(R) Processor @ 2.80GHz)
VASP, r²SCAN, ground state, a hole in F1's 1s and its K edge, CaF2, 39 atoms, 450 eV, 3×3×3 k-points, then 448 bands on 4×4×4: 7.6 min on 16 virtual CPU cores (AMD EPYC)
VASP, r²SCAN, ground state, a hole in Ca1's 1s and its K edge, CaF2, 39 atoms, 450 eV, 3×3×3 k-points, then 448 bands on 4×4×4: 8.1 min on 16 virtual CPU cores (AMD EPYC)
```

## Band edges against the vacuum of K₆CaPbSe₄O₁₂F₂, polymorph F1

### Set-up

The slabs are cut from F1-3, the ordering of polymorph F1 that stands for the most weight at 300 K, 70%. The slabs are those of the surface energies, with the same indices.

A crystal's levels have no zero of their own, so a slab ties them to the vacuum. A thin slab's own levels are moved by its faces and by confinement, so the crystal's edges are carried into it instead, by the potential at the cores of the atoms in its middle. The ionisation energy runs from the valence top to the vacuum, and the electron affinity from the conduction bottom. Both depend on the face, through its dipole.

### The crystal

In r²SCAN+rVV10 on a 4×3×2 mesh, VASP printed the potential at each atom's core, and the levels at the k-points of the two edges:

```
 average (electrostatic) potential at core
       1-120.5199       2-120.6529       3-120.6594       4-120.6500       5-120.4057
       6-120.5091       7-120.5440       8-120.6863       9-120.4020      10-120.7052
      11-120.8429      12-120.5485      13-120.8886      14-120.7745      15-120.8336
      16-120.7683      17-120.5797      18-120.8666      19-120.6055      20-120.4638
      21-120.5702      22-120.4986      23-120.6528      24-120.6348      25-118.1429
      26-118.1353      27-118.3450      28-118.3795      29 -82.5741      30 -82.1224
      31 -82.4120      32 -82.2321      33 -82.1745      34 -82.5455      35 -82.5339
      36 -82.4628      37 -81.7879      38 -81.8045      39 -82.2300      40 -82.4393
      41 -98.6728      42 -98.8369      43 -61.7307      44 -61.7443      45 -61.6884
      46 -61.6806      47 -61.9100      48 -61.7164      49 -61.6908      50 -61.8891
      51 -57.6397      52 -57.6619

 k-point     6 :       0.5000    0.3333    0.0000
  band No.  band energies     occupation 
    188       1.7164      2.00000
    189       1.7752      2.00000
    190       1.8952      2.00000
    191       6.5336      0.00000
    192       6.7482      0.00000
    193       6.7770      0.00000

 k-point    11 :       0.0000    0.3333    0.5000
  band No.  band energies     occupation 
    188       1.6536      2.00000
    189       1.7346      2.00000
    190       1.8150      2.00000
    191       6.3243      0.00000
    192       6.4895      0.00000
    193       6.7150      0.00000
```

The highest filled level is 1.895 eV and the lowest empty one 6.324, on the crystal's own zero. The band structure of this state, which has more k-points and is given with its DFT results, found its top 0.000 eV above the mesh's, so at 1.895 eV, and a gap of 4.429.

### The (010) face

The slab has 104 atoms in 2 repeats of the crystal, and as cut is 14.6 Å thick. No thicker one was run in DFT.

This is VASP's electrostatic energy of an electron, averaged over planes, on the slab's own zero. Each pair is a height above the slab's middle in Å and the energy in eV.

```
−14.58 3.967; −14.08 3.968; −13.58 3.968; −13.08 3.970; −12.58 3.971; −12.08 3.973; −11.58 3.975; −11.08 3.977; −10.58 3.979; −10.08 3.980; −9.58 3.973; −9.08 3.938; −8.58 3.767; −8.08 2.960; −7.58 −0.768; −7.08 −8.747; −6.58 −9.339; −6.08 −2.771; −5.58 0.824; −5.08 0.692; −4.58 −4.947; −4.08 −10.365; −3.58 −2.092; −3.08 1.215; −2.58 −0.032; −2.08 −3.636; −1.58 −9.003; −1.08 −8.496; −0.58 −0.447; −0.08 2.699; 0.42 1.463; 0.92 −6.214; 1.42 −9.744; 1.92 −5.638; 2.42 −1.009; 2.92 1.005; 3.42 0.152; 3.92 −8.492; 4.42 −8.148; 4.92 −0.212; 5.42 1.114; 5.92 −1.095; 6.42 −7.160; 6.92 −10.423; 7.42 −3.419; 7.92 2.246; 8.42 3.608; 8.92 3.901; 9.42 3.963; 9.92 3.976; 10.42 3.977; 10.92 3.975; 11.42 3.973; 11.92 3.971; 12.42 3.970; 12.92 3.968; 13.42 3.967; 13.92 3.965; 14.42 3.965
```

The vacuum level, read 1.5 Å from the cell's edge, is 3.969 eV below the slab and 3.966 above it. It changes by 0.002 eV over the next 0.7 Å inward.

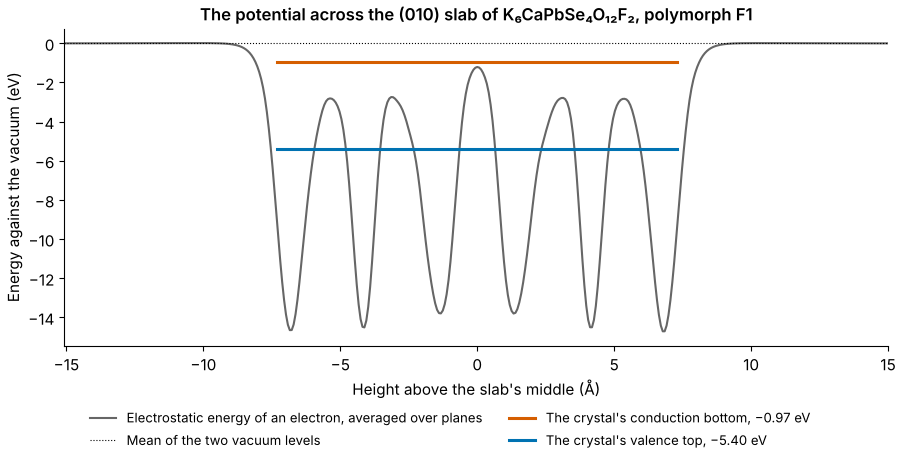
The potential across the (010) slab in r²SCAN+rVV10, with the crystal's band edges placed on it.

VASP printed the potential at each atom's core, and the levels at the k-points of the slab's highest filled one and its lowest empty one:

```
 average (electrostatic) potential at core
       1-123.1493       2-123.6865       3-123.6522       4-123.3889       5-124.0788
       6-123.8872       7-123.4928       8-123.8094       9-123.6318      10-123.3397
      11-123.6231      12-123.8389      13-123.7745      14-124.1487      15-123.7862
      16-123.9949      17-123.8291      18-123.8734      19-124.2207      20-123.9580
      21-123.6451      22-123.9806      23-123.9628      24-124.1198      25-124.1403
      26-123.9682      27-123.9772      28-123.6446      29-124.1965      30-123.9707
      31-123.8753      32-124.0319      33-123.8690      34-123.7805      35-123.7687
      36-124.1381      37-123.6030      38-123.8597      39-123.3273      40-123.7657
      41-123.6009      42-123.4910      43-124.1240      44-123.8689      45-123.3836
      46-123.6869      47-123.6360      48-123.1443      49-122.4285      50-121.3856
      51-121.3945      52-121.7431      53-121.7143      54-121.3882      55-121.4050
      56-122.4822      57 -85.8180      58 -85.6176      59 -86.0289      60 -85.6369
      61 -85.1921      62 -85.5334      63 -85.5987      64 -85.0883      65 -85.7004
      66 -85.3920      67 -86.1277      68 -85.5075      69 -85.5041      70 -85.4508
      71 -86.1579      72 -85.7098      73 -85.0697      74 -85.4985      75 -85.6475
      76 -85.1930      77 -85.6239      78 -85.5974      79 -85.9669      80 -85.8440
      81-101.8265      82-102.2943      83-101.8463      84-102.2761      85 -64.4750
      86 -64.8170      87 -64.7690      88 -64.9852      89 -64.9285      90 -65.0027
      91 -65.2617      92 -65.0699      93 -64.9960      94 -65.1007      95 -64.9308
      96 -65.2374      97 -64.7575      98 -64.4776      99 -65.0140     100 -64.7873
     101 -61.2374     102 -60.9794     103 -60.9480     104 -61.2811

 k-point     1 :       0.0000    0.0000    0.0000
  band No.  band energies     occupation 
    378      -1.4104      2.00000
    379      -1.1912      2.00000
    380      -1.1858      2.00000
    381       2.7526      0.00000
    382       2.8056      0.00000
    383       3.0095      0.00000
```

The potential at each atom's core, in eV, is compared with that at the same site of the crystal. The atoms marked as inner give the shift between the two zeros, and the others show how far the face's influence reaches.

| Atom | Height (Å) | In the slab | In the crystal | Shift | Inner |
| --- | --- | --- | --- | --- | --- |
| O 1 | −7.12 | −123.149 | −120.843 | −2.306 |  |
| Se 85 | −7.04 | −64.475 | −61.731 | −2.744 |  |
| Pb 101 | −7.00 | −61.237 | −57.640 | −3.598 |  |
| O 4 | −6.98 | −123.389 | −120.406 | −2.983 |  |
| Se 86 | −6.92 | −64.817 | −61.716 | −3.101 |  |
| Se 87 | −6.88 | −64.769 | −61.688 | −3.081 |  |
| K 57 | −6.86 | −85.818 | −82.230 | −3.588 |  |
| O 3 | −6.85 | −123.652 | −120.580 | −3.072 |  |
| O 2 | −6.82 | −123.686 | −120.653 | −3.034 |  |
| Se 88 | −6.81 | −64.985 | −61.889 | −3.096 |  |
| K 58 | −6.76 | −85.618 | −82.174 | −3.443 |  |
| K 59 | −6.70 | −86.029 | −82.463 | −3.566 |  |
| O 5 | −6.63 | −124.079 | −120.867 | −3.212 |  |
| O 6 | −6.47 | −123.887 | −120.705 | −3.182 |  |
| O 7 | −6.13 | −123.493 | −120.650 | −2.843 |  |
| O 8 | −6.05 | −123.809 | −120.635 | −3.175 |  |
| O 10 | −5.95 | −123.340 | −120.509 | −2.831 |  |
| O 9 | −5.84 | −123.632 | −120.499 | −3.133 |  |
| O 11 | −5.39 | −123.623 | −120.549 | −3.075 |  |
| O 12 | −5.25 | −123.839 | −120.768 | −3.071 |  |
| F 49 | −4.65 | −122.428 | −118.345 | −4.084 |  |
| K 60 | −4.30 | −85.637 | −82.574 | −3.063 |  |
| K 61 | −4.25 | −85.192 | −81.805 | −3.388 |  |
| K 62 | −4.22 | −85.533 | −82.412 | −3.121 |  |
| F 50 | −4.17 | −121.386 | −118.135 | −3.250 |  |
| Ca 81 | −4.17 | −101.826 | −98.673 | −3.154 |  |
| Ca 82 | −4.14 | −102.294 | −98.837 | −3.457 |  |
| F 51 | −4.12 | −121.394 | −118.143 | −3.252 |  |
| K 63 | −4.09 | −85.599 | −82.534 | −3.065 |  |
| F 52 | −4.05 | −121.743 | −118.379 | −3.364 |  |
| K 64 | −4.01 | −85.088 | −81.788 | −3.300 |  |
| K 65 | −4.01 | −85.700 | −82.546 | −3.155 |  |
| O 13 | −2.92 | −123.775 | −120.544 | −3.231 | yes |
| O 14 | −2.79 | −124.149 | −120.775 | −3.374 | yes |
| O 15 | −2.51 | −123.786 | −120.520 | −3.266 | yes |
| O 16 | −2.26 | −123.995 | −120.606 | −3.389 | yes |
| O 17 | −2.22 | −123.829 | −120.464 | −3.365 | yes |
| O 18 | −2.17 | −123.873 | −120.653 | −3.221 | yes |
| O 19 | −1.77 | −124.221 | −120.889 | −3.332 | yes |
| O 20 | −1.72 | −123.958 | −120.686 | −3.272 | yes |
| K 66 | −1.51 | −85.392 | −82.122 | −3.270 | yes |
| K 67 | −1.50 | −86.128 | −82.439 | −3.688 | yes |
| K 68 | −1.40 | −85.507 | −82.232 | −3.275 | yes |
| Se 89 | −1.39 | −64.928 | −61.681 | −3.248 | yes |
| Se 90 | −1.32 | −65.003 | −61.744 | −3.258 | yes |
| Se 91 | −1.32 | −65.262 | −61.910 | −3.352 | yes |
| Pb 102 | −1.29 | −60.979 | −57.662 | −3.317 | yes |
| O 21 | −1.24 | −123.645 | −120.402 | −3.243 | yes |
| Se 92 | −1.23 | −65.070 | −61.691 | −3.379 | yes |
| O 22 | −1.17 | −123.981 | −120.659 | −3.321 | yes |
| O 23 | −1.09 | −123.963 | −120.570 | −3.393 | yes |
| O 24 | −0.98 | −124.120 | −120.834 | −3.286 | yes |
| O 25 | 0.98 | −124.140 | −120.843 | −3.297 | yes |
| O 26 | 1.14 | −123.968 | −120.653 | −3.315 | yes |
| O 27 | 1.14 | −123.977 | −120.580 | −3.397 | yes |
| O 28 | 1.20 | −123.645 | −120.406 | −3.239 | yes |
| Se 93 | 1.28 | −64.996 | −61.731 | −3.265 | yes |
| Pb 103 | 1.30 | −60.948 | −57.640 | −3.308 | yes |
| Se 94 | 1.30 | −65.101 | −61.716 | −3.384 | yes |
| Se 95 | 1.36 | −64.931 | −61.688 | −3.242 | yes |
| Se 96 | 1.37 | −65.237 | −61.889 | −3.348 | yes |
| K 69 | 1.38 | −85.504 | −82.230 | −3.274 | yes |
| K 70 | 1.51 | −85.451 | −82.174 | −3.276 | yes |
| K 71 | 1.53 | −86.158 | −82.463 | −3.695 | yes |
| O 29 | 1.67 | −124.197 | −120.867 | −3.330 | yes |
| O 30 | 1.82 | −123.971 | −120.705 | −3.265 | yes |
| O 31 | 2.13 | −123.875 | −120.650 | −3.225 | yes |
| O 32 | 2.30 | −124.032 | −120.635 | −3.397 | yes |
| O 33 | 2.34 | −123.869 | −120.499 | −3.370 | yes |
| O 34 | 2.45 | −123.781 | −120.509 | −3.271 | yes |
| O 35 | 2.83 | −123.769 | −120.549 | −3.220 | yes |
| O 36 | 2.93 | −124.138 | −120.768 | −3.370 | yes |
| K 72 | 4.00 | −85.710 | −82.574 | −3.136 |  |
| K 73 | 4.02 | −85.070 | −81.805 | −3.265 |  |
| F 53 | 4.06 | −121.714 | −118.345 | −3.369 |  |
| F 54 | 4.11 | −121.388 | −118.135 | −3.253 |  |
| Ca 83 | 4.14 | −101.846 | −98.673 | −3.174 |  |
| F 55 | 4.16 | −121.405 | −118.143 | −3.262 |  |
| K 75 | 4.16 | −85.647 | −82.534 | −3.114 |  |
| K 74 | 4.16 | −85.499 | −82.412 | −3.087 |  |
| Ca 84 | 4.18 | −102.276 | −98.837 | −3.439 |  |
| K 76 | 4.27 | −85.193 | −81.788 | −3.405 |  |
| K 77 | 4.31 | −85.624 | −82.546 | −3.078 |  |
| F 56 | 4.65 | −122.482 | −118.379 | −4.103 |  |
| O 37 | 5.30 | −123.603 | −120.544 | −3.059 |  |
| O 38 | 5.40 | −123.860 | −120.775 | −3.085 |  |
| O 39 | 5.84 | −123.327 | −120.520 | −2.807 |  |
| O 41 | 5.98 | −123.601 | −120.464 | −3.137 |  |
| O 40 | 6.08 | −123.766 | −120.606 | −3.160 |  |
| O 42 | 6.10 | −123.491 | −120.653 | −2.838 |  |
| O 43 | 6.55 | −124.124 | −120.889 | −3.235 |  |
| O 44 | 6.58 | −123.869 | −120.686 | −3.183 |  |
| K 79 | 6.71 | −85.967 | −82.439 | −3.528 |  |
| K 78 | 6.76 | −85.597 | −82.122 | −3.475 |  |
| O 46 | 6.80 | −123.687 | −120.659 | −3.027 |  |
| Se 97 | 6.84 | −64.757 | −61.681 | −3.077 |  |
| K 80 | 6.85 | −85.844 | −82.232 | −3.612 |  |
| Se 99 | 6.88 | −65.014 | −61.910 | −3.104 |  |
| O 45 | 6.91 | −123.384 | −120.402 | −2.982 |  |
| O 47 | 6.92 | −123.636 | −120.570 | −3.066 |  |
| Se 98 | 6.99 | −64.478 | −61.744 | −2.733 |  |
| Se 100 | 7.00 | −64.787 | −61.691 | −3.096 |  |
| Pb 104 | 7.01 | −61.281 | −57.662 | −3.619 |  |
| O 48 | 7.14 | −123.144 | −120.834 | −2.311 |  |

The 40 inner atoms' mean shift is −3.324 eV, with a scatter of 0.101 about a slope that, if it went on, would drop 0.00 eV from the middle to a side.

So the crystal's valence top lies at 1.895 + (−3.324) = −1.429 eV on the slab's zero. The ionisation energy is 3.968 − (−1.429) = 5.396 eV, as the mean of 5.40 below and 5.39 above. The electron affinity is that less the gap, 5.396 − 4.429 = 0.967 eV.

To test the mesh, the slab's starting geometry is run on 2×1×1 and on 3×2×1. The cores' potentials and the planar averages, on each in turn:

```
 average (electrostatic) potential at core
       1-123.1994       2-123.6738       3-123.6253       4-123.4314       5-124.0626
       6-123.8995       7-123.4979       8-123.7960       9-123.6289      10-123.3530
      11-123.6245      12-123.8075      13-123.7786      14-124.1383      15-123.7905
      16-123.9819      17-123.8189      18-123.8728      19-124.2092      20-123.9530
      21-123.6456      22-123.9712      23-123.9534      24-124.1201      25-124.1381
      26-123.9605      27-123.9676      28-123.6432      29-124.1879      30-123.9670
      31-123.8721      32-124.0242      33-123.8587      34-123.7762      35-123.7704
      36-124.1272      37-123.5912      38-123.7914      39-123.3359      40-123.7341
      41-123.5822      42-123.4966      43-124.0725      44-123.8614      45-123.4035
      46-123.6424      47-123.5773      48-123.1762      49-122.4035      50-121.3787
      51-121.3903      52-121.7191      53-121.6827      54-121.3736      55-121.3828
      56-122.4334      57 -85.8423      58 -85.6858      59 -86.0335      60 -85.6482
      61 -85.1642      62 -85.5562      63 -85.5889      64 -85.0801      65 -85.6999
      66 -85.3899      67 -86.1212      68 -85.5060      69 -85.5056      70 -85.4552
      71 -86.1522      72 -85.7023      73 -85.0652      74 -85.5122      75 -85.6264
      76 -85.1583      77 -85.6276      78 -85.6353      79 -85.9453      80 -85.8445
      81-101.8706      82-102.2832      83-101.8670      84-102.2619      85 -64.5145
      86 -64.8101      87 -64.7887      88 -64.9570      89 -64.9275      90 -65.0032
      91 -65.2511      92 -65.0592      93 -64.9916      94 -65.0913      95 -64.9291
      96 -65.2279      97 -64.7528      98 -64.5045      99 -64.9490     100 -64.7584
     101 -61.2308     102 -60.9720     103 -60.9436     104 -61.2252

−13.58 3.953; −12.08 3.955; −10.58 3.955; −9.08 3.902; −7.58 −0.998; −6.08 −2.622; −4.58 −5.022; −3.08 1.237; −1.58 −8.995; −0.08 2.706; 1.42 −9.737; 2.92 1.021; 4.42 −8.224; 5.92 −0.993; 7.42 −3.691; 8.92 3.890; 10.42 3.977; 11.92 3.978; 13.42 3.976

 average (electrostatic) potential at core
       1-123.2032       2-123.6790       3-123.6214       4-123.4326       5-124.0647
       6-123.8991       7-123.5030       8-123.7931       9-123.6267      10-123.3574
      11-123.6277      12-123.8044      13-123.7962      14-124.1494      15-123.8053
      16-123.9908      17-123.8282      18-123.8895      19-124.2268      20-123.9709
      21-123.6650      22-123.9921      23-123.9640      24-124.1356      25-124.1534
      26-123.9828      27-123.9784      28-123.6631      29-124.2068      30-123.9849
      31-123.8888      32-124.0329      33-123.8677      34-123.7908      35-123.7883
      36-124.1383      37-123.5936      38-123.7875      39-123.3400      40-123.7303
      41-123.5789      42-123.5011      43-124.0727      44-123.8598      45-123.4036
      46-123.6455      47-123.5726      48-123.1794      49-122.4025      50-121.3902
      51-121.4048      52-121.7256      53-121.6891      54-121.3879      55-121.3939
      56-122.4321      57 -85.8403      58 -85.6875      59 -86.0287      60 -85.6567
      61 -85.1670      62 -85.5691      63 -85.5889      64 -85.0888      65 -85.7042
      66 -85.4074      67 -86.1299      68 -85.5270      69 -85.5267      70 -85.4727
      71 -86.1610      72 -85.7062      73 -85.0735      74 -85.5249      75 -85.6259
      76 -85.1610      77 -85.6362      78 -85.6362      79 -85.9396      80 -85.8415
      81-101.8786      82-102.2807      83-101.8747      84-102.2592      85 -64.5174
      86 -64.8062      87 -64.7888      88 -64.9520      89 -64.9463      90 -65.0188
      91 -65.2637      92 -65.0683      93 -65.0072      94 -65.1002      95 -64.9478
      96 -65.2408      97 -64.7522      98 -64.5070      99 -64.9432     100 -64.7538
     101 -61.2230     102 -60.9852     103 -60.9565     104 -61.2170

−13.58 3.957; −12.08 3.960; −10.58 3.960; −9.08 3.907; −7.58 −0.996; −6.08 −2.622; −4.58 −5.026; −3.08 1.230; −1.58 −9.005; −0.08 2.695; 1.42 −9.747; 2.92 1.013; 4.42 −8.228; 5.92 −0.993; 7.42 −3.689; 8.92 3.896; 10.42 3.984; 11.92 3.985; 13.42 3.982
```

The vacuum level less the inner cores' mean is 3.965 − (−103.276) = 107.241 eV on the first, and 3.970 − (−103.291) = 107.261 on the second.

At each point of the relaxation the driver returned the mean vacuum level and the held cores' mean potential, in eV.

| Point | Vacuum | Cores | Difference |
| --- | --- | --- | --- |
| 1 | 3.964 | −103.276 | 107.240 |
| 2 | 3.967 | −103.281 | 107.248 |

For both energies the error in eV is 0.101 for the inner cores' scatter, 0.004 for the field inside, 0.008 for the last step of the relaxation and 0.020 for the mesh, which combine as √(0.101² + 0.004² + 0.008² + 0.020²) = 0.103. The slab's highest filled level lies 0.24 eV above the crystal's valence top. Within the atoms' spheres it is 75% O p, 12% Se p and 5% Se s, with 94% on the 40% of the atoms that lie within 2.5 Å of the outermost. The slab's lowest empty level lies 0.25 eV below the crystal's conduction bottom. Within the atoms' spheres it is 53% Pb p, 12% O p and 8% Pb s, with 94% on the 40% of the atoms that lie within 2.5 Å of the outermost.

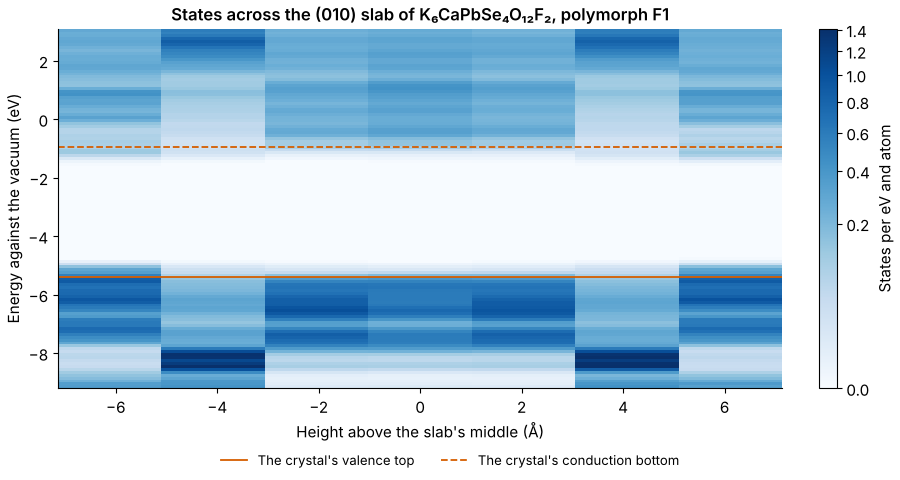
The density of states in slices across the (010) slab in r²SCAN+rVV10, counting only what lies within the atoms' spheres, with each atom shared between its two nearest slices. It comes from a 2×1×1 mesh with each level broadened by a Gaussian of 0.1 eV, so edges are blurred and a wide band can show false dips. The colour scale is stretched at its low end, so that faint states show.

These are the states per eV and atom near the edges, by slices of height in Å. Energies are in eV from the crystal's valence top.

| Energy | −7.1 to −5.1 | −5.1 to −3.1 | −3.1 to −1.0 | −1.0 to 1.0 | 1.0 to 3.1 | 3.1 to 5.1 | 5.1 to 7.1 |
| --- | --- | --- | --- | --- | --- | --- | --- |
| −2.36 | 0.133 | 0.303 | 0.544 | 0.482 | 0.564 | 0.323 | 0.156 |
| −2.16 | 0.413 | 0.261 | 0.729 | 0.594 | 0.742 | 0.258 | 0.406 |
| −1.96 | 0.572 | 0.318 | 0.854 | 0.602 | 0.830 | 0.290 | 0.541 |
| −1.76 | 0.744 | 0.263 | 0.510 | 0.380 | 0.512 | 0.257 | 0.736 |
| −1.56 | 0.625 | 0.140 | 0.343 | 0.243 | 0.352 | 0.160 | 0.606 |
| −1.36 | 0.369 | 0.187 | 0.769 | 0.579 | 0.807 | 0.205 | 0.396 |
| −1.16 | 0.521 | 0.292 | 1.023 | 0.766 | 0.965 | 0.266 | 0.467 |
| −0.96 | 0.653 | 0.281 | 0.865 | 0.619 | 0.881 | 0.288 | 0.667 |
| −0.76 | 0.934 | 0.309 | 0.853 | 0.604 | 0.822 | 0.296 | 0.992 |
| −0.56 | 0.758 | 0.227 | 0.685 | 0.606 | 0.663 | 0.228 | 0.758 |
| −0.36 | 0.670 | 0.190 | 0.666 | 0.651 | 0.662 | 0.200 | 0.703 |
| −0.16 | 0.897 | 0.168 | 0.534 | 0.542 | 0.524 | 0.160 | 0.891 |
| 0.04 | 0.554 | 0.081 | 0.158 | 0.191 | 0.183 | 0.086 | 0.524 |
| 0.24 | 0.299 | 0.029 | 0.016 | 0.013 | 0.016 | 0.034 | 0.300 |
| 0.44 | 0.031 | 0.003 | 0.001 | 0.001 | 0.001 | 0.004 | 0.035 |
| 0.64 | 0.000 | 0.000 | 0.000 | 0.000 | 0.000 | 0.000 | 0.000 |
| 0.84 | 0.000 | 0.000 | 0.000 | 0.000 | 0.000 | 0.000 | 0.000 |
| 3.04 | 0.000 | 0.000 | 0.000 | 0.000 | 0.000 | 0.000 | 0.000 |
| 3.24 | 0.000 | 0.000 | 0.000 | 0.000 | 0.000 | 0.000 | 0.000 |
| 3.44 | 0.000 | 0.000 | 0.000 | 0.000 | 0.000 | 0.000 | 0.000 |
| 3.64 | 0.000 | 0.000 | 0.000 | 0.000 | 0.000 | 0.000 | 0.000 |
| 3.84 | 0.000 | 0.000 | 0.000 | 0.000 | 0.000 | 0.000 | 0.000 |
| 4.04 | 0.013 | 0.002 | 0.000 | 0.001 | 0.001 | 0.006 | 0.031 |
| 4.24 | 0.122 | 0.025 | 0.012 | 0.012 | 0.010 | 0.026 | 0.129 |
| 4.44 | 0.084 | 0.025 | 0.092 | 0.105 | 0.083 | 0.022 | 0.081 |
| 4.64 | 0.097 | 0.023 | 0.109 | 0.150 | 0.118 | 0.022 | 0.075 |
| 4.84 | 0.086 | 0.042 | 0.235 | 0.292 | 0.232 | 0.042 | 0.083 |
| 5.04 | 0.071 | 0.053 | 0.271 | 0.331 | 0.289 | 0.054 | 0.059 |
| 5.24 | 0.146 | 0.051 | 0.207 | 0.263 | 0.223 | 0.056 | 0.164 |
| 5.44 | 0.320 | 0.073 | 0.225 | 0.254 | 0.208 | 0.070 | 0.306 |
| 5.64 | 0.216 | 0.085 | 0.279 | 0.328 | 0.254 | 0.075 | 0.215 |
| 5.84 | 0.263 | 0.091 | 0.239 | 0.305 | 0.246 | 0.090 | 0.261 |
| 6.04 | 0.308 | 0.110 | 0.242 | 0.305 | 0.237 | 0.117 | 0.339 |
| 6.24 | 0.433 | 0.160 | 0.290 | 0.355 | 0.287 | 0.156 | 0.414 |
| 6.44 | 0.253 | 0.131 | 0.336 | 0.432 | 0.341 | 0.124 | 0.245 |
| 6.64 | 0.156 | 0.115 | 0.257 | 0.355 | 0.272 | 0.117 | 0.160 |
| 6.84 | 0.189 | 0.120 | 0.159 | 0.204 | 0.161 | 0.127 | 0.203 |

### The (001) face

The slab has 52 atoms in 1 repeat of the crystal, and as cut is 15.1 Å thick. No thicker one was run in DFT.

This is VASP's electrostatic energy of an electron, averaged over planes, on the slab's own zero. Each pair is a height above the slab's middle in Å and the energy in eV.

```
−14.81 2.027; −14.31 2.028; −13.81 2.029; −13.31 2.031; −12.81 2.033; −12.31 2.035; −11.81 2.038; −11.31 2.042; −10.81 2.045; −10.31 2.049; −9.81 2.053; −9.31 2.052; −8.81 2.035; −8.31 1.940; −7.81 1.486; −7.31 −0.775; −6.81 −3.727; −6.31 −3.656; −5.81 −6.485; −5.31 −6.609; −4.81 −4.403; −4.31 −5.074; −3.81 −4.882; −3.31 −5.425; −2.81 −6.108; −2.31 −4.128; −1.81 −6.163; −1.31 −3.099; −0.81 −4.884; −0.31 −4.703; 0.19 −2.859; 0.69 −4.241; 1.19 −1.895; 1.69 −4.414; 2.19 −2.944; 2.69 −2.495; 3.19 −2.292; 3.69 −4.752; 4.19 −2.956; 4.69 −2.014; 5.19 −2.860; 5.69 −4.429; 6.19 −1.448; 6.69 −1.915; 7.19 0.537; 7.69 4.325; 8.19 5.003; 8.69 5.122; 9.19 5.148; 9.69 5.155; 10.19 5.158; 10.69 5.159; 11.19 5.159; 11.69 5.158; 12.19 5.157; 12.69 5.156; 13.19 5.154; 13.69 5.153; 14.19 5.152; 14.69 5.151
```

The vacuum level, read 1.5 Å from the cell's edge, is 2.029 eV below the slab and 5.153 above it. It changes by 0.002 eV over the next 0.7 Å inward.

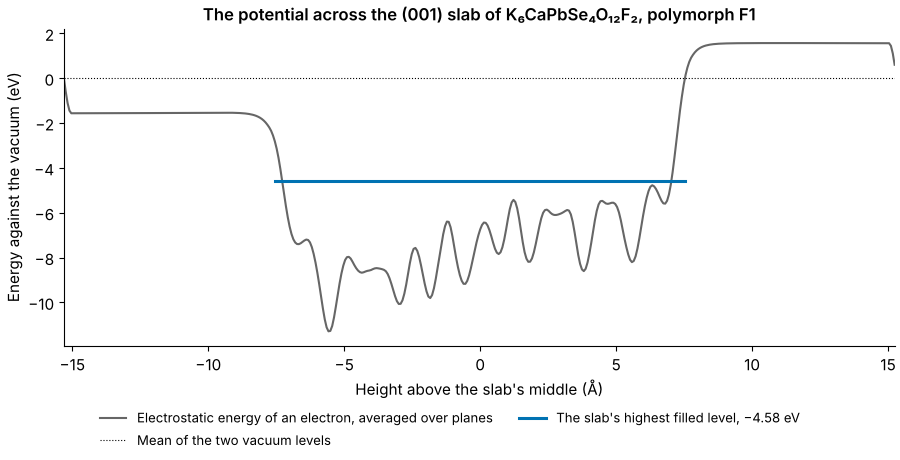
The potential across the (001) slab in r²SCAN+rVV10, with the slab's own highest filled level. The step at the cell's edge is the dipole correction.

VASP printed the potential at each atom's core, and the levels at the k-points of the slab's highest filled one and its lowest empty one:

```
 average (electrostatic) potential at core
       1-125.5853       2-125.9102       3-126.3710       4-125.9565       5-125.8850
       6-126.2673       7-125.9105       8-125.8315       9-124.8450      10-125.6646
      11-124.8510      12-124.6838      13-124.2336      14-124.2301      15-123.7320
      16-124.1125      17-123.9983      18-123.1978      19-123.8583      20-123.3436
      21-123.5581      22-123.1281      23-123.5263      24-123.1029      25-123.3414
      26-122.2739      27-121.4012      28-120.1450      29 -87.6844      30 -88.1595
      31 -87.5623      32 -87.2184      33 -87.3087      34 -86.4918      35 -85.7711
      36 -85.2241      37 -85.9139      38 -85.3113      39 -85.1658      40 -85.4390
      41-103.5759      42-102.0174      43 -66.9352      44 -67.1147      45 -67.0137
      46 -65.8246      47 -65.4484      48 -64.9835      49 -64.4158      50 -64.5089
      51 -63.2670      52 -60.7058

 k-point     3 :       0.0000    0.5000    0.0000
  band No.  band energies     occupation 
    188      -1.4717      2.00000
    189      -1.2180      2.00000
    190      -0.9926      2.00000
    191       0.6738      0.00000
    192       1.1160      0.00000
    193       1.6048      0.00000
```

The potential at each atom's core, in eV, is compared with that at the same site of the crystal. The atoms marked as inner give the shift between the two zeros, and the others show how far the face's influence reaches.

| Atom | Height (Å) | In the slab | In the crystal | Shift | Inner |
| --- | --- | --- | --- | --- | --- |
| O 1 | −6.88 | −125.585 | −120.768 | −4.817 |  |
| Se 43 | −6.73 | −66.935 | −61.889 | −5.046 |  |
| Pb 51 | −6.29 | −63.267 | −57.640 | −5.627 |  |
| O 2 | −5.74 | −125.910 | −120.867 | −5.044 |  |
| K 30 | −5.64 | −88.159 | −81.805 | −6.355 |  |
| O 4 | −5.58 | −125.957 | −120.653 | −5.304 |  |
| O 3 | −5.38 | −126.371 | −120.834 | −5.537 |  |
| K 29 | −5.13 | −87.684 | −82.546 | −5.139 |  |
| O 5 | −4.76 | −125.885 | −120.520 | −5.365 |  |
| O 6 | −4.34 | −126.267 | −120.705 | −5.562 |  |
| Se 44 | −4.12 | −67.115 | −61.744 | −5.370 |  |
| K 31 | −4.05 | −87.562 | −82.122 | −5.440 |  |
| F 25 | −3.63 | −123.341 | −118.135 | −5.206 |  |
| O 7 | −3.01 | −125.910 | −120.653 | −5.258 |  |
| K 32 | −2.99 | −87.218 | −82.230 | −4.988 |  |
| Se 45 | −2.94 | −67.014 | −61.688 | −5.325 |  |
| O 8 | −2.85 | −125.832 | −120.549 | −5.283 |  |
| O 9 | −2.00 | −124.845 | −120.402 | −4.443 | yes |
| K 33 | −1.85 | −87.309 | −82.412 | −4.897 | yes |
| Ca 41 | −1.81 | −103.576 | −98.673 | −4.903 | yes |
| O 10 | −1.66 | −125.665 | −120.406 | −5.259 | yes |
| Se 46 | −0.74 | −65.825 | −61.681 | −4.144 | yes |
| O 11 | −0.73 | −124.851 | −120.544 | −4.307 | yes |
| O 12 | −0.66 | −124.684 | −120.650 | −4.034 | yes |
| K 34 | −0.49 | −86.492 | −82.232 | −4.260 | yes |
| F 26 | −0.18 | −122.274 | −118.143 | −4.131 | yes |
| Se 47 | 0.48 | −65.448 | −61.731 | −3.718 | yes |
| K 35 | 0.57 | −85.771 | −82.174 | −3.597 | yes |
| O 13 | 0.61 | −124.234 | −120.686 | −3.547 | yes |
| O 14 | 0.90 | −124.230 | −120.509 | −3.721 | yes |
| K 36 | 1.67 | −85.224 | −81.788 | −3.436 | yes |
| O 15 | 1.68 | −123.732 | −120.659 | −3.073 | yes |
| K 37 | 1.81 | −85.914 | −82.574 | −3.340 | yes |
| O 16 | 1.89 | −124.112 | −120.843 | −3.270 | yes |
| O 17 | 2.33 | −123.998 | −120.889 | −3.110 | yes |
| O 18 | 2.88 | −123.198 | −120.499 | −2.699 |  |
| Se 48 | 3.03 | −64.984 | −61.910 | −3.074 |  |
| Pb 52 | 3.09 | −60.706 | −57.662 | −3.044 |  |
| K 38 | 3.84 | −85.311 | −82.463 | −2.849 |  |
| F 27 | 3.87 | −121.401 | −118.379 | −3.022 |  |
| O 19 | 3.88 | −123.858 | −120.775 | −3.084 |  |
| Se 49 | 4.20 | −64.416 | −61.716 | −2.699 |  |
| O 20 | 4.58 | −123.344 | −120.635 | −2.709 |  |
| O 21 | 4.85 | −123.558 | −120.570 | −2.988 |  |
| Ca 42 | 5.34 | −102.017 | −98.837 | −3.180 |  |
| O 22 | 5.41 | −123.128 | −120.580 | −2.548 |  |
| K 39 | 5.65 | −85.166 | −82.534 | −2.632 |  |
| O 23 | 5.71 | −123.526 | −120.606 | −2.921 |  |
| Se 50 | 6.33 | −64.509 | −61.691 | −2.818 |  |
| K 40 | 6.69 | −85.439 | −82.439 | −3.000 |  |
| F 28 | 6.92 | −120.145 | −118.345 | −1.800 |  |
| O 24 | 7.11 | −123.103 | −120.464 | −2.639 |  |

The 18 inner atoms' mean shift is −3.955 eV, with a scatter of 0.207 about a slope that, if it went on, would drop 3.20 eV from the middle to a side.

No band edges are taken from this face, since its two sides differ, and its middle holds a field of about 0.4 V/Å, in a slab 15 Å thick. Its own highest filled level lies 3.02 and 6.15 eV under the vacuum below and above.

### The hybrid's correction

A semilocal functional usually puts a crystal's filled levels too high and its gap too narrow. The effect of the hybrid HSE06 is found on a thin slab of 52 atoms cut on (010) and relaxed in PET-MAD, and on the crystal. Each is run in both functionals at one geometry, cutoff (500 eV) and mesh, so that those errors cancel. The slab gives the move of the valence top against the vacuum, and the crystal the change of the gap.

The thin slab in r²SCAN+rVV10, with its cycles, its levels at the two edges and its planar average:

```
       N       E                     dE             d eps       ncg     rms          rms(c)
DAV:   1    -0.588227301404E+03   -0.58823E+03   -0.81674E+00  1320   0.140E+01    0.258E+00
DAV:   2    -0.588245330462E+03   -0.18029E-01   -0.90435E-01  1620   0.371E+00    0.264E+00
DAV:   3    -0.588226654150E+03    0.18676E-01   -0.56455E-02  1695   0.974E-01    0.242E+00
DAV:   4    -0.588182004172E+03    0.44650E-01   -0.11450E-01  1635   0.123E+00    0.125E+00
DAV:   5    -0.588181156426E+03    0.84775E-03   -0.43087E-02  1635   0.602E-01    0.577E-01
DAV:   6    -0.588180772656E+03    0.38377E-03   -0.71361E-03  1695   0.397E-01    0.332E-01
DAV:   7    -0.588180594321E+03    0.17833E-03   -0.72896E-04  1695   0.114E-01    0.234E-01
DAV:   8    -0.588180533946E+03    0.60376E-04   -0.98959E-04  1530   0.143E-01    0.666E-02
DAV:   9    -0.588180608514E+03   -0.74568E-04   -0.31778E-04  1605   0.580E-02    0.567E-02
DAV:  10    -0.588180755079E+03   -0.14656E-03   -0.27382E-05   795   0.304E-02    0.390E-02
DAV:  11    -0.588180998754E+03   -0.24368E-03   -0.26543E-04  1365   0.663E-02    0.242E-02
DAV:  12    -0.588181102738E+03   -0.10398E-03   -0.81562E-05  1170   0.325E-02    0.234E-02
DAV:  13    -0.588181147422E+03   -0.44683E-04   -0.16859E-05   810   0.235E-02    0.159E-02
DAV:  14    -0.588181384858E+03   -0.23744E-03   -0.52684E-05   945   0.296E-02    0.124E-02
DAV:  15    -0.588181417459E+03   -0.32602E-04   -0.22770E-05   825   0.265E-02    0.105E-02
DAV:  16    -0.588181515535E+03   -0.98076E-04   -0.27424E-05   855   0.209E-02    0.546E-03
DAV:  17    -0.588181548842E+03   -0.33306E-04   -0.15467E-05   825   0.211E-02    0.322E-03
DAV:  18    -0.588181545453E+03    0.33884E-05   -0.12773E-05   825   0.184E-02
   1 F= -.58818155E+03 E0= -.58818155E+03  d E =-.125906E-14

 k-point     2 :       0.5000    0.0000    0.0000
  band No.  band energies     occupation 
    188      -2.5380      2.00000
    189      -2.4454      2.00000
    190      -2.3538      2.00000
    191       1.7990      0.00000
    192       1.8181      0.00000
    193       1.9290      0.00000

 k-point     1 :       0.0000    0.0000    0.0000
  band No.  band energies     occupation 
    188      -2.6085      2.00000
    189      -2.4447      2.00000
    190      -2.3551      2.00000
    191       1.6522      0.00000
    192       1.7252      0.00000
    193       1.8416      0.00000

−10.44 2.699; −9.94 2.699; −9.44 2.699; −8.94 2.698; −8.44 2.698; −7.94 2.698; −7.44 2.697; −6.94 2.696; −6.44 2.695; −5.94 2.692; −5.44 2.681; −4.94 2.638; −4.44 2.445; −3.94 1.563; −3.44 −2.403; −2.94 −9.590; −2.44 −9.690; −1.94 −4.854; −1.44 −1.189; −0.94 0.496; −0.44 −5.602; 0.06 −11.023; 0.56 −4.210; 1.06 −0.122; 1.56 −1.134; 2.06 −4.313; 2.56 −11.578; 3.06 −8.704; 3.56 −1.181; 4.06 1.884; 4.56 2.532; 5.06 2.673; 5.56 2.704; 6.06 2.712; 6.56 2.714; 7.06 2.715; 7.56 2.716; 8.06 2.717; 8.56 2.717; 9.06 2.718; 9.56 2.718; 10.06 2.718; 10.56 2.718
```

The crystal in r²SCAN+rVV10:

```
       N       E                     dE             d eps       ncg     rms          rms(c)
DAV:   1    -0.592084979806E+03   -0.59208E+03   -0.76877E+00  2355   0.143E+01    0.254E+00
DAV:   2    -0.592095303701E+03   -0.10324E-01   -0.73765E-01  3165   0.379E+00    0.215E+00
DAV:   3    -0.592086223087E+03    0.90806E-02   -0.54616E-02  3360   0.989E-01    0.153E+00
DAV:   4    -0.592080128543E+03    0.60945E-02   -0.21231E-02  3390   0.663E-01    0.360E-01
DAV:   5    -0.592079732810E+03    0.39573E-03   -0.60805E-03  3450   0.364E-01    0.242E-01
DAV:   6    -0.592079860936E+03   -0.12813E-03   -0.19951E-03  3285   0.159E-01    0.119E-01
DAV:   7    -0.592079748456E+03    0.11248E-03   -0.50589E-04  3150   0.132E-01    0.483E-02
DAV:   8    -0.592079722871E+03    0.25585E-04   -0.10614E-04  2400   0.592E-02    0.167E-02
DAV:   9    -0.592079715715E+03    0.71567E-05   -0.49415E-05  1965   0.292E-02
   1 F= -.59207972E+03 E0= -.59207972E+03  d E =-.715095E-85

 k-point     4 :       0.5000    0.5000    0.0000
  band No.  band energies     occupation 
    188       1.7013      2.00000
    189       1.7776      2.00000
    190       1.9064      2.00000
    191       6.5370      0.00000
    192       6.7253      0.00000
    193       6.7679      0.00000

 k-point     3 :       0.0000    0.5000    0.0000
  band No.  band energies     occupation 
    188       1.6693      2.00000
    189       1.7214      2.00000
    190       1.8049      2.00000
    191       6.3116      0.00000
    192       6.4929      0.00000
    193       6.7274      0.00000
```

The thin slab in HSE06, with its cycles, its levels at the two edges and its planar average:

```
       N       E                     dE             d eps       ncg     rms          rms(c)
DAV:   1    -0.371365810480E+03   -0.37137E+03   -0.14522E+01  1560   0.225E+01    0.438E+00
DAV:   2    -0.371524052435E+03   -0.15824E+00   -0.17955E+00  1590   0.530E+00    0.327E+00
DAV:   3    -0.371327271211E+03    0.19678E+00   -0.64954E-01  1620   0.457E+00    0.124E+00
DAV:   4    -0.371342918953E+03   -0.15648E-01   -0.15601E-01  1665   0.138E+00    0.105E+00
DAV:   5    -0.371334112553E+03    0.88064E-02   -0.23579E-01  1575   0.204E+00    0.713E-01
DAV:   6    -0.371324383559E+03    0.97290E-02   -0.26810E-02  1530   0.797E-01    0.249E-01
DAV:   7    -0.371325459166E+03   -0.10756E-02   -0.29650E-02  1740   0.509E-01    0.261E-01
DAV:   8    -0.371324487520E+03    0.97165E-03   -0.35819E-03  1530   0.340E-01    0.685E-02
DAV:   9    -0.371324688020E+03   -0.20050E-03   -0.75513E-04  1470   0.847E-02    0.257E-02
DAV:  10    -0.371324955752E+03   -0.26773E-03   -0.74816E-04  1560   0.883E-02    0.622E-02
DAV:  11    -0.371325059229E+03   -0.10348E-03   -0.81560E-05  1335   0.409E-02    0.466E-02
DAV:  12    -0.371325247019E+03   -0.18779E-03   -0.32536E-04  1410   0.590E-02    0.135E-02
DAV:  13    -0.371325349521E+03   -0.10250E-03   -0.45091E-05  1245   0.334E-02    0.768E-03
DAV:  14    -0.371325579464E+03   -0.22994E-03   -0.69956E-05  1230   0.305E-02    0.192E-02
DAV:  15    -0.371325603735E+03   -0.24272E-04   -0.11435E-05   855   0.230E-02    0.148E-02
DAV:  16    -0.371325630220E+03   -0.26484E-04   -0.56300E-05  1275   0.283E-02    0.160E-02
DAV:  17    -0.371325660969E+03   -0.30750E-04   -0.22770E-05  1215   0.161E-02    0.226E-02
DAV:  18    -0.371325665003E+03   -0.40338E-05   -0.39719E-06   825   0.166E-02
   1 F= -.37132567E+03 E0= -.37132567E+03  d E =-.263660-107

 k-point     2 :       0.5000    0.0000    0.0000
  band No.  band energies     occupation 
    188      -3.0920      2.00000
    189      -3.0328      2.00000
    190      -2.9450      2.00000
    191       1.9604      0.00000
    192       1.9814      0.00000
    193       2.0927      0.00000

 k-point     1 :       0.0000    0.0000    0.0000
  band No.  band energies     occupation 
    188      -3.2104      2.00000
    189      -3.0412      2.00000
    190      -2.9491      2.00000
    191       1.7340      0.00000
    192       1.7894      0.00000
    193       2.0696      0.00000

−10.44 2.670; −9.94 2.670; −9.44 2.669; −8.94 2.669; −8.44 2.668; −7.94 2.668; −7.44 2.667; −6.94 2.666; −6.44 2.665; −5.94 2.662; −5.44 2.652; −4.94 2.609; −4.44 2.419; −3.94 1.547; −3.44 −2.391; −2.94 −9.534; −2.44 −9.607; −1.94 −4.780; −1.44 −1.130; −0.94 0.541; −0.44 −5.558; 0.06 −10.968; 0.56 −4.165; 1.06 −0.076; 1.56 −1.077; 2.06 −4.243; 2.56 −11.506; 3.06 −8.648; 3.56 −1.166; 4.06 1.870; 4.56 2.508; 5.06 2.646; 5.56 2.677; 6.06 2.684; 6.56 2.687; 7.06 2.688; 7.56 2.688; 8.06 2.689; 8.56 2.690; 9.06 2.690; 9.56 2.690; 10.06 2.691; 10.56 2.691
```

The crystal in HSE06:

```
       N       E                     dE             d eps       ncg     rms          rms(c)
DAV:   1    -0.373175144216E+03   -0.37318E+03   -0.13447E+01  3000   0.226E+01    0.447E+00
DAV:   2    -0.373309860022E+03   -0.13472E+00   -0.15797E+00  3240   0.519E+00    0.334E+00
DAV:   3    -0.373119761416E+03    0.19010E+00   -0.70524E-01  3060   0.510E+00    0.113E+00
DAV:   4    -0.373134731231E+03   -0.14970E-01   -0.10468E-01  3270   0.111E+00    0.983E-01
DAV:   5    -0.373128320528E+03    0.64107E-02   -0.17586E-01  3105   0.185E+00    0.682E-01
DAV:   6    -0.373119610910E+03    0.87096E-02   -0.21506E-02  3000   0.757E-01    0.238E-01
DAV:   7    -0.373121073057E+03   -0.14621E-02   -0.28148E-02  3495   0.525E-01    0.297E-01
DAV:   8    -0.373119732972E+03    0.13401E-02   -0.30684E-03  3045   0.308E-01    0.103E-01
DAV:   9    -0.373119746929E+03   -0.13957E-04   -0.10290E-03  3420   0.115E-01    0.284E-02
DAV:  10    -0.373119826875E+03   -0.79946E-04   -0.49936E-04  3135   0.826E-02    0.457E-02
DAV:  11    -0.373119793896E+03    0.32980E-04   -0.43258E-05  2775   0.369E-02    0.308E-02
DAV:  12    -0.373119776055E+03    0.17841E-04   -0.18932E-04  3015   0.533E-02    0.152E-02
DAV:  13    -0.373119776006E+03    0.49265E-07   -0.16979E-05  1980   0.244E-02
   1 F= -.37311978E+03 E0= -.37311978E+03  d E =-.173892-101

 k-point     4 :       0.5000    0.5000    0.0000
  band No.  band energies     occupation 
    188       1.1050      2.00000
    189       1.2344      2.00000
    190       1.3800      2.00000
    191       6.8630      0.00000
    192       7.0658      0.00000
    193       7.1048      0.00000

 k-point     3 :       0.0000    0.5000    0.0000
  band No.  band energies     occupation 
    188       1.0449      2.00000
    189       1.1432      2.00000
    190       1.2292      2.00000
    191       6.6443      0.00000
    192       6.8215      0.00000
    193       7.0631      0.00000
```

| eV | r²SCAN+rVV10 | HSE06 |
| --- | --- | --- |
| Slab (2×1×1): vacuum level | 2.708 | 2.679 |
| Slab: highest filled level | −2.354 | −2.945 |
| Slab: their difference | 5.062 | 5.624 |
| Crystal (2×2×1): highest filled level | 1.906 | 1.380 |
| Crystal: lowest empty level | 6.312 | 6.644 |
| Crystal: gap on that mesh | 4.406 | 5.264 |

HSE06 changes the ionisation energy by 5.624 − 5.062 = +0.562 eV, and the gap by +0.858 eV, to 5.29. The electron affinity therefore changes by −0.296 eV. These changes are applied to every face, which assumes that the thin slab's levels respond as the crystal's do. As a test, the thin slab's own gap goes from 4.006 to 4.679 eV, a change that differs from the crystal's by 0.185 eV. That is taken as the error of the shift, though it tests the gap and not the valence top alone.

### The alignment

| Face | Ionisation energy, r²SCAN+rVV10 (eV) | Electron affinity (eV) | Ionisation energy, shifted by HSE06 (eV) | Electron affinity (eV) |
| --- | --- | --- | --- | --- |
| (010) | 5.40 | 0.97 | 5.96 | 0.67 |

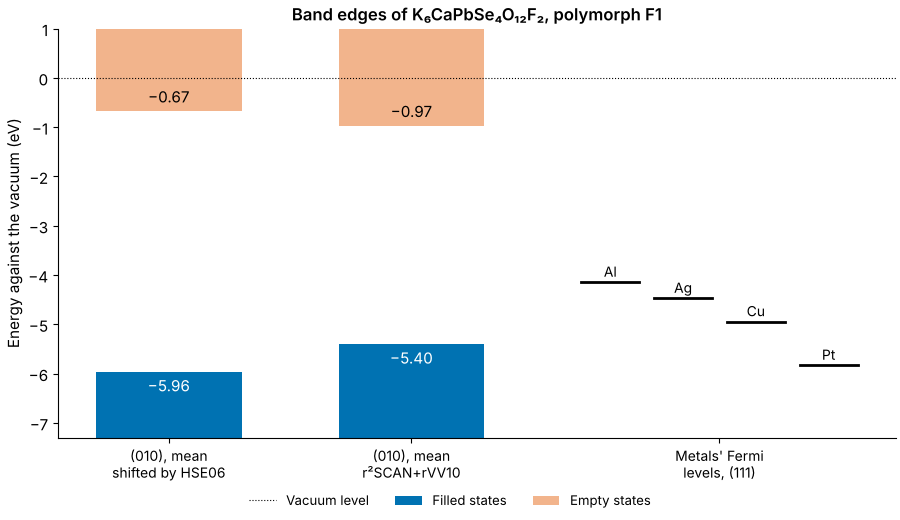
The band edges against the vacuum, face by face, beside the Fermi levels of metals as calculated in r²SCAN+rVV10. A mean is that of a slab's two unlike sides.

In r²SCAN+rVV10 the (010) slab has a filled level 0.24 eV above the valence top, with 94% of it on the outer 40% of the atoms and an empty level 0.25 eV below the conduction bottom, with 94% of it on the outer 40% of the atoms.

By the Schottky–Mott rule a metal of work function Φ has a barrier of Φ less the affinity for electrons, and of the ionisation energy less Φ for holes. A negative barrier means that carriers spill in. Real interfaces have states of their own, which draw the barriers toward a common value. The metals' work functions come from (111) slabs, calculated in r²SCAN+rVV10 by the same method. For each, the Fermi level and the planar average were:

```
Al, 9 layers, 20×20×1 mesh

 E-fermi :   4.0038     XC(G=0):  -7.6679     alpha+bet : -9.9940

−14.64 8.146; −13.14 8.146; −11.64 8.032; −10.14 3.371; −8.64 −3.695; −7.14 −11.490; −5.64 3.044; −4.14 −6.661; −2.64 −9.401; −1.14 3.188; 0.36 −9.142; 1.86 −6.858; 3.36 3.047; 4.86 −11.383; 6.36 −4.547; 7.86 2.814; 9.36 −13.411; 10.86 7.278; 12.36 8.130; 13.86 8.147; 15.36 8.145
```

So Al has 8.146 − (4.004) = 4.14 eV.

```
Ag, 9 layers, 20×20×1 mesh

 E-fermi :   3.0705     XC(G=0):  -8.9833     alpha+bet : -6.3007

−15.12 7.538; −13.62 7.537; −12.12 7.489; −10.62 5.384; −9.12 −10.134; −7.62 −4.396; −6.12 2.654; −4.62 −13.264; −3.12 0.235; −1.62 −0.237; −0.12 −13.071; 1.38 2.918; 2.88 −5.026; 4.38 −9.917; 5.88 3.656; 7.38 −9.875; 8.88 −4.741; 10.38 3.585; 11.88 7.450; 13.38 7.536; 14.88 7.538
```

So Ag has 7.538 − (3.070) = 4.47 eV.

```
Cu, 10 layers, 22×22×1 mesh

 E-fermi :   1.7365     XC(G=0):  -9.4817     alpha+bet : -7.3724

−14.81 6.679; −13.31 6.674; −11.81 6.627; −10.31 4.255; −8.81 −5.879; −7.31 −8.695; −5.81 −1.137; −4.31 0.255; −2.81 −7.567; −1.31 −7.301; 0.19 0.661; 1.69 −1.623; 3.19 −9.003; 4.69 −5.147; 6.19 1.355; 7.69 −3.765; 9.19 −9.046; 10.69 5.743; 12.19 6.656; 13.69 6.675; 15.19 6.680
```

So Cu has 6.679 − (1.736) = 4.94 eV.

```
Pt, 9 layers, 20×20×1 mesh

 E-fermi :   4.3449     XC(G=0): -10.1580     alpha+bet : -9.2344

−14.69 10.172; −13.19 10.170; −11.69 10.127; −10.19 6.765; −8.69 −10.223; −7.19 −10.721; −5.69 3.965; −4.19 −12.144; −2.69 −10.215; −1.19 3.995; 0.31 −12.902; 1.81 −9.117; 3.31 3.831; 4.81 −13.684; 6.31 −8.427; 7.81 4.113; 9.31 −14.334; 10.81 9.616; 12.31 10.164; 13.81 10.171; 15.31 10.172
```

So Pt has 10.172 − (4.345) = 5.83 eV.

The barriers are those on (010), as the mean of its two sides, in the HSE06-shifted levels, whose ionisation energy is 5.96 eV and affinity 0.67 eV.

| Metal | Φ on (111) (eV) | Barrier for electrons (eV) | Barrier for holes (eV) |
| --- | --- | --- | --- |
| Al | 4.14 | 3.47 | 1.82 |
| Ag | 4.47 | 3.80 | 1.49 |
| Cu | 4.94 | 4.27 | 1.02 |
| Pt | 5.83 | 5.16 | 0.13 |

### Other orderings of this polymorph

#### F1-1

It stands for 26% of the weight at 300 K. For its crystal VASP printed:

```
 average (electrostatic) potential at core
       1-120.6227       2-120.4904       3-120.4070       4-120.6947       5-120.6634
       6-120.5562       7-120.5131       8-120.6551       9-120.8517      10-120.7731
      11-120.4086      12-120.8935      13-120.5591      14-120.7112      15-120.5755
      16-120.4772      17-120.8491      18-120.6084      19-120.8844      20-120.7726
      21-120.6725      22-120.6547      23-120.5731      24-120.5275      25-118.1356
      26-118.3823      27-118.3635      28-118.1409      29 -82.4298      30 -82.4630
      31 -82.5871      32 -82.1688      33 -81.7815      34 -82.2213      35 -82.5278
      36 -82.4668      37 -82.2245      38 -82.5695      39 -82.1722      40 -81.8095
      41 -98.6679      42 -98.8577      43 -61.6922      44 -61.7091      45 -61.9100
      46 -61.7370      47 -61.6958      48 -61.7470      49 -61.9055      50 -61.6979
      51 -57.6657      52 -57.6600

 k-point     6 :       0.5000    0.3333    0.0000
  band No.  band energies     occupation 
    188       1.7028      2.00000
    189       1.7689      2.00000
    190       1.8911      2.00000
    191       6.5339      0.00000
    192       6.7466      0.00000
    193       6.7574      0.00000

 k-point    11 :       0.0000    0.3333    0.5000
  band No.  band energies     occupation 
    188       1.6449      2.00000
    189       1.7209      2.00000
    190       1.8156      2.00000
    191       6.3338      0.00000
    192       6.4963      0.00000
    193       6.6976      0.00000
```

With the k-points of its band structure as well, its valence top is 1.891 eV, and its gap is 4.443 eV.

##### The (010) face of F1-1

The slab has 104 atoms in 2 repeats of the crystal, and as cut is 14.6 Å thick. No thicker one was run in DFT.

This is VASP's electrostatic energy of an electron, averaged over planes, on the slab's own zero. Each pair is a height above the slab's middle in Å and the energy in eV.

```
−14.57 3.962; −14.07 3.963; −13.57 3.964; −13.07 3.965; −12.57 3.967; −12.07 3.969; −11.57 3.971; −11.07 3.974; −10.57 3.976; −10.07 3.976; −9.57 3.969; −9.07 3.931; −8.57 3.749; −8.07 2.889; −7.57 −1.072; −7.07 −8.971; −6.57 −9.107; −6.07 −2.498; −5.57 0.794; −5.07 0.717; −4.57 −5.375; −4.07 −10.267; −3.57 −1.663; −3.07 1.221; −2.57 −0.236; −2.07 −3.822; −1.57 −9.110; −1.07 −8.292; −0.57 −0.069; −0.07 2.720; 0.43 1.208; 0.93 −6.602; 1.43 −9.605; 1.93 −5.422; 2.43 −0.829; 2.93 1.069; 3.43 −0.097; 3.93 −8.928; 4.43 −7.645; 4.93 0.009; 5.43 1.092; 5.93 −1.361; 6.43 −7.592; 6.93 −10.189; 7.43 −2.841; 7.93 2.407; 8.43 3.638; 8.93 3.902; 9.43 3.959; 9.93 3.970; 10.43 3.972; 10.93 3.970; 11.43 3.969; 11.93 3.966; 12.43 3.965; 12.93 3.963; 13.43 3.961; 13.93 3.960; 14.43 3.959
```

The vacuum level, read 1.5 Å from the cell's edge, is 3.964 eV below the slab and 3.961 above it. It changes by 0.002 eV over the next 0.7 Å inward.

VASP printed the potential at each atom's core, and the levels at the k-points of the slab's highest filled one and its lowest empty one:

```
 average (electrostatic) potential at core
       1-123.1561       2-123.6359       3-123.6845       4-123.3798       5-124.1302
       6-123.8710       7-123.4878       8-123.7730       9-123.6130      10-123.3382
      11-123.8581      12-123.6084      13-124.1398      14-123.7674      15-123.7750
      16-123.8456      17-124.0060      18-123.8689      19-123.9660      20-124.2089
      21-123.6331      22-123.9830      23-123.9611      24-124.1373      25-124.1283
      26-123.9591      27-123.9808      28-123.6442      29-124.2214      30-123.9595
      31-123.8610      32-123.9933      33-123.8385      34-123.7827      35-124.1440
      36-123.7809      37-123.8394      38-123.6278      39-123.3448      40-123.6237
      41-123.7934      42-123.4890      43-123.8789      44-124.1022      45-123.3763
      46-123.6903      47-123.6399      48-123.1727      49-122.4844      50-121.3940
      51-121.3881      52-121.7355      53-121.7483      54-121.3861      55-121.3882
      56-122.4480      57 -85.8358      58 -85.9983      59 -85.6310      60 -85.6285
      61 -85.1743      62 -85.6323      63 -85.5194      64 -85.0713      65 -85.7293
      66 -86.1493      67 -85.4350      68 -85.4889      69 -85.4947      70 -86.1467
      71 -85.4348      72 -85.7186      73 -85.0664      74 -85.5983      75 -85.5407
      76 -85.1848      77 -85.6336      78 -86.0243      79 -85.6275      80 -85.8454
      81-102.2988      82-101.8469      83-102.3141      84-101.8269      85 -64.7976
      86 -64.4824      87 -65.0097      88 -64.7588      89 -64.9264      90 -65.2495
      91 -65.0802      92 -64.9911      93 -65.0711      94 -64.9949      95 -65.2581
      96 -64.9336      97 -64.7627      98 -64.9964      99 -64.8117     100 -64.4877
     101 -61.2812     102 -60.9611     103 -60.9742     104 -61.2569

 k-point     1 :       0.0000    0.0000    0.0000
  band No.  band energies     occupation 
    378      -1.4091      2.00000
    379      -1.2035      2.00000
    380      -1.1956      2.00000
    381       2.7631      0.00000
    382       2.7876      0.00000
    383       3.0280      0.00000
```

The potential at each atom's core, in eV, is compared with that at the same site of the crystal. The atoms marked as inner give the shift between the two zeros, and the others show how far the face's influence reaches.

| Atom | Height (Å) | In the slab | In the crystal | Shift | Inner |
| --- | --- | --- | --- | --- | --- |
| O 1 | −7.09 | −123.156 | −120.849 | −2.307 |  |
| Pb 101 | −7.00 | −61.281 | −57.666 | −3.615 |  |
| Se 86 | −6.99 | −64.482 | −61.747 | −2.735 |  |
| Se 85 | −6.99 | −64.798 | −61.698 | −3.100 |  |
| O 4 | −6.97 | −123.380 | −120.409 | −2.971 |  |
| O 2 | −6.93 | −123.636 | −120.573 | −3.063 |  |
| Se 88 | −6.87 | −64.759 | −61.692 | −3.067 |  |
| Se 87 | −6.86 | −65.010 | −61.910 | −3.100 |  |
| K 57 | −6.85 | −85.836 | −82.221 | −3.615 |  |
| O 3 | −6.81 | −123.684 | −120.663 | −3.021 |  |
| K 59 | −6.75 | −85.631 | −82.172 | −3.459 |  |
| K 58 | −6.70 | −85.998 | −82.467 | −3.531 |  |
| O 5 | −6.55 | −124.130 | −120.894 | −3.237 |  |
| O 6 | −6.53 | −123.871 | −120.695 | −3.176 |  |
| O 8 | −6.10 | −123.773 | −120.608 | −3.165 |  |
| O 7 | −6.10 | −123.488 | −120.655 | −2.833 |  |
| O 9 | −5.93 | −123.613 | −120.477 | −3.136 |  |
| O 10 | −5.86 | −123.338 | −120.528 | −2.811 |  |
| O 11 | −5.37 | −123.858 | −120.773 | −3.085 |  |
| O 12 | −5.34 | −123.608 | −120.556 | −3.052 |  |
| F 49 | −4.65 | −122.484 | −118.382 | −4.102 |  |
| K 60 | −4.29 | −85.629 | −82.570 | −3.059 |  |
| K 61 | −4.25 | −85.174 | −81.781 | −3.393 |  |
| K 63 | −4.19 | −85.519 | −82.430 | −3.090 |  |
| Ca 81 | −4.17 | −102.299 | −98.858 | −3.441 |  |
| F 50 | −4.16 | −121.394 | −118.136 | −3.258 |  |
| K 62 | −4.15 | −85.632 | −82.528 | −3.105 |  |
| Ca 82 | −4.15 | −101.847 | −98.668 | −3.179 |  |
| F 51 | −4.12 | −121.388 | −118.141 | −3.247 |  |
| F 52 | −4.05 | −121.736 | −118.364 | −3.372 |  |
| K 64 | −4.01 | −85.071 | −81.809 | −3.262 |  |
| K 65 | −4.01 | −85.729 | −82.587 | −3.142 |  |
| O 13 | −2.90 | −124.140 | −120.773 | −3.367 | yes |
| O 14 | −2.84 | −123.767 | −120.559 | −3.208 | yes |
| O 15 | −2.44 | −123.775 | −120.513 | −3.262 | yes |
| O 16 | −2.34 | −123.846 | −120.490 | −3.355 | yes |
| O 17 | −2.27 | −124.006 | −120.623 | −3.383 | yes |
| O 18 | −2.15 | −123.869 | −120.655 | −3.214 | yes |
| O 19 | −1.82 | −123.966 | −120.711 | −3.255 | yes |
| O 20 | −1.67 | −124.209 | −120.884 | −3.325 | yes |
| K 66 | −1.53 | −86.149 | −82.463 | −3.686 | yes |
| K 67 | −1.51 | −85.435 | −82.169 | −3.266 | yes |
| K 68 | −1.39 | −85.489 | −82.225 | −3.264 | yes |
| Se 89 | −1.36 | −64.926 | −61.696 | −3.231 | yes |
| Se 90 | −1.36 | −65.249 | −61.906 | −3.344 | yes |
| Pb 102 | −1.30 | −60.961 | −57.660 | −3.301 | yes |
| Se 91 | −1.29 | −65.080 | −61.709 | −3.371 | yes |
| Se 92 | −1.28 | −64.991 | −61.737 | −3.254 | yes |
| O 21 | −1.19 | −123.633 | −120.407 | −3.226 | yes |
| O 22 | −1.17 | −123.983 | −120.672 | −3.311 | yes |
| O 23 | −1.15 | −123.961 | −120.576 | −3.386 | yes |
| O 24 | −0.99 | −124.137 | −120.852 | −3.286 | yes |
| O 25 | 0.99 | −124.128 | −120.849 | −3.279 | yes |
| O 26 | 1.09 | −123.959 | −120.573 | −3.386 | yes |
| O 27 | 1.16 | −123.981 | −120.663 | −3.317 | yes |
| O 28 | 1.20 | −123.644 | −120.409 | −3.236 | yes |
| Se 93 | 1.24 | −65.071 | −61.698 | −3.373 | yes |
| Pb 103 | 1.29 | −60.974 | −57.666 | −3.309 | yes |
| Se 94 | 1.30 | −64.995 | −61.747 | −3.248 | yes |
| Se 95 | 1.32 | −65.258 | −61.910 | −3.348 | yes |
| Se 96 | 1.37 | −64.934 | −61.692 | −3.241 | yes |
| K 69 | 1.40 | −85.495 | −82.221 | −3.273 | yes |
| K 70 | 1.50 | −86.147 | −82.467 | −3.680 | yes |
| K 71 | 1.51 | −85.435 | −82.172 | −3.263 | yes |
| O 29 | 1.75 | −124.221 | −120.894 | −3.328 | yes |
| O 30 | 1.76 | −123.960 | −120.695 | −3.265 | yes |
| O 31 | 2.17 | −123.861 | −120.655 | −3.206 | yes |
| O 32 | 2.24 | −123.993 | −120.608 | −3.385 | yes |
| O 33 | 2.25 | −123.838 | −120.477 | −3.361 | yes |
| O 34 | 2.48 | −123.783 | −120.528 | −3.255 | yes |
| O 35 | 2.81 | −124.144 | −120.773 | −3.371 | yes |
| O 36 | 2.89 | −123.781 | −120.556 | −3.225 | yes |
| K 72 | 4.00 | −85.719 | −82.570 | −3.149 |  |
| K 73 | 4.01 | −85.066 | −81.781 | −3.285 |  |
| F 53 | 4.04 | −121.748 | −118.382 | −3.366 |  |
| K 74 | 4.09 | −85.598 | −82.528 | −3.070 |  |
| F 54 | 4.12 | −121.386 | −118.136 | −3.251 |  |
| Ca 83 | 4.14 | −102.314 | −98.858 | −3.456 |  |
| Ca 84 | 4.16 | −101.827 | −98.668 | −3.159 |  |
| F 55 | 4.16 | −121.388 | −118.141 | −3.247 |  |
| K 75 | 4.20 | −85.541 | −82.430 | −3.111 |  |
| K 76 | 4.24 | −85.185 | −81.809 | −3.375 |  |
| K 77 | 4.28 | −85.634 | −82.587 | −3.046 |  |
| F 56 | 4.64 | −122.448 | −118.364 | −4.084 |  |
| O 37 | 5.28 | −123.839 | −120.773 | −3.067 |  |
| O 38 | 5.36 | −123.628 | −120.559 | −3.069 |  |
| O 40 | 5.83 | −123.624 | −120.490 | −3.133 |  |
| O 39 | 5.95 | −123.345 | −120.513 | −2.832 |  |
| O 41 | 6.07 | −123.793 | −120.623 | −3.171 |  |
| O 42 | 6.11 | −123.489 | −120.655 | −2.834 |  |
| O 43 | 6.46 | −123.879 | −120.711 | −3.168 |  |
| O 44 | 6.62 | −124.102 | −120.884 | −3.218 |  |
| K 78 | 6.69 | −86.024 | −82.463 | −3.561 |  |
| K 79 | 6.75 | −85.627 | −82.169 | −3.459 |  |
| O 46 | 6.80 | −123.690 | −120.672 | −3.018 |  |
| Se 98 | 6.83 | −64.996 | −61.906 | −3.091 |  |
| K 80 | 6.85 | −85.845 | −82.225 | −3.621 |  |
| O 47 | 6.85 | −123.640 | −120.576 | −3.064 |  |
| Se 97 | 6.86 | −64.763 | −61.696 | −3.067 |  |
| Se 99 | 6.92 | −64.812 | −61.709 | −3.103 |  |
| O 45 | 6.97 | −123.376 | −120.407 | −2.969 |  |
| Pb 104 | 6.99 | −61.257 | −57.660 | −3.597 |  |
| Se 100 | 7.03 | −64.488 | −61.737 | −2.751 |  |
| O 48 | 7.08 | −123.173 | −120.852 | −2.321 |  |

The 40 inner atoms' mean shift is −3.316 eV, with a scatter of 0.101 about a slope that, if it went on, would drop 0.00 eV from the middle to a side.

So the crystal's valence top lies at 1.891 + (−3.316) = −1.425 eV on the slab's zero. The ionisation energy is 3.962 − (−1.425) = 5.387 eV, as the mean of 5.39 below and 5.39 above. The electron affinity is that less the gap, 5.387 − 4.443 = 0.944 eV.

At each point of the relaxation the driver returned the mean vacuum level and the held cores' mean potential, in eV.

| Point | Vacuum | Cores | Difference |
| --- | --- | --- | --- |
| 1 | 3.965 | −103.293 | 107.258 |
| 2 | 3.962 | −103.279 | 107.241 |

For both energies the error in eV is 0.101 for the inner cores' scatter, 0.004 for the field inside and 0.017 for the last step of the relaxation, which combine as √(0.101² + 0.004² + 0.017²) = 0.102. The slab's highest filled level lies 0.23 eV above the crystal's valence top. Within the atoms' spheres it is 75% O p, 12% Se p and 5% Se s, with 93% on the 40% of the atoms that lie within 2.5 Å of the outermost. The slab's lowest empty level lies 0.25 eV below the crystal's conduction bottom. Within the atoms' spheres it is 55% Pb p, 12% O p and 8% F p, with 94% on the 40% of the atoms that lie within 2.5 Å of the outermost.

These are the states per eV and atom near the edges, by slices of height in Å. Energies are in eV from the crystal's valence top.

| Energy | −7.1 to −5.1 | −5.1 to −3.0 | −3.0 to −1.0 | −1.0 to 1.0 | 1.0 to 3.0 | 3.0 to 5.1 | 5.1 to 7.1 |
| --- | --- | --- | --- | --- | --- | --- | --- |
| −2.37 | 0.139 | 0.340 | 0.530 | 0.466 | 0.530 | 0.330 | 0.125 |
| −2.17 | 0.406 | 0.256 | 0.723 | 0.588 | 0.726 | 0.258 | 0.403 |
| −1.97 | 0.542 | 0.291 | 0.844 | 0.604 | 0.854 | 0.308 | 0.554 |
| −1.77 | 0.737 | 0.263 | 0.553 | 0.406 | 0.539 | 0.269 | 0.752 |
| −1.57 | 0.606 | 0.151 | 0.331 | 0.236 | 0.329 | 0.136 | 0.620 |
| −1.37 | 0.398 | 0.198 | 0.759 | 0.549 | 0.752 | 0.186 | 0.382 |
| −1.17 | 0.453 | 0.266 | 0.988 | 0.765 | 1.013 | 0.279 | 0.479 |
| −0.97 | 0.645 | 0.279 | 0.859 | 0.617 | 0.867 | 0.276 | 0.624 |
| −0.77 | 0.991 | 0.295 | 0.842 | 0.599 | 0.851 | 0.304 | 0.977 |
| −0.57 | 0.771 | 0.229 | 0.691 | 0.615 | 0.703 | 0.229 | 0.782 |
| −0.37 | 0.706 | 0.196 | 0.662 | 0.644 | 0.663 | 0.191 | 0.688 |
| −0.17 | 0.890 | 0.161 | 0.555 | 0.560 | 0.551 | 0.163 | 0.885 |
| 0.03 | 0.541 | 0.085 | 0.200 | 0.210 | 0.179 | 0.084 | 0.563 |
| 0.23 | 0.303 | 0.032 | 0.019 | 0.016 | 0.019 | 0.028 | 0.302 |
| 0.43 | 0.035 | 0.003 | 0.001 | 0.001 | 0.001 | 0.002 | 0.029 |
| 0.63 | 0.000 | 0.000 | 0.000 | 0.000 | 0.000 | 0.000 | 0.000 |
| 0.83 | 0.000 | 0.000 | 0.000 | 0.000 | 0.000 | 0.000 | 0.000 |
| 3.03 | 0.000 | 0.000 | 0.000 | 0.000 | 0.000 | 0.000 | 0.000 |
| 3.23 | 0.000 | 0.000 | 0.000 | 0.000 | 0.000 | 0.000 | 0.000 |
| 3.43 | 0.000 | 0.000 | 0.000 | 0.000 | 0.000 | 0.000 | 0.000 |
| 3.63 | 0.000 | 0.000 | 0.000 | 0.000 | 0.000 | 0.000 | 0.000 |
| 3.83 | 0.000 | 0.000 | 0.000 | 0.000 | 0.000 | 0.000 | 0.000 |
| 4.03 | 0.023 | 0.004 | 0.000 | 0.000 | 0.000 | 0.003 | 0.015 |
| 4.23 | 0.130 | 0.026 | 0.007 | 0.008 | 0.007 | 0.024 | 0.123 |
| 4.43 | 0.069 | 0.021 | 0.077 | 0.093 | 0.079 | 0.022 | 0.074 |
| 4.63 | 0.088 | 0.024 | 0.122 | 0.158 | 0.117 | 0.024 | 0.098 |
| 4.83 | 0.082 | 0.042 | 0.225 | 0.285 | 0.230 | 0.042 | 0.086 |
| 5.03 | 0.068 | 0.056 | 0.284 | 0.333 | 0.278 | 0.056 | 0.081 |
| 5.23 | 0.156 | 0.056 | 0.227 | 0.271 | 0.217 | 0.051 | 0.139 |
| 5.43 | 0.307 | 0.071 | 0.213 | 0.254 | 0.222 | 0.071 | 0.312 |
| 5.63 | 0.213 | 0.076 | 0.256 | 0.324 | 0.270 | 0.082 | 0.215 |
| 5.83 | 0.260 | 0.090 | 0.253 | 0.316 | 0.250 | 0.092 | 0.267 |
| 6.03 | 0.323 | 0.110 | 0.227 | 0.295 | 0.233 | 0.107 | 0.307 |
| 6.23 | 0.419 | 0.153 | 0.277 | 0.344 | 0.278 | 0.156 | 0.438 |
| 6.43 | 0.254 | 0.127 | 0.343 | 0.437 | 0.342 | 0.129 | 0.241 |
| 6.63 | 0.160 | 0.120 | 0.278 | 0.366 | 0.267 | 0.120 | 0.162 |
| 6.83 | 0.192 | 0.123 | 0.163 | 0.207 | 0.161 | 0.119 | 0.193 |

Over the lowest such faces of the orderings F1-3 and F1-1, which stand for 97% of the weight at 300 K, the ionisation energy averages 5.96 eV with a spread of 0.00, and the affinity 0.66 eV with a spread of 0.01, with the same correction from HSE06 for each. The weighted means are (0.703 × 5.958 + 0.263 × 5.949)/0.966 = 5.956 and (0.703 × 0.671 + 0.263 × 0.648)/0.966 = 0.665 eV.

### Wall times

VASP, r²SCAN+rVV10: the crystal of 52 atoms on a 4×3×2 mesh took 9 minutes on a machine with 60 CPU cores. VASP, HSE06 and r²SCAN+rVV10 together: the crystal of 52 atoms on a 2×2×1 mesh took 13 minutes on a machine with 60 CPU cores. VASP, HSE06 and r²SCAN+rVV10 together: the thin slab of 52 atoms on a 2×1×1 mesh took 34 minutes on half of a machine with 60 CPU cores.

### Result

On (010), the lowest of the faces that give band edges in DFT, the ionisation energy is 5.96 ± 0.21 eV and the electron affinity 0.67 ± 0.21 eV in the HSE06-shifted levels, with a gap of 5.29 eV. These are the means of its two unlike sides. The error in eV is 0.101 for the inner cores' scatter, 0.004 for the field inside, 0.008 for the last step of the relaxation, 0.020 for the mesh and 0.185 for the hybrid's shift, which combine as √(0.101² + 0.004² + 0.008² + 0.020² + 0.185²) = 0.212, and leaves out the functional's own. In r²SCAN+rVV10 they are 5.40 and 0.97 eV, which shows how much the functional matters.

By the Schottky–Mott rule, which ignores the interface's own states, the barrier for electrons from Al is 3.47 eV, and that for holes from Pt is 0.13 eV. Water's redox levels weren't simulated, so nothing is claimed about splitting it.

### Limits

The faces are clean and in vacuum. Water, adsorbates or another termination add dipoles, which would move these levels. Spin–orbit coupling is left out, and would move an edge that lies on a heavy element. (001) gives no band edges, since its two sides differ, and its middle holds a field of about 0.4 V/Å, in a slab 15 Å thick. The (010) slab's lowest empty level is 53% Pb p, so spin–orbit coupling could move that edge, and the gap and barriers that rest on it.

## Adsorption of small molecules on K₆CaPbSe₄O₁₂F₂, polymorph F1

### Set-up

The slabs are cut from F1-3, the ordering of polymorph F1 that stands for the most weight at 300 K, 70%. Its indices are those of the surface energies.

The adsorption energy is E = E_both − E_slab − E_molecule, which is negative where the molecule binds. It bears on how the crystal takes to air, and on its use as a sensor or a catalyst.

The face is (010), on its best cut. It is the upper side of the (010) slab, whose other side differs and isn't searched. It is in a slab of 104 atoms whose surface cell is 7.34 by 14.71 Å at 99.5°, with one molecule in it. The sites are searched in PET-MAD, an open machine-learned potential trained on r²SCAN, with the D3 dispersion correction added. In each try the molecule is turned at random, lowered at a random place until it touches, and relaxed together with 32 of the slab's atoms. Those over 4 Å under the top are held. Water is also started split, as OH and H. A molecule counts as split if its own bonds have changed. After each try the molecule is taken away and the face relaxed again. If that lies over 0.05 eV under the clean face, the molecule has also set off a change of the face, and E_slab is the changed face's energy. A try doesn't count if it gains over 6 eV, if it only swaps an H with the slab, or if the molecule or a piece of it ends over 4.5 Å from the slab.

### The search

PET-MAD returned −593.2135 eV for the clean slab, and the following for the molecules alone.

| Molecule | Energy (eV) | Bonds (Å) |
| --- | --- | --- |
| H₂O | −15.3019 | O–H 0.96, O–H 0.96 |
| CO₂ | −24.7570 | C–O 1.16, C–O 1.16 |
| CO | −16.0395 | O–C 1.13 |
| NH₃ | −20.7768 | N–H 1.01, N–H 1.01, N–H 1.01 |

#### H₂O

The contacts are the shortest distance from each of the molecule's elements to the slab, and name the molecule's atom first. The height is its mean above the face's outermost atom.

| Started | Ended | Energy (eV) | E_slab (eV) | Adsorption energy (eV) | Its bonds (Å) | Closest contacts (Å) | Height (Å) | Face's largest move (Å) | Counts |
| --- | --- | --- | --- | --- | --- | --- | --- | --- | --- |
| whole | whole | −609.2742 | −593.2135 | −0.759 | O–H 0.96, O–H 1.00 | H–O 1.66, O–K 2.60 | 1.80 | 0.33 | yes |
| whole | whole | −609.2728 | −593.2135 | −0.757 | O–H 0.96, O–H 1.00 | H–O 1.66, O–K 2.61 | 1.81 | 0.32 | yes |
| split | whole | −609.2220 | −593.2135 | −0.707 | O–H 0.96, O–H 1.00 | H–O 1.70, O–K 2.62 | 1.83 | 0.33 | yes, though still falling |
| whole | whole | −609.2003 | −593.2135 | −0.685 | O–H 0.96, O–H 1.00 | H–O 1.65, O–O 2.62 | 1.97 | 0.25 | yes |
| whole | whole | −609.1998 | −593.2135 | −0.684 | O–H 0.96, O–H 1.00 | H–O 1.66, O–O 2.63 | 1.99 | 0.26 | yes |
| whole | whole | −609.1978 | −593.2135 | −0.682 | O–H 0.96, O–H 1.00 | H–O 1.65, O–K 2.61 | 1.93 | 0.21 | yes |
| split | whole | −609.1565 | −593.2135 | −0.641 | O–H 0.96, O–H 0.99 | H–O 1.71, O–K 2.64 | 2.05 | 0.22 | yes |
| split | whole | −609.1542 | −593.2135 | −0.639 | O–H 0.96, O–H 0.99 | H–O 1.70, O–K 2.65 | 2.07 | 0.22 | yes |
| whole | whole | −609.1507 | −593.2135 | −0.635 | O–H 0.96, O–H 0.99 | H–O 1.70, O–K 2.63 | 2.04 | 0.21 | yes |
| split | whole | −609.1477 | −593.2135 | −0.632 | O–H 0.96, O–H 0.99 | H–O 1.72, O–K 2.62 | 2.04 | 0.23 | yes |
| whole | whole | −609.1461 | −593.2135 | −0.631 | O–H 0.96, O–H 0.99 | H–O 1.70, O–K 2.63 | 2.04 | 0.22 | yes |
| whole | whole | −609.1434 | −593.2135 | −0.628 | O–H 0.96, O–H 0.99 | H–O 1.70, O–K 2.61 | 2.06 | 0.22 | yes |
| split | whole | −609.1166 | −593.2135 | −0.601 | O–H 0.96, O–H 0.99 | H–O 1.73, O–K 2.65 | 2.12 | 0.24 | yes, though still falling |
| split | whole | −609.0886 | −593.2135 | −0.573 | O–H 0.96, O–H 0.98 | H–O 1.77, O–K 2.69 | 1.96 | 0.26 | yes |
| whole | whole | −609.0886 | −593.2135 | −0.573 | O–H 0.96, O–H 0.98 | H–O 1.76, O–K 2.67 | 2.00 | 0.27 | yes |
| whole | whole | −609.0861 | −593.2135 | −0.571 | O–H 0.96, O–H 0.98 | H–O 1.76, O–K 2.68 | 1.93 | 0.31 | yes |
| split | whole | −609.0694 | −593.2135 | −0.554 | O–H 0.96, O–H 1.00 | H–O 1.61, O–O 2.58 | 1.64 | 0.56 | yes |
| whole | whole | −609.0638 | −593.2135 | −0.548 | O–H 0.96, O–H 1.00 | H–O 1.62, O–O 2.59 | 1.87 | 0.32 | yes |
| split | whole | −609.0124 | −593.2135 | −0.497 | O–H 0.96, O–H 0.97 | H–Se 2.65, O–K 2.90 | 2.05 | 0.15 | yes |
| whole | whole | −609.0087 | −593.2135 | −0.493 | O–H 0.96, O–H 0.96 | H–Se 2.79, O–K 2.88 | 2.07 | 0.13 | yes |
| whole | whole | −609.0005 | −593.2135 | −0.485 | O–H 0.96, O–H 0.96 | O–K 2.87, H–Se 2.94 | 1.96 | 0.19 | yes |
| split | whole | −608.9571 | −593.2135 | −0.442 | O–H 0.96, O–H 0.97 | H–O 1.97, O–K 2.71 | 1.54 | 0.28 | yes |
| whole | whole | −608.8965 | −593.2135 | −0.381 | O–H 0.96, O–H 0.96 | O–K 2.76, H–K 3.32 | 2.29 | 0.12 | yes |
| split | split | −608.5820 | −593.2135 | −0.067 | O–H 0.96 | H–O 1.04, O–Pb 2.27 | 0.22 | 1.73 | yes |
| split | split | −607.4561 | −593.2135 | 1.059 | O–H 0.96 | H–O 0.98, O–K 2.51 | 1.15 | 0.69 | yes, though still falling |
| split | split | −606.8617 | −593.2135 | 1.654 | H–H 0.74 | O–Se 1.62, H–O 2.71 | 1.91 | 0.29 | yes |
| split | split | −606.6837 | −593.2135 | 1.832 | H–H 0.74 | O–Se 1.62, H–O 2.72 | 1.91 | 0.36 | yes |
| split | split | −606.4479 | −593.2135 | 2.068 | O–H 0.96 | H–Se 1.53, O–K 2.50 | 1.45 | 0.49 | yes, though still falling |

#### CO₂

| Started | Ended | Energy (eV) | E_slab (eV) | Adsorption energy (eV) | Its bonds (Å) | Closest contacts (Å) | Height (Å) | Face's largest move (Å) | Counts |
| --- | --- | --- | --- | --- | --- | --- | --- | --- | --- |
| whole | whole | −618.5687 | −593.2135 | −0.598 | C–O 1.16, C–O 1.16 | C–O 2.67, O–O 2.94 | 2.31 | 0.08 | yes |
| whole | whole | −618.5672 | −593.2135 | −0.597 | C–O 1.16, C–O 1.16 | C–O 2.66, O–O 2.93 | 2.29 | 0.13 | yes |
| whole | whole | −618.5670 | −593.2135 | −0.597 | C–O 1.16, C–O 1.16 | C–O 2.65, O–O 2.92 | 2.30 | 0.07 | yes |
| whole | whole | −618.5624 | −593.2135 | −0.592 | C–O 1.16, C–O 1.16 | C–O 2.64, O–O 2.92 | 2.51 | 0.10 | yes |
| whole | whole | −618.5601 | −593.2135 | −0.590 | C–O 1.16, C–O 1.16 | C–O 2.63, O–O 2.91 | 2.48 | 0.09 | yes |
| whole | whole | −618.5593 | −593.2135 | −0.589 | C–O 1.16, C–O 1.16 | C–O 2.65, O–K 2.89 | 2.50 | 0.11 | yes |
| whole | whole | −618.5556 | −593.2135 | −0.585 | C–O 1.16, C–O 1.16 | C–O 2.58, O–O 2.87 | 2.41 | 0.17 | yes |
| whole | whole | −618.4999 | −593.2135 | −0.529 | C–O 1.16, C–O 1.16 | C–O 2.85, O–K 2.91 | 2.48 | 0.13 | yes |
| whole | whole | −618.4982 | −593.2135 | −0.528 | C–O 1.16, C–O 1.16 | C–O 2.84, O–K 2.92 | 2.51 | 0.11 | yes |
| whole | whole | −618.4116 | −593.2135 | −0.441 | C–O 1.16, C–O 1.16 | O–K 2.86, C–K 3.57 | 2.51 | 0.12 | yes |
| whole | whole | −618.3965 | −593.2135 | −0.426 | C–O 1.16, C–O 1.16 | O–K 2.87, C–K 3.56 | 2.48 | 0.07 | yes |
| whole | whole | −618.3875 | −593.2135 | −0.417 | C–O 1.16, C–O 1.16 | O–K 2.94, C–K 3.48 | 2.37 | 0.09 | yes |
| whole | whole | −618.3628 | −593.2135 | −0.392 | C–O 1.16, C–O 1.16 | O–K 2.88, C–O 3.40 | 2.69 | 0.11 | yes |
| whole | whole | −618.3500 | −593.2135 | −0.380 | C–O 1.16, C–O 1.17 | O–K 2.94, C–K 3.23 | 2.57 | 0.15 | yes |

#### CO

| Started | Ended | Energy (eV) | E_slab (eV) | Adsorption energy (eV) | Its bonds (Å) | Closest contacts (Å) | Height (Å) | Face's largest move (Å) | Counts |
| --- | --- | --- | --- | --- | --- | --- | --- | --- | --- |
| whole | whole | −609.4667 | −593.2135 | −0.214 | O–C 1.13 | C–O 2.80, O–O 3.17 | 2.67 | 0.07 | yes |
| whole | whole | −609.4490 | −593.2135 | −0.196 | O–C 1.13 | C–O 2.75, O–O 3.10 | 2.77 | 0.07 | yes |
| whole | whole | −609.4452 | −593.2135 | −0.192 | O–C 1.13 | C–O 2.84, O–O 3.22 | 2.72 | 0.07 | yes |
| whole | whole | −609.4419 | −593.2135 | −0.189 | O–C 1.13 | C–O 2.81, O–O 3.18 | 2.66 | 0.04 | yes |
| whole | whole | −609.4388 | −593.2135 | −0.186 | O–C 1.13 | C–O 3.03, O–O 3.30 | 2.66 | 0.16 | yes |
| whole | whole | −609.4197 | −593.2135 | −0.167 | O–C 1.13 | C–O 2.74, O–O 3.06 | 2.61 | 0.08 | yes |
| whole | whole | −609.3890 | −593.2135 | −0.136 | O–C 1.13 | C–K 3.22, O–K 3.58 | 2.56 | 0.06 | yes |
| whole | whole | −609.3848 | −593.2135 | −0.132 | O–C 1.13 | C–K 3.17, O–K 3.85 | 2.64 | 0.04 | yes |
| whole | whole | −609.3819 | −593.2135 | −0.129 | O–C 1.13 | O–K 3.33, C–Se 3.68 | 2.54 | 0.06 | yes |
| whole | whole | −609.3359 | −593.2135 | −0.083 | O–C 1.13 | O–K 3.21, C–O 3.30 | 2.74 | 0.15 | yes |
| whole | whole | −609.3299 | −593.2135 | −0.077 | O–C 1.12 | C–K 3.41, O–O 3.66 | 2.87 | 0.14 | yes |
| whole | whole | −609.3292 | −593.2135 | −0.076 | O–C 1.13 | O–K 3.30, C–O 3.34 | 2.77 | 0.19 | yes |
| whole | whole | −609.3139 | −593.2135 | −0.061 | O–C 1.13 | C–Se 3.63, O–K 3.74 | 2.76 | 0.05 | yes |
| whole | whole | −609.2825 | −593.2135 | −0.030 | O–C 1.13 | C–Se 3.62, O–Se 3.83 | 3.41 | 0.10 | yes |

#### NH₃

| Started | Ended | Energy (eV) | E_slab (eV) | Adsorption energy (eV) | Its bonds (Å) | Closest contacts (Å) | Height (Å) | Face's largest move (Å) | Counts |
| --- | --- | --- | --- | --- | --- | --- | --- | --- | --- |
| whole | whole | −614.5367 | −593.2135 | −0.546 | N–H 1.01, N–H 1.01, N–H 1.03 | H–O 1.99, N–K 2.83 | 2.20 | 0.20 | yes |
| whole | whole | −614.5208 | −593.2135 | −0.531 | N–H 1.01, N–H 1.01, N–H 1.03 | H–O 1.97, N–K 2.85 | 2.30 | 0.19 | yes |
| whole | whole | −614.4911 | −593.2135 | −0.501 | N–H 1.01, N–H 1.01, N–H 1.02 | H–O 1.98, N–K 2.88 | 2.27 | 0.18 | yes |
| whole | whole | −614.4899 | −593.2135 | −0.500 | N–H 1.01, N–H 1.01, N–H 1.02 | H–O 2.08, N–K 2.83 | 2.38 | 0.20 | yes |
| whole | whole | −614.4795 | −593.2135 | −0.489 | N–H 1.01, N–H 1.01, N–H 1.02 | H–O 2.10, N–Pb 2.74 | 2.40 | 0.31 | yes, though still falling |
| whole | whole | −614.4703 | −593.2135 | −0.480 | N–H 1.01, N–H 1.01, N–H 1.02 | H–O 2.06, N–K 2.84 | 2.35 | 0.18 | yes |
| whole | whole | −614.4587 | −593.2135 | −0.468 | N–H 1.01, N–H 1.01, N–H 1.02 | H–O 2.04, N–K 2.81 | 2.32 | 0.18 | yes |
| whole | whole | −614.4486 | −593.2135 | −0.458 | N–H 1.01, N–H 1.01, N–H 1.02 | H–O 1.99, N–K 2.87 | 2.43 | 0.20 | yes |
| whole | whole | −614.4389 | −593.2135 | −0.449 | N–H 1.01, N–H 1.01, N–H 1.02 | H–O 2.09, N–K 2.84 | 2.32 | 0.24 | yes |
| whole | whole | −614.4155 | −593.2135 | −0.425 | N–H 1.01, N–H 1.01, N–H 1.01 | H–O 2.80, N–K 3.10 | 2.13 | 0.18 | yes |
| whole | whole | −614.3819 | −593.2135 | −0.392 | N–H 1.01, N–H 1.01, N–H 1.01 | N–K 2.90, H–Se 2.91 | 2.36 | 0.12 | yes |
| whole | whole | −614.3715 | −593.2135 | −0.381 | N–H 1.01, N–H 1.01, N–H 1.01 | N–K 2.92, H–Se 3.11 | 2.46 | 0.14 | yes |
| whole | whole | −614.3081 | −593.2135 | −0.318 | N–H 1.01, N–H 1.01, N–H 1.01 | N–Pb 2.81, H–O 3.11 | 2.54 | 0.32 | yes |
| whole | whole | −614.1295 | −593.2135 | −0.139 | N–H 1.01, N–H 1.01, N–H 1.02 | H–O 2.16, N–O 3.17 | 2.94 | 0.15 | yes |

For the most strongly bound try, H₂O, E = −609.2742 − (−593.2135) − (−15.3019) = −0.759 eV. The whole search took 10 minutes on a machine with 60 CPU cores.

### The check in DFT

These lowest tries are run as they are in r²SCAN+rVV10, with a dipole correction, a 600 eV cutoff and a 2×1×1 mesh. Forces remain, since DFT relaxes nothing here and the held atoms never moved. For the clean slab VASP printed:

```
       N       E                     dE             d eps       ncg     rms          rms(c)
DAV:   1    -0.118008749893E+04   -0.11801E+04   -0.15868E+01  2760   0.157E+01    0.364E+00
DAV:   2    -0.118009187626E+04   -0.43773E-02   -0.14283E+00  3180   0.373E+00    0.293E+00
DAV:   3    -0.118007436366E+04    0.17513E-01   -0.13312E-01  3420   0.118E+00    0.205E+00
DAV:   4    -0.118007043133E+04    0.39323E-02   -0.37836E-02  3300   0.624E-01    0.447E-01
DAV:   5    -0.118007080681E+04   -0.37548E-03   -0.65446E-03  3345   0.343E-01    0.299E-01
DAV:   6    -0.118007131986E+04   -0.51305E-03   -0.30464E-03  3075   0.152E-01    0.117E-01
DAV:   7    -0.118007132896E+04   -0.90972E-05   -0.85561E-04  2415   0.146E-01
   1 F= -.11800713E+04 E0= -.11800713E+04  d E =-.208083E-25

  FREE ENERGIE OF THE ION-ELECTRON SYSTEM (eV)
  ---------------------------------------------------
  free  energy   TOTEN  =     -1180.07132896 eV

  energy  without entropy=    -1180.07132896  energy(sigma->0) =    -1180.07132896

 dipolmoment           0.000000      0.000000      0.016930 electrons x Angstroem
```

With H₂O:

```
       N       E                     dE             d eps       ncg     rms          rms(c)
DAV:   1    -0.119587980082E+04   -0.11959E+04   -0.15905E+01  2745   0.154E+01    0.366E+00
DAV:   2    -0.119587982333E+04   -0.22507E-04   -0.14057E+00  3285   0.366E+00    0.290E+00
DAV:   3    -0.119586252688E+04    0.17296E-01   -0.13936E-01  3525   0.115E+00    0.197E+00
DAV:   4    -0.119585986387E+04    0.26630E-02   -0.33997E-02  3465   0.594E-01    0.431E-01
DAV:   5    -0.119586026249E+04   -0.39863E-03   -0.54738E-03  3420   0.309E-01    0.284E-01
DAV:   6    -0.119586073620E+04   -0.47370E-03   -0.24633E-03  3150   0.134E-01    0.106E-01
DAV:   7    -0.119586075429E+04   -0.18092E-04   -0.63162E-04  2355   0.128E-01
   1 F= -.11958608E+04 E0= -.11958608E+04  d E =-.209508E-49

  FREE ENERGIE OF THE ION-ELECTRON SYSTEM (eV)
  ---------------------------------------------------
  free  energy   TOTEN  =     -1195.86075429 eV

  energy  without entropy=    -1195.86075429  energy(sigma->0) =    -1195.86075429

 dipolmoment           0.000000      0.000000     -0.034016 electrons x Angstroem

 POSITION                                       TOTAL-FORCE (eV/Angst)
 -----------------------------------------------------------------------------------
      5.90197      5.05363     25.22998         0.009465      0.009277      0.002372
      6.25876      4.55185     23.79307         0.070833     -0.046291     -0.076108
      3.78195     13.48162      8.22136        -0.038502     -0.046020     -0.046888
      4.95160      6.41516      8.50693        -0.037744     -0.099364      0.012867
      1.05184      9.59088      8.46228         0.000783     -0.001730      0.013046
      2.19702      2.57510      8.36371        -0.063486     -0.077174     -0.018122
      0.19065      6.76727      8.70706         0.029629     -0.047971     -0.014092
      2.23558      5.13513      8.89006         0.014002     -0.062334     -0.047765
      6.37726      1.42718      9.21265         0.041903     -0.045129     -0.071197
      3.42324     10.41632      9.29998         0.039443      0.006543     -0.022491
      1.24388     11.96847      9.51834         0.003259      0.113085      0.010576
     -1.30864     14.20599      9.34429        -0.044592      0.064888     -0.079530
      4.08580      3.55529      9.92476         0.006810     -0.035159     -0.029849
      5.86595      8.29142     10.09074         0.012022      0.033954      0.011529
      6.80382      0.81612     12.41880         0.011060     -0.013704      0.023742
      2.69770     10.50671     12.55063         0.109512     -0.205951     -0.038911
      2.44154      4.62606     12.83581        -0.049554      0.095841      0.002865
      5.06372      8.37774     13.08598        -0.215417      0.052884     -0.069233
     -0.15271      6.77238     13.12379         0.054478      0.041475      0.067695
      4.50284      2.95166     13.16923        -0.022133      0.012594      0.038938
      0.77380     11.98209     13.57370        -0.009568     -0.009309     -0.067021
     -1.24161     13.72265     13.61948         0.020723     -0.059302      0.033343
      1.26351      1.78834     14.10651         0.009108     -0.004707      0.029284
      3.26032     12.52690     14.17790        -0.030630     -0.082631      0.021607
      0.00574      9.14888     14.24863         0.043004      0.008995      0.050723
      4.45292      5.30481     14.36476        -0.019970      0.052443     -0.047157
     -1.13317     11.89904     16.32118        -0.008650     -0.086735      0.002498
     -0.01576      4.76450     16.48155         0.038477      0.065987      0.002617
      3.28630      8.10845     16.48256        -0.053511      0.040200     -0.009700
      4.45988      0.96432     16.53969        -0.027848     -0.013937     -0.011132
      2.49853      5.20760     17.01259         0.001962      0.030464      0.039431
      4.54237      3.50910     17.16349        -0.004185      0.019513     -0.030949
     -1.18229     14.27283     17.47716         0.021543     -0.034960     -0.089567
      5.59751      8.82318     17.63883         0.195352     -0.005087      0.088905
      3.49114     10.44263     17.68763        -0.097480      0.009169      0.013087
      0.90193     12.61850     17.78883         0.048588     -0.105651     -0.039782
      6.33580      1.86946     18.17780         0.010559     -0.026044     -0.000432
      0.65980      6.60768     18.27102        -0.171726      0.242924      0.061876
     -0.66950     13.58823     20.59993        -0.050168      0.045104     -0.028085
      4.79694      8.79984     20.75846         0.021676     -0.061092     -0.052143
      4.75629      3.07901     21.24706        -0.007642      0.009713     -0.005597
     -0.23172      6.65958     21.39774        -0.062922      0.019315     -0.065308
      1.99169      5.18113     21.28598         0.056282     -0.076465     -0.060405
      6.70188      1.23612     21.44331         0.030324      0.014717      0.025206
      3.03176     10.40189     21.91474        -0.084174      0.094016     -0.026887
      1.05068     12.09665     21.94795         0.047439     -0.002369     -0.018678
      3.51057      0.18087     22.22770         0.077192      0.079158      0.011651
     -1.75457     10.87903     22.14284         0.028220      0.106465      0.028259
      2.10079      7.63508     22.17074         0.065577      0.030236      0.004983
     -0.39003      3.57121     22.64176         0.030404      0.019859      0.022044
      5.68027      5.18120     24.30696        -0.059758      0.022705      0.113484
      2.71959      7.74347     10.69049        -0.013156      0.008634     -0.011612
     -0.47997      3.87126     11.17204        -0.002417     -0.022459     -0.018369
      3.93688      0.51153     11.20743         0.005119     -0.000830     -0.021099
     -1.71712     11.16280     11.28644         0.003044      0.013307     -0.001561
      4.92113      6.10261     19.35494         0.016167      0.002238      0.007248
      1.79604      2.19992     19.48778        -0.007593     -0.027128      0.013027
      3.77736     13.34258     19.51061         0.026868      0.039659      0.000859
      0.53066      9.48482     20.03273        -0.011877     -0.015462     -0.002712
     -0.35120      4.02523      8.45910         0.019689      0.042952      0.070648
      3.72862      0.19935      8.54427        -0.002974      0.000839      0.082098
     -1.51865     11.47067      8.62008         0.020150     -0.012141      0.057642
      3.51684     13.02308     11.03130         0.004246     -0.012631      0.010329
      1.02309      5.84394     11.09981        -0.015687     -0.009967     -0.017823
      1.70831      2.18258     11.12455         0.007645      0.002541     -0.005892
      0.51572      9.60624     11.25467        -0.000597     -0.014586     -0.029730
     -0.13782     13.16108     11.31978         0.006527     -0.020900      0.016061
      4.77709      5.78068     11.34120         0.014948      0.014720     -0.031728
     -0.27970      4.10936     13.82945        -0.005042     -0.040022      0.000225
      2.52159      7.51419     13.84663         0.006850     -0.021723      0.053256
      3.83067      0.28135     13.94577         0.001993      0.027476     -0.028838
      1.88190      2.45023     16.72530        -0.014828     -0.010268      0.031537
      3.59384     13.13945     16.85174        -0.009172      0.031388     -0.002984
      0.79400      9.73865     16.87121        -0.025165      0.014367     -0.066833
     -1.56348     11.37843     19.32440        -0.011082      0.005061      0.032962
      3.32589      4.14684     19.38075         0.003433      0.016180      0.019591
      4.03976      0.59470     19.47538        -0.003747     -0.000003      0.012836
      2.77371      7.76286     19.45127         0.002198     -0.000698      0.026239
      2.15812     11.46328     19.62685         0.002250      0.018149     -0.012994
     -0.34014      4.17258     19.71501         0.023931      0.001679      0.017658
      2.07241      2.52658     22.14167        -0.002532      0.044087     -0.042890
      4.58552      5.98313     22.08515         0.000774     -0.005699     -0.051840
      3.60975     13.16133     22.21221        -0.001126     -0.009889     -0.040239
      5.41856      2.16693     11.16653        -0.027545      0.021150      0.019813
      4.22231      9.42612     11.20219         0.023160     -0.013657     -0.018412
      0.33898      0.52570     19.48102         0.020629     -0.013267      0.016420
     -0.92939      7.74738     19.52674         0.003513      0.014305      0.025885
      7.26701      0.29134      8.27469         0.027941      0.046636      0.159267
      2.06105     10.97096      8.42312        -0.005200     -0.043988      0.013169
      3.29154      3.84209      8.44794         0.129635      0.083069      0.082999
     -1.25890      7.67048      8.52313        -0.009293      0.089985     -0.026350
      0.14183      0.53206     13.95302        -0.053308      0.059457     -0.015658
      3.42268      3.94964     14.02345         0.057211     -0.049293     -0.061736
      2.22057     11.19728     14.02391        -0.007877      0.139925      0.011642
     -1.04444      7.80366     14.11240         0.029532     -0.113047     -0.026726
     -0.11087     13.27305     16.61872        -0.052527      0.086460      0.071135
      4.35299      9.43387     16.64613        -0.025815      0.015099     -0.090715
      5.57498      2.22556     16.70113         0.057710      0.018357      0.025947
      1.05389      6.06059     16.71288        -0.052934     -0.193540     -0.046807
     -0.02179     13.42576     22.16239        -0.113523     -0.034620      0.031813
      5.79197      2.35038     22.37665        -0.065865     -0.087451     -0.043201
      4.50813      9.58500     22.23273         0.045685     -0.137315      0.021547
      1.13828      6.22030     22.30682        -0.005240     -0.011492      0.120410
      2.42537      7.41632      8.33469        -0.015814      0.039521      0.021556
     -1.50143     11.37215     14.04819        -0.023530      0.116517     -0.017176
      4.78820      5.84121     16.64549         0.034676     -0.108578      0.028157
      0.82174      9.79701     22.38906        -0.000030     -0.075513     -0.033653
 -----------------------------------------------------------------------------------
    total drift:                                0.010924      0.037875     -0.103558
```

For H₂O alone:

```
  FREE ENERGIE OF THE ION-ELECTRON SYSTEM (eV)
  ---------------------------------------------------
  free  energy   TOTEN  =       -15.06444121 eV

  energy  without entropy=      -15.06444121  energy(sigma->0) =      -15.06444121
```

So E = −1195.8608 − (−1180.0713) − (−15.0644) = −0.725 eV, against PET-MAD's −0.759. The largest force on the molecule's atoms is 0.13 eV/Å.

With CO₂:

```
       N       E                     dE             d eps       ncg     rms          rms(c)
DAV:   1    -0.120570876988E+04   -0.12057E+04   -0.16178E+01  2775   0.157E+01    0.371E+00
DAV:   2    -0.120570046725E+04    0.83026E-02   -0.14285E+00  3270   0.376E+00    0.296E+00
DAV:   3    -0.120568573260E+04    0.14735E-01   -0.15329E-01  3495   0.120E+00    0.204E+00
DAV:   4    -0.120568267681E+04    0.30558E-02   -0.38462E-02  3450   0.636E-01    0.443E-01
DAV:   5    -0.120568301405E+04   -0.33724E-03   -0.68360E-03  3480   0.341E-01    0.307E-01
DAV:   6    -0.120568357431E+04   -0.56026E-03   -0.30503E-03  3210   0.151E-01    0.120E-01
DAV:   7    -0.120568362379E+04   -0.49480E-04   -0.81525E-04  2415   0.144E-01
   1 F= -.12056836E+04 E0= -.12056836E+04  d E =-.881521E-25

  FREE ENERGIE OF THE ION-ELECTRON SYSTEM (eV)
  ---------------------------------------------------
  free  energy   TOTEN  =     -1205.68362379 eV

  energy  without entropy=    -1205.68362379  energy(sigma->0) =    -1205.68362379

 dipolmoment           0.000000      0.000000      0.026126 electrons x Angstroem

 POSITION                                       TOTAL-FORCE (eV/Angst)
 -----------------------------------------------------------------------------------
      4.15806      0.73294     24.74624        -0.048019      0.027639     -0.174472
      3.78195     13.48162      8.22136        -0.038590     -0.046260     -0.048886
      4.95160      6.41516      8.50693        -0.038246     -0.100908      0.012474
      1.05184      9.59088      8.46228         0.000557     -0.003776      0.012829
      2.19702      2.57510      8.36371        -0.063753     -0.077461     -0.017507
      0.19065      6.76727      8.70706         0.029526     -0.048448     -0.014489
      2.23558      5.13513      8.89006         0.014189     -0.063399     -0.049032
      6.37726      1.42718      9.21265         0.041144     -0.044178     -0.070349
      3.42324     10.41632      9.29998         0.039019      0.005353     -0.023898
      1.24388     11.96847      9.51834         0.004704      0.110811      0.007413
     -1.30864     14.20599      9.34429        -0.045861      0.065672     -0.081239
      4.08580      3.55529      9.92476         0.006230     -0.034799     -0.029701
      5.86595      8.29142     10.09074         0.012309      0.031516      0.008448
      6.80382      0.81612     12.41880         0.010333     -0.010601      0.021652
      2.69770     10.50671     12.55063         0.110946     -0.209154     -0.045055
      2.44154      4.62606     12.83581        -0.041639      0.095968      0.010643
      5.06372      8.37774     13.08598        -0.213491      0.045652     -0.067498
     -0.15271      6.77238     13.12379         0.055988      0.034811      0.067826
      4.50284      2.95166     13.16923        -0.027204      0.023367      0.045699
      0.77380     11.98209     13.57370        -0.008848     -0.009777     -0.070695
     -1.24161     13.72265     13.61948         0.017452     -0.052392      0.031637
      1.26351      1.78834     14.10651         0.012044      0.003005      0.028854
      3.26032     12.52690     14.17790        -0.030876     -0.082995      0.017753
      0.00574      9.14888     14.24863         0.037421     -0.005012      0.048253
      4.45292      5.30481     14.36476         0.000946      0.078516     -0.009401
     -1.13317     11.89904     16.32118        -0.009768     -0.086219     -0.008307
     -0.01576      4.76450     16.48155         0.033800      0.053431      0.016513
      3.28630      8.10845     16.48256        -0.054786      0.002175     -0.015646
      4.45988      0.96432     16.53969        -0.017691      0.003599     -0.015209
      2.49853      5.20760     17.01259        -0.009222      0.024344      0.047741
      4.54237      3.50910     17.16349         0.003451      0.036064     -0.055711
     -1.18229     14.27283     17.47716         0.020819     -0.031163     -0.075129
      5.59751      8.82318     17.63883         0.229384     -0.048661      0.101924
      3.49114     10.44263     17.68763        -0.076329      0.006077     -0.035573
      0.90193     12.61850     17.78883         0.044864     -0.102956     -0.026256
      6.33580      1.86946     18.17780         0.017231     -0.037042     -0.007281
      0.65980      6.60768     18.27102        -0.133563      0.211520      0.047892
     -0.69306     13.57288     20.62854        -0.028326      0.044216     -0.010132
      4.80872      8.81850     20.71631         0.014728     -0.044653     -0.023352
      4.64052      2.98140     21.22658        -0.019225     -0.005813     -0.045031
     -0.14089      6.76514     21.44352        -0.032196      0.006555     -0.012007
      2.05388      5.22202     21.27439         0.021923     -0.088363     -0.031304
      6.71197      1.25921     21.43761         0.048780     -0.023088     -0.007395
      3.08074     10.41524     21.92255        -0.086950      0.110288     -0.024915
      1.07334     12.09233     21.94258         0.013048      0.052173      0.000457
      3.49900      0.17610     22.22369         0.088149      0.116852      0.051206
     -1.68848     10.83295     22.15404         0.020920      0.144072      0.031462
      2.21554      7.62893     22.26338         0.035974      0.031135      0.009826
     -0.50956      3.70983     22.46053         0.066301      0.045257      0.013597
      2.57034     14.43324     24.75162         0.162033     -0.167622      0.082465
      3.33135      1.54390     24.82297        -0.112942      0.128627      0.067653
      2.71959      7.74347     10.69049        -0.013234      0.006498     -0.011287
     -0.47997      3.87126     11.17204        -0.002380     -0.021512     -0.016859
      3.93688      0.51153     11.20743         0.005247      0.000786     -0.021600
     -1.71712     11.16280     11.28644         0.002950      0.012088     -0.005827
      4.98631      6.06088     19.39352         0.018832      0.006661      0.029880
      1.77510      2.20863     19.47462         0.006336     -0.021774      0.033743
      3.79076     13.33551     19.51148         0.007968      0.048635      0.020568
      0.57408      9.47607     20.03428        -0.013055     -0.023824      0.008629
     -0.35120      4.02523      8.45910         0.018919      0.041806      0.069300
      3.72862      0.19935      8.54427        -0.003832     -0.001402      0.082315
     -1.51865     11.47067      8.62008         0.020863     -0.013423      0.054021
      3.51684     13.02308     11.03130         0.004270     -0.015047      0.010652
      1.02309      5.84394     11.09981        -0.016051     -0.008902     -0.019866
      1.70831      2.18258     11.12455         0.007345      0.000224     -0.008292
      0.51572      9.60624     11.25467        -0.000465     -0.013418     -0.030826
     -0.13782     13.16108     11.31978         0.006332     -0.022373      0.018092
      4.77709      5.78068     11.34120         0.016037      0.015934     -0.035395
     -0.27970      4.10936     13.82945        -0.004449     -0.043556     -0.004968
      2.52159      7.51419     13.84663         0.006725     -0.013930      0.053406
      3.83067      0.28135     13.94577         0.002941      0.022497     -0.026685
      1.88190      2.45023     16.72530        -0.009968     -0.039026      0.017432
      3.59384     13.13945     16.85174        -0.009789      0.027705      0.004461
      0.79400      9.73865     16.87121        -0.008813      0.018093     -0.050038
     -1.57039     11.37886     19.33737        -0.005119     -0.029296      0.006110
      3.32563      4.13753     19.36636         0.010628      0.011118      0.002697
      4.04588      0.59638     19.50465        -0.006726      0.023443      0.004224
      2.78232      7.70805     19.50024         0.018017     -0.000027      0.011965
      2.17093     11.46644     19.62707         0.012279      0.002531     -0.015155
     -0.27812      4.15626     19.64561        -0.015343      0.014179      0.009388
      1.99067      2.53811     22.16477         0.014972      0.013333     -0.048810
      4.79122      5.74339     22.06721        -0.009277      0.004494     -0.041701
      3.65776     13.15488     22.26325        -0.030775      0.003926     -0.041971
      5.41856      2.16693     11.16653        -0.026450      0.015794      0.016624
      4.22231      9.42612     11.20219         0.022557     -0.009063     -0.015899
      0.33910      0.51806     19.48696         0.015128      0.004512     -0.029081
     -0.90525      7.75643     19.53552        -0.035335      0.009998     -0.020022
      7.26701      0.29134      8.27469         0.028835      0.044757      0.159118
      2.06105     10.97096      8.42312        -0.005208     -0.043172      0.014125
      3.29154      3.84209      8.44794         0.128917      0.082383      0.081918
     -1.25890      7.67048      8.52313        -0.009168      0.090662     -0.025600
      0.14183      0.53206     13.95302        -0.052146      0.048163     -0.013619
      3.42268      3.94964     14.02345         0.045029     -0.075331     -0.069373
      2.22057     11.19728     14.02391        -0.007638      0.141762      0.019169
     -1.04444      7.80366     14.11240         0.030151     -0.097718     -0.027163
     -0.11087     13.27305     16.61872        -0.045183      0.078579      0.085992
      4.35299      9.43387     16.64613        -0.037487      0.033191     -0.025491
      5.57498      2.22556     16.70113         0.045028     -0.035450      0.027022
      1.05389      6.06059     16.71288        -0.038847     -0.140408     -0.065268
     -0.01600     13.40406     22.17530        -0.119365     -0.114792     -0.026900
      5.78510      2.39193     22.33552        -0.074838      0.012490      0.064187
      4.54175      9.56293     22.21561         0.090292     -0.177454      0.035970
      1.22016      6.23931     22.33338        -0.046771      0.020587      0.081206
      2.42537      7.41632      8.33469        -0.015480      0.041468      0.019527
     -1.50143     11.37215     14.04819        -0.024925      0.117206     -0.003461
      4.78820      5.84121     16.64549         0.033369     -0.102848      0.014778
      0.86646      9.79096     22.39274        -0.008537     -0.065714     -0.044108
 -----------------------------------------------------------------------------------
    total drift:                                0.013256      0.093688     -0.081140
```

For CO₂ alone:

```
  FREE ENERGIE OF THE ION-ELECTRON SYSTEM (eV)
  ---------------------------------------------------
  free  energy   TOTEN  =       -25.19075556 eV

  energy  without entropy=      -25.19075556  energy(sigma->0) =      -25.19075556
```

So E = −1205.6836 − (−1180.0713) − (−25.1908) = −0.422 eV, against PET-MAD's −0.598. The largest force on the molecule's atoms is 0.25 eV/Å.

With NH₃:

```
       N       E                     dE             d eps       ncg     rms          rms(c)
DAV:   1    -0.120079612332E+04   -0.12008E+04   -0.15917E+01  2775   0.154E+01    0.366E+00
DAV:   2    -0.120079526341E+04    0.85990E-03   -0.13967E+00  3255   0.366E+00    0.290E+00
DAV:   3    -0.120077867978E+04    0.16584E-01   -0.14258E-01  3510   0.116E+00    0.196E+00
DAV:   4    -0.120077606982E+04    0.26100E-02   -0.33624E-02  3435   0.593E-01    0.430E-01
DAV:   5    -0.120077642681E+04   -0.35699E-03   -0.57296E-03  3420   0.312E-01    0.285E-01
DAV:   6    -0.120077695622E+04   -0.52941E-03   -0.26384E-03  3135   0.140E-01    0.109E-01
DAV:   7    -0.120077696830E+04   -0.12076E-04   -0.71907E-04  2340   0.136E-01
   1 F= -.12007770E+04 E0= -.12007770E+04  d E =-.282175E-40

  FREE ENERGIE OF THE ION-ELECTRON SYSTEM (eV)
  ---------------------------------------------------
  free  energy   TOTEN  =     -1200.77696830 eV

  energy  without entropy=    -1200.77696830  energy(sigma->0) =    -1200.77696830

 dipolmoment           0.000000      0.000000     -0.081292 electrons x Angstroem

 POSITION                                       TOTAL-FORCE (eV/Angst)
 -----------------------------------------------------------------------------------
      5.58466      5.08189     25.42932        -0.051072     -0.035237      0.074231
      6.45671      4.82454     24.06984         0.008152     -0.027024     -0.048456
     -0.69560      6.19708     24.93404         0.022441      0.060193      0.001893
      5.94764      5.53899     24.60202        -0.011272     -0.030171      0.024796
      3.78195     13.48162      8.22136        -0.038093     -0.046501     -0.045496
      4.95160      6.41516      8.50693        -0.037182     -0.099983      0.012973
      1.05184      9.59088      8.46228         0.001301     -0.002484      0.013252
      2.19702      2.57510      8.36371        -0.063049     -0.077841     -0.018205
      0.19065      6.76727      8.70706         0.029861     -0.048813     -0.013606
      2.23558      5.13513      8.89006         0.014622     -0.063481     -0.048946
      6.37726      1.42718      9.21265         0.041908     -0.045400     -0.069899
      3.42324     10.41632      9.29998         0.039589      0.005745     -0.022573
      1.24388     11.96847      9.51834         0.003474      0.112409      0.010937
     -1.30864     14.20599      9.34429        -0.044325      0.064368     -0.079241
      4.08580      3.55529      9.92476         0.007185     -0.035813     -0.028743
      5.86595      8.29142     10.09074         0.012347      0.032857      0.011337
      6.80382      0.81612     12.41880         0.010932     -0.013972      0.024061
      2.69770     10.50671     12.55063         0.110124     -0.206563     -0.039593
      2.44154      4.62606     12.83581        -0.047234      0.094921      0.005443
      5.06372      8.37774     13.08598        -0.214800      0.050642     -0.069325
     -0.15271      6.77238     13.12379         0.055309      0.039065      0.067851
      4.50284      2.95166     13.16923        -0.022481      0.013641      0.041238
      0.77380     11.98209     13.57370        -0.008505     -0.009582     -0.067398
     -1.24161     13.72265     13.61948         0.020311     -0.058119      0.033730
      1.26351      1.78834     14.10651         0.009095     -0.004679      0.028858
      3.26032     12.52690     14.17790        -0.029481     -0.081244      0.022978
      0.00574      9.14888     14.24863         0.041913      0.005268      0.049888
      4.45292      5.30481     14.36476        -0.013794      0.057082     -0.040535
     -1.13317     11.89904     16.32118        -0.006247     -0.080921      0.003155
     -0.01576      4.76450     16.48155         0.035218      0.058986      0.008258
      3.28630      8.10845     16.48256        -0.053496      0.024925     -0.010853
      4.45988      0.96432     16.53969        -0.019520     -0.010954     -0.007970
      2.49853      5.20760     17.01259         0.002293      0.027684      0.047911
      4.54237      3.50910     17.16349         0.013140      0.010410     -0.060481
     -1.18229     14.27283     17.47716         0.015858     -0.044854     -0.089646
      5.59751      8.82318     17.63883         0.205265     -0.015125      0.082815
      3.49114     10.44263     17.68763        -0.082305      0.009319     -0.013313
      0.90193     12.61850     17.78883         0.045615     -0.103376     -0.032485
      6.33580      1.86946     18.17780         0.018552     -0.025116      0.001717
      0.65980      6.60768     18.27102        -0.134378      0.234803      0.035437
     -0.65603     13.62232     20.61579        -0.031104      0.025835     -0.020749
      4.80510      8.81176     20.74460         0.030533     -0.043916     -0.066391
      4.73947      3.08989     21.26072        -0.003819     -0.006929     -0.005739
     -0.16648      6.71463     21.40587        -0.047023      0.040710     -0.075020
      2.05668      5.22455     21.27161         0.035665     -0.093375     -0.092517
      6.70086      1.25819     21.43607         0.041300     -0.020540     -0.003518
      3.06712     10.43273     21.92402        -0.071909      0.106524     -0.046763
      1.07123     12.11906     21.94170         0.043396      0.016350     -0.017663
      3.52173      0.20134     22.25981         0.065215      0.061105     -0.003998
     -1.70946     10.86414     22.14733         0.028405      0.116713      0.014000
      2.17513      7.65831     22.20781         0.014679      0.031954     -0.022221
     -0.36946      3.63302     22.56036         0.029834      0.036647     -0.000945
      2.71959      7.74347     10.69049        -0.012813      0.007505     -0.011418
     -0.47997      3.87126     11.17204        -0.002054     -0.023367     -0.019651
      3.93688      0.51153     11.20743         0.005518     -0.001047     -0.021469
     -1.71712     11.16280     11.28644         0.003333      0.012467     -0.002122
      4.97070      6.08873     19.36354         0.005244      0.008257      0.005119
      1.81001      2.20665     19.47193        -0.020657     -0.021843      0.002002
      3.79356     13.34458     19.52617         0.026077      0.047175     -0.025971
      0.56137      9.49116     20.03928        -0.027488     -0.016468     -0.025034
     -0.35120      4.02523      8.45910         0.019274      0.041959      0.068622
      3.72862      0.19935      8.54427        -0.001957     -0.000043      0.080343
     -1.51865     11.47067      8.62008         0.019527     -0.013455      0.053201
      3.51684     13.02308     11.03130         0.004716     -0.013855      0.011186
      1.02309      5.84394     11.09981        -0.015471     -0.010086     -0.018718
      1.70831      2.18258     11.12455         0.007836      0.001570     -0.005865
      0.51572      9.60624     11.25467        -0.000267     -0.015082     -0.029229
     -0.13782     13.16108     11.31978         0.006679     -0.022164      0.016671
      4.77709      5.78068     11.34120         0.015269      0.015071     -0.031932
     -0.27970      4.10936     13.82945        -0.004271     -0.041108     -0.000092
      2.52159      7.51419     13.84663         0.007404     -0.020274      0.054586
      3.83067      0.28135     13.94577         0.002073      0.026103     -0.028651
      1.88190      2.45023     16.72530        -0.006257     -0.015013      0.025340
      3.59384     13.13945     16.85174        -0.005039      0.030787      0.006394
      0.79400      9.73865     16.87121        -0.016334      0.016349     -0.060929
     -1.55697     11.40102     19.33738        -0.006097     -0.017933      0.030854
      3.34921      4.15196     19.37030         0.000803      0.002730      0.043571
      4.06135      0.60291     19.49030        -0.011340      0.010528      0.031466
      2.79543      7.72937     19.45951        -0.000093      0.010810      0.044744
      2.16898     11.47121     19.62318         0.025895      0.006270      0.004723
     -0.30974      4.17522     19.68822         0.007860      0.015451      0.031874
      2.07068      2.54365     22.10091         0.008042      0.026481     -0.016218
      4.68890      5.90871     22.09619         0.008585      0.007389     -0.036212
      3.62760     13.19746     22.22785        -0.011425     -0.035486     -0.047043
      5.41856      2.16693     11.16653        -0.026860      0.019410      0.019458
      4.22231      9.42612     11.20219         0.023289     -0.013761     -0.017508
      0.34822      0.53166     19.48085         0.007334      0.023488      0.038730
     -0.91087      7.76200     19.52702        -0.016672      0.017264      0.051420
      7.26701      0.29134      8.27469         0.028401      0.045453      0.159501
      2.06105     10.97096      8.42312        -0.004696     -0.044631      0.013510
      3.29154      3.84209      8.44794         0.129779      0.082272      0.083098
     -1.25890      7.67048      8.52313        -0.009096      0.089486     -0.025789
      0.14183      0.53206     13.95302        -0.051381      0.057424     -0.015756
      3.42268      3.94964     14.02345         0.054843     -0.055208     -0.063347
      2.22057     11.19728     14.02391        -0.008707      0.137159      0.013779
     -1.04444      7.80366     14.11240         0.029922     -0.109833     -0.025736
     -0.11087     13.27305     16.61872        -0.047126      0.088416      0.067905
      4.35299      9.43387     16.64613        -0.024162      0.035620     -0.059416
      5.57498      2.22556     16.70113         0.053822      0.008282      0.010634
      1.05389      6.06059     16.71288        -0.055155     -0.168303     -0.048423
     -0.00520     13.44350     22.17574        -0.124514     -0.050242      0.045021
      5.82515      2.40162     22.37426        -0.022976     -0.043554     -0.046888
      4.53050      9.58583     22.22717         0.060203     -0.122742      0.047809
      1.20425      6.25122     22.30253        -0.056500      0.017981      0.148087
      2.42537      7.41632      8.33469        -0.015718      0.039093      0.022392
     -1.50143     11.37215     14.04819        -0.023149      0.113748     -0.013986
      4.78820      5.84121     16.64549         0.053005     -0.096656      0.013604
      0.85255      9.82260     22.38466        -0.008899     -0.095985     -0.002709
 -----------------------------------------------------------------------------------
    total drift:                               -0.024086      0.123585     -0.138245
```

For NH₃ alone:

```
  FREE ENERGIE OF THE ION-ELECTRON SYSTEM (eV)
  ---------------------------------------------------
  free  energy   TOTEN  =       -20.19720939 eV

  energy  without entropy=      -20.19720939  energy(sigma->0) =      -20.19720939
```

So E = −1200.7770 − (−1180.0713) − (−20.1972) = −0.508 eV, against PET-MAD's −0.546. The largest force on the molecule's atoms is 0.10 eV/Å.

With H₂O, split:

```
       N       E                     dE             d eps       ncg     rms          rms(c)
DAV:   1    -0.119522983655E+04   -0.11952E+04   -0.15894E+01  2760   0.154E+01    0.363E+00
DAV:   2    -0.119523041594E+04   -0.57938E-03   -0.14149E+00  3345   0.369E+00    0.289E+00
DAV:   3    -0.119521264382E+04    0.17772E-01   -0.13269E-01  3510   0.115E+00    0.197E+00
DAV:   4    -0.119520964314E+04    0.30007E-02   -0.33882E-02  3465   0.601E-01    0.430E-01
DAV:   5    -0.119520999207E+04   -0.34893E-03   -0.59724E-03  3555   0.313E-01    0.300E-01
DAV:   6    -0.119521043852E+04   -0.44645E-03   -0.24554E-03  3225   0.137E-01    0.114E-01
DAV:   7    -0.119521047892E+04   -0.40402E-04   -0.62227E-04  2385   0.129E-01
   1 F= -.11952105E+04 E0= -.11952105E+04  d E =-.268239E-65

  FREE ENERGIE OF THE ION-ELECTRON SYSTEM (eV)
  ---------------------------------------------------
  free  energy   TOTEN  =     -1195.21047892 eV

  energy  without entropy=    -1195.21047892  energy(sigma->0) =    -1195.21047892

 dipolmoment           0.000000      0.000000      0.121748 electrons x Angstroem

 POSITION                                       TOTAL-FORCE (eV/Angst)
 -----------------------------------------------------------------------------------
     -0.66958      8.38324     24.57319         0.007817     -0.035588      0.042100
      2.99068      7.69401     22.73099         0.024747      0.020800      0.071809
      3.78195     13.48162      8.22136        -0.037207     -0.042200     -0.048025
      4.95160      6.41516      8.50693        -0.038752     -0.103675      0.014567
      1.05184      9.59088      8.46228         0.000804     -0.007951      0.012915
      2.19702      2.57510      8.36371        -0.061089     -0.073905     -0.015846
      0.19065      6.76727      8.70706         0.031118     -0.051172     -0.011471
      2.23558      5.13513      8.89006         0.015778     -0.066798     -0.043872
      6.37726      1.42718      9.21265         0.038005     -0.037391     -0.065592
      3.42324     10.41632      9.29998         0.038853      0.004307     -0.026707
      1.24388     11.96847      9.51834         0.004726      0.112010      0.005148
     -1.30864     14.20599      9.34429        -0.046432      0.069707     -0.083780
      4.08580      3.55529      9.92476         0.009023     -0.033627     -0.017915
      5.86595      8.29142     10.09074         0.013131      0.026238      0.007364
      6.80382      0.81612     12.41880         0.003691      0.003659      0.011091
      2.69770     10.50671     12.55063         0.120602     -0.219219     -0.078593
      2.44154      4.62606     12.83581        -0.005363      0.100380      0.042142
      5.06372      8.37774     13.08598        -0.218702      0.018836     -0.054615
     -0.15271      6.77238     13.12379         0.057566      0.004775      0.069028
      4.50284      2.95166     13.16923        -0.042867      0.070701      0.076468
      0.77380     11.98209     13.57370        -0.013703     -0.003774     -0.084564
     -1.24161     13.72265     13.61948         0.003218     -0.025986      0.025127
      1.26351      1.78834     14.10651         0.020621      0.027182      0.021300
      3.26032     12.52690     14.17790        -0.028523     -0.072679      0.001024
      0.00574      9.14888     14.24863        -0.021778     -0.084036      0.007693
      4.45292      5.30481     14.36476         0.096687      0.211750      0.164367
     -1.13317     11.89904     16.32118        -0.072951     -0.070224     -0.062786
     -0.01576      4.76450     16.48155        -0.044706     -0.001164      0.007496
      3.28630      8.10845     16.48256        -0.036299     -0.175284     -0.072602
      4.45988      0.96432     16.53969        -0.006657      0.057084     -0.049729
      2.49853      5.20760     17.01259         0.048050      0.018545      0.083704
      4.54237      3.50910     17.16349        -0.077682      0.223818      0.162264
     -1.18229     14.27283     17.47716        -0.050594      0.038644      0.022690
      5.59751      8.82318     17.63883         0.106176     -0.176143      0.350063
      3.49114     10.44263     17.68763         0.002890     -0.006744     -0.004401
      0.90193     12.61850     17.78883        -0.037027      0.046782     -0.223738
      6.33580      1.86946     18.17780         0.035614     -0.054584     -0.182054
      0.65980      6.60768     18.27102         0.048591     -0.105976     -0.133974
     -0.62576     13.56807     20.57221        -0.017776      0.050623      0.013302
      3.84267      8.31279     21.72727         0.028776     -0.018613     -0.054731
      4.76853      2.87149     21.01465        -0.058420     -0.041719     -0.016332
      0.67981      7.06286     21.32536        -0.016706      0.048376     -0.135193
      2.48968      5.18792     21.81674         0.094389     -0.057686     -0.089518
      6.87489      1.27868     21.53402         0.032261     -0.062548     -0.000944
      3.91811     10.94312     21.38939        -0.042938      0.155207     -0.093372
      0.77058     11.99755     22.21516         0.003232      0.052815     -0.016495
      3.43852      0.13442     22.32499         0.049948      0.048309     -0.006036
     -1.26456      9.49997     21.16779         0.026994      0.014237     -0.073860
      2.34274      7.27728     23.42813        -0.058681     -0.073793     -0.009558
     -0.40410      3.85116     22.14889         0.007948      0.016901      0.073345
     -0.69835      8.16769     23.63678        -0.024199      0.051357     -0.040393
      2.71959      7.74347     10.69049        -0.013581     -0.000198     -0.010700
     -0.47997      3.87126     11.17204        -0.002413     -0.017920     -0.009433
      3.93688      0.51153     11.20743         0.006673      0.010938     -0.021646
     -1.71712     11.16280     11.28644         0.002841      0.010767     -0.016220
      5.10338      6.19326     19.60247         0.025657      0.023346     -0.005469
      1.77841      2.30236     19.44346        -0.027463     -0.062206      0.014239
      3.69307     13.47784     19.50699         0.019170      0.032026      0.007637
      0.81912      9.39768     19.45508        -0.023024     -0.002076     -0.015300
     -0.35120      4.02523      8.45910         0.016647      0.040863      0.059382
      3.72862      0.19935      8.54427        -0.003912     -0.003018      0.077301
     -1.51865     11.47067      8.62008         0.024052     -0.015519      0.048426
      3.51684     13.02308     11.03130         0.004506     -0.019206      0.019580
      1.02309      5.84394     11.09981        -0.018137     -0.002308     -0.025050
      1.70831      2.18258     11.12455         0.005204     -0.007568     -0.009360
      0.51572      9.60624     11.25467         0.001702     -0.005928     -0.021847
     -0.13782     13.16108     11.31978         0.006319     -0.026865      0.026032
      4.77709      5.78068     11.34120         0.018603      0.024705     -0.046668
     -0.27970      4.10936     13.82945         0.004017     -0.053276     -0.015726
      2.52159      7.51419     13.84663        -0.004298      0.015413      0.057497
      3.83067      0.28135     13.94577        -0.000139      0.003957     -0.017905
      1.88190      2.45023     16.72530         0.028580     -0.021384      0.042234
      3.59384     13.13945     16.85174        -0.075296      0.011589      0.071711
      0.79400      9.73865     16.87121         0.059407      0.110669     -0.001417
     -1.63575     11.47930     19.22949        -0.020313     -0.016530      0.032632
      3.31968      4.31283     19.47186         0.001569      0.014945      0.043036
      3.98561      0.62287     19.42059         0.011895      0.018766      0.014118
      2.87805      7.85267     19.32762        -0.009749     -0.002052      0.015147
      2.00429     11.57307     19.78115         0.040632     -0.008686      0.006315
     -0.40608      4.14954     19.42570         0.004328      0.012723      0.028209
      2.11400      2.48492     22.10765        -0.008406      0.040980     -0.038993
      5.18508      6.01239     22.40962        -0.013919      0.055659     -0.020648
      3.39806     13.39667     22.28131        -0.038423     -0.043837     -0.043047
      5.41856      2.16693     11.16653        -0.019315     -0.001707      0.004136
      4.22231      9.42612     11.20219         0.017194      0.008962     -0.005463
      0.35665      0.54165     19.49703         0.007354      0.033236     -0.019214
     -0.76311      7.86193     19.52540         0.001436     -0.024757      0.053706
      7.26701      0.29134      8.27469         0.031036      0.039269      0.159729
      2.06105     10.97096      8.42312        -0.003107     -0.039617      0.018279
      3.29154      3.84209      8.44794         0.124911      0.083267      0.077693
     -1.25890      7.67048      8.52313        -0.008201      0.096849     -0.023099
      0.14183      0.53206     13.95302        -0.041934      0.013995     -0.005290
      3.42268      3.94964     14.02345        -0.027481     -0.189092     -0.090966
      2.22057     11.19728     14.02391        -0.007547      0.137852      0.060683
     -1.04444      7.80366     14.11240         0.069746     -0.011638     -0.031267
     -0.11087     13.27305     16.61872         0.132754     -0.014910      0.086987
      4.35299      9.43387     16.64613        -0.104852      0.328417     -0.080086
      5.57498      2.22556     16.70113         0.063291     -0.200653      0.019021
      1.05389      6.06059     16.71288        -0.036859      0.016227     -0.029207
     -0.15631     13.42869     22.21346        -0.044039     -0.109369     -0.040613
      5.89487      2.50890     22.22132        -0.009772      0.079912     -0.019432
      4.69030      9.71334     22.20525         0.093721     -0.042888      0.069748
      1.31984      6.08751     22.58440        -0.085905     -0.020978      0.132560
      2.42537      7.41632      8.33469        -0.016657      0.049181      0.019721
     -1.50143     11.37215     14.04819        -0.012648      0.121125      0.041713
      4.78820      5.84121     16.64549        -0.039718     -0.143815     -0.152923
      0.72197      9.39980     22.36919        -0.018338     -0.118198      0.021201
 -----------------------------------------------------------------------------------
    total drift:                               -0.015825      0.031014     -0.188821
```

So E = −1195.2105 − (−1180.0713) − (−15.0644) = −0.075 eV, against PET-MAD's −0.067. The largest force on the molecule's atoms is 0.08 eV/Å.

### Result

| Molecule | PET-MAD (eV) | DFT at that geometry, where checked (eV) | Closest contacts (Å) |
| --- | --- | --- | --- |
| H₂O | −0.76 | −0.72 | H–O 1.66, O–K 2.60 |
| CO₂ | −0.60 | −0.42 | C–O 2.67, O–O 2.94 |
| NH₃ | −0.55 | −0.51 | H–O 1.99, N–K 2.83 |
| CO | −0.21 |  | C–O 2.80, O–O 3.17 |
| H₂O, split | −0.07 | −0.07 | H–O 1.04, O–Pb 2.27 |

DFT differs from PET-MAD by +0.03, +0.18, +0.04 and −0.01 eV. The largest in size, 0.18 eV, is taken as PET-MAD's error bar for the molecules that were checked.

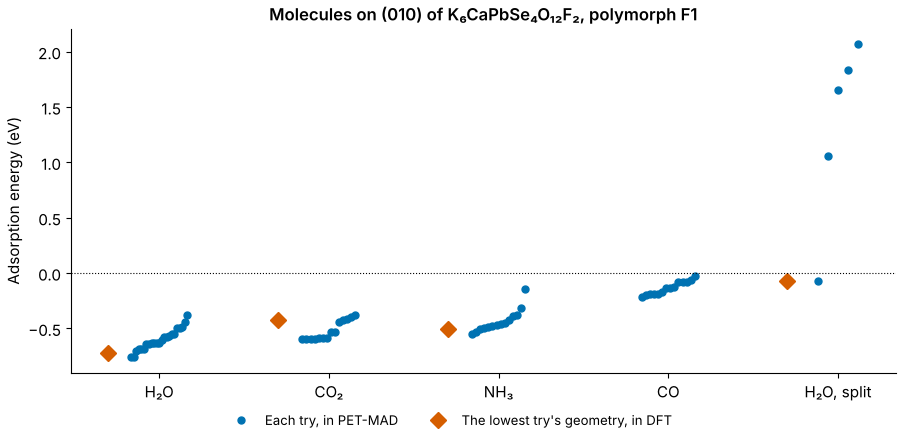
The adsorption energy at the end of each try that counts. Below zero the molecule is bound.

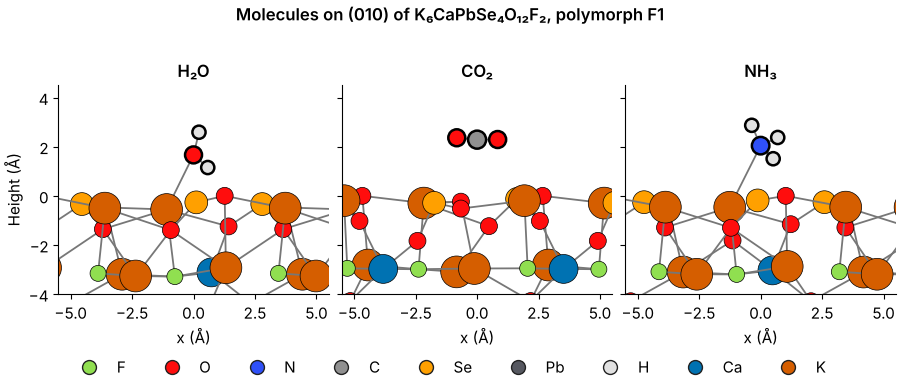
The geometries of the most strongly bound molecules in PET-MAD, seen along y, with a slice of the slab 7.2 Å deep. The molecule's atoms have heavy outlines and are drawn in front, and heights are from the face's outermost atom, which can lie outside the slice.

### Limits

These are static energies at 0 K for one molecule in each cell, with no zero-point energy or entropy. No barrier to splitting was calculated, and a search from random starts can miss the lowest site. Molecules with a spin, such as O₂, were left out, as PET-MAD has none. CO₂ was only started straight, and its lowest try stayed nearly so. Bent and bonded to the face, it might bind far more strongly. Under H₂O, split, an atom of the face moves 1.7 Å. Spin–orbit coupling is left out, though it is strong in Pb.
